# Simulated properties of Er3Bi8Sb, polymorph F1

Er3Bi8Sb is treated as an alloy, with no charges. A structure search gave the polymorphs and their orderings their names. “The learned potential” is the interatomic potential of that search. PET-MAD and PET-OMat are open learned potentials, and are named wherever they're used. Our DFT code, like VASP, is a plane-wave DFT code. These logs supplement a report on the compound, whose other calculations supply the inputs that aren't derived here.

F1-1, one ordering of polymorph F1, as relaxed in r²SCAN+rVV10 with no U, in fractional coordinates:
Cm; a 33.701, b 4.251, c 10.386, α 90.0, β 97.1, γ 90.0
Er 2a 0.469 0.000 0.014
Er 2a 0.086 0.500 0.269
Er 2a 0.107 0.000 0.798
Er 2a 0.211 0.000 0.638
Er 2a 0.189 0.500 0.109
Er 2a 0.327 0.000 0.892
Bi 2a 0.114 0.000 0.497
Bi 2a 0.059 0.500 0.951
Bi 2a 0.471 0.000 0.366
Bi 2a 0.385 0.000 0.199
Bi 2a 0.004 0.000 0.795
Bi 2a 0.013 0.000 0.208
Bi 2a 0.056 0.500 0.583
Bi 2a 0.411 0.000 0.712
Bi 2a 0.394 0.500 0.427
Bi 2a 0.326 0.000 0.541
Bi 2a 0.240 0.000 0.324
Bi 2a 0.283 0.500 0.699
Bi 2a 0.293 0.500 0.112
Bi 2a 0.398 0.500 0.939
Bi 2a 0.238 0.000 0.956
Bi 2a 0.182 0.500 0.409
Sb 2a 0.124 0.000 0.106
Sb 2a 0.173 0.500 0.800
Er has 10 or 12 neighbours at 3.06–4.25 Å (uncounted ones from 4.11); Bi has 5 to 8 neighbours at 3.09–4.13 Å (uncounted ones from 3.32, among them Sb); Sb has 5 neighbours at 3.06–3.19 Å.

F1-9, an ordering of polymorph F1, as relaxed in r²SCAN+rVV10 with no U, in fractional coordinates:
P1; a 8.484, b 11.156, c 17.032, α 93.8, β 97.1, γ 112.2
Er 0.242 0.013 0.937
Er 0.424 0.268 0.173
Er 0.445 0.792 0.212
Er 0.419 0.634 0.420
Er 0.399 0.108 0.378
Er 0.609 0.892 0.655
Er 0.741 0.012 0.938
Er 0.930 0.267 0.172
Er 0.954 0.794 0.211
Er 0.926 0.635 0.422
Er 0.899 0.110 0.379
Er 0.108 0.891 0.655
Bi 0.752 0.948 0.116
Bi 0.418 0.365 0.942
Bi 0.292 0.200 0.771
Bi 0.898 0.791 0.006
Bi 0.109 0.206 0.027
Bi 0.564 0.577 0.115
Bi 0.559 0.705 0.821
Bi 0.675 0.453 0.796
Bi 0.432 0.537 0.650
Bi 0.734 0.797 0.343
Bi 0.281 0.322 0.480
Bi 0.739 0.696 0.565
Bi 0.452 0.113 0.587
Bi 0.925 0.953 0.796
Bi 0.596 0.954 0.476
Bi 0.543 0.408 0.363
Bi 0.806 0.495 0.230
Bi 0.253 0.950 0.115
Bi 0.917 0.364 0.941
Bi 0.793 0.200 0.771
Bi 0.398 0.792 0.005
Bi 0.611 0.207 0.028
Bi 0.070 0.576 0.114
Bi 0.058 0.705 0.821
Bi 0.176 0.454 0.797
Bi 0.931 0.538 0.650
Bi 0.780 0.324 0.479
Bi 0.241 0.697 0.566
Bi 0.952 0.112 0.586
Bi 0.426 0.953 0.796
Bi 0.097 0.954 0.476
Bi 0.046 0.408 0.363
Sb 0.305 0.496 0.229
Sb 0.113 0.103 0.248
Sb 0.614 0.104 0.248
Sb 0.235 0.799 0.344
Er has 10 to 12 neighbours at 3.06–4.25 Å (uncounted ones from 4.10); Bi has 4 to 8 neighbours at 3.03–4.15 Å (uncounted ones from 3.30); Sb has 5 or 6 neighbours at 3.03–3.37 Å (uncounted ones from 3.30).

A calculation below may use another cell or other axes, or relax the structure again.

## Magnetism of Er3Bi8Sb, polymorph F1

The report has this polymorph's magnetic study, which fixed its Hubbard U as follows.

Our DFT code, linear response in r²SCAN+U, polymorph F1, in a first state, with U in = Er 4.0 eV, cell repeated 2×1×1
Crystal: 48 atoms, lattice volume = 1476.412 Å³
The response gave no U.

U by element, polymorph F1. The U used comes from the state before the last search, as the mean over that element's sites, and the last column is how far it moves when recalculated in that search's lowest state
element  U used (eV)  from              change (eV)
Er       4.74         matched to HSE06  -0.01

## Charges and bonding of Er3Bi8Sb in polymorph F1

Values are weighted means over 2 orderings of this polymorph, ordering F1-1 (Cm) (81%) and ordering F1-9 (P1) (19%), which together stand for 100% of its weight at 300 K. Each one's share includes the orderings that it stands for, which have no DFT of their own.

Bader's analysis divides space at the surfaces across which the electron density has no gradient, so that each nucleus has a basin. The basins were found in the density of all electrons, rebuilt from the projector-augmented waves, with the weights of Yu and Trinkle in critic2. The smooth valence density was then added up in them, since a grid can't resolve the cusps at the nuclei.

### Ordering F1-1 (Cm)

The cell has 24 atoms, and these vectors in Å, which fix the axes x, y and z and all fractional coordinates: a₁ = (0.0000, 4.2511, 0.0000); a₂ = (-1.2635, 0.0000, 10.3084); a₃ = (16.8505, -2.1255, -0.0395). The 4f electrons of Er are kept in the core, so their levels, moments and transitions are left out. The density is that of r²SCAN+rVV10 in VASP at 600 eV, on an 8×4×2 mesh of k-points, and is tabulated on a grid of 64×150×250 points.

```
       N       E                     dE             d eps       ncg     rms          rms(c)
DAV:   1    -0.119061055702E+04   -0.11906E+04   -0.66362E+00 20464   0.242E+01    0.291E+00
DAV:   2    -0.119034195453E+04    0.26860E+00   -0.34433E+00 20472   0.213E+01    0.200E+00
DAV:   3    -0.119021000343E+04    0.13195E+00   -0.96913E-01 23600   0.101E+01    0.131E+00
DAV:   4    -0.119025870180E+04   -0.48698E-01   -0.38775E-01 22888   0.453E+00    0.949E-01
DAV:   5    -0.119026929912E+04   -0.10597E-01   -0.91792E-02 24512   0.305E+00    0.638E-01
DAV:   6    -0.119027195969E+04   -0.26606E-02   -0.21945E-02 23264   0.142E+00    0.155E-01
DAV:   7    -0.119027245364E+04   -0.49395E-03   -0.76012E-03 23776   0.828E-01    0.588E-02
DAV:   8    -0.119027264820E+04   -0.19456E-03   -0.27981E-03 24728   0.388E-01    0.488E-02
DAV:   9    -0.119027272624E+04   -0.78039E-04   -0.69524E-04 21456   0.208E-01    0.222E-02
DAV:  10    -0.119027274789E+04   -0.21654E-04   -0.22401E-04 18840   0.108E-01    0.164E-02
DAV:  11    -0.119027275285E+04   -0.49526E-05   -0.63951E-05 11296   0.717E-02
   1 F= -.11902728E+04 E0= -.11902585E+04  d E =-.285527E-01
```

This is critic2's table, with the atoms in order of atomic number. Volumes are in bohr³, each of 0.14818 Å³. The last column has the valence electrons in each basin, and the columns cp, ncp and mult, which label the sites, aren't used. Nor are Pop and Lap, the sums of the whole density and its Laplacian, which the cusps spoil.

```
* Integrated atomic properties
# Integrable properties 1 to 4
# Id   cp   ncp   Name  Z   mult     Volume            Pop             Lap          electrons
  1    1    1      Sb   51  --   2.38904278E+02  1.04316190E+02 -4.84615937E+00  1.62582909E+01
  2    2    2      Sb   51  --   2.38664863E+02  5.25761764E+01  7.76730785E-01  1.62596316E+01
  3    3    3      Er   68  --   1.24478260E+02  6.61689616E+01  1.38685914E+00  7.51654080E+00
  4    4    4      Er   68  --   1.20551141E+02  6.22767868E+01 -1.18338219E-01  7.50335373E+00
  5    5    5      Er   68  --   1.18885660E+02  6.34668569E+01 -7.22798958E-01  7.51498413E+00
  6    6    6      Er   68  --   1.20500497E+02  6.14514809E+01 -6.36730919E-01  7.50412468E+00
  7    7    7      Er   68  --   1.18980138E+02  6.36549447E+01  5.76161695E+00  7.51344330E+00
  8    8    8      Er   68  --   1.23639053E+02  6.44097471E+01 -1.04469129E+00  7.52520035E+00
  9    9    9      Bi   83  --   2.21473007E+02  7.88649641E+01  8.25688473E-01  1.76286218E+01
  10   10   10     Bi   83  --   2.09052601E+02  7.78878362E+01 -6.17371059E-01  1.74601162E+01
  11   11   11     Bi   83  --   2.33807067E+02  7.92758125E+01  3.65862909E-01  1.68442301E+01
  12   12   12     Bi   83  --   2.37062397E+02  7.74152318E+01 -5.35034780E-01  1.72300028E+01
  13   13   13     Bi   83  --   2.58044641E+02  8.18417157E+01 -2.16492632E-01  1.74611054E+01
  14   14   14     Bi   83  --   2.46140725E+02  8.09694942E+01 -3.33589689E-01  1.78435216E+01
  15   15   15     Bi   83  --   2.42530401E+02  7.71225012E+01 -7.68667955E-02  1.73049053E+01
  16   16   16     Bi   83  --   2.46530688E+02  7.85324492E+01 -3.47134131E-01  1.72012687E+01
  17   17   17     Bi   83  --   2.44648737E+02  8.93393965E+01  5.02628929E-01  1.71175182E+01
  18   18   18     Bi   83  --   2.28401133E+02  1.01311434E+02  3.28162625E+00  1.68588033E+01
  19   19   19     Bi   83  --   2.42639203E+02  7.84017786E+01 -1.79331285E-01  1.73088727E+01
  20   20   20     Bi   83  --   2.44260584E+02  8.14885653E+01 -1.74656037E+00  1.78290517E+01
  21   21   21     Bi   83  --   2.54572773E+02  8.20618026E+01 -8.57126412E-02  1.74544810E+01
  22   22   22     Bi   83  --   2.37475380E+02  8.13062183E+01 -6.54002785E-01  1.77738540E+01
  23   23   23     Bi   83  --   2.09160735E+02  8.18130567E+01  7.19785785E-01  1.74674307E+01
  24   24   24     Bi   83  --   2.21257073E+02  7.93160628E+01 -1.45998430E+00  1.76206457E+01
------------------------------------------------------------------------------------------------
  Sum                            4.98166103E+03  1.84526946E+03  1.82747151E-11  3.55999999E+02
```

critic2 took 9.3 s, reading the grids included, with 16 threads (AMD EPYC).

The basins hold 356.000 of the cell's 356 valence electrons, and fill 738.21 of its 738.21 Å³. An atom's charge is the valence count that the calculation gives it, less the electrons N in its basin. Its radius is that of a sphere of the basin's volume.

| Site | Atoms | Fractional position | Valence | N | Charge (e) | Volume (Å³) | Radius (Å) |
| --- | --- | --- | --- | --- | --- | --- | --- |
| Er1 | 1 | 0.531 0.986 0.062 | 9 | 7.516 | +1.484 | 18.45 | 1.64 |
| Er2 | 1 | 0.414 0.731 0.829 | 9 | 7.503 | +1.497 | 17.86 | 1.62 |
| Er3 | 1 | 0.893 0.202 0.786 | 9 | 7.515 | +1.485 | 17.62 | 1.61 |
| Er4 | 1 | 0.789 0.362 0.579 | 9 | 7.504 | +1.496 | 17.86 | 1.62 |
| Er5 | 1 | 0.311 0.891 0.621 | 9 | 7.513 | +1.487 | 17.63 | 1.61 |
| Er6 | 1 | 0.673 0.108 0.346 | 9 | 7.525 | +1.475 | 18.32 | 1.64 |
| Bi1 | 1 | 0.886 0.503 0.771 | 17 | 17.629 | -0.629 | 32.82 | 1.99 |
| Bi2 | 1 | 0.441 0.049 0.883 | 17 | 17.460 | -0.460 | 30.98 | 1.95 |
| Bi3 | 1 | 0.529 0.634 0.058 | 17 | 16.844 | +0.156 | 34.65 | 2.02 |
| Bi4 | 1 | 0.615 0.801 0.230 | 17 | 17.230 | -0.230 | 35.13 | 2.03 |
| Bi5 | 1 | 0.996 0.205 0.993 | 17 | 17.461 | -0.461 | 38.24 | 2.09 |
| Bi6 | 1 | 0.987 0.792 0.973 | 17 | 17.843 | -0.843 | 36.47 | 2.06 |
| Bi7 | 1 | 0.444 0.417 0.887 | 17 | 17.305 | -0.305 | 35.94 | 2.05 |
| Bi8 | 1 | 0.589 0.288 0.178 | 17 | 17.201 | -0.201 | 36.53 | 2.06 |
| Bi9 | 1 | 0.106 0.573 0.213 | 17 | 17.117 | -0.117 | 36.25 | 2.05 |
| Bi10 | 1 | 0.674 0.459 0.348 | 17 | 16.859 | +0.141 | 33.85 | 2.01 |
| Bi11 | 1 | 0.760 0.676 0.520 | 17 | 17.309 | -0.309 | 35.96 | 2.05 |
| Bi12 | 1 | 0.217 0.301 0.434 | 17 | 17.829 | -0.829 | 36.20 | 2.05 |
| Bi13 | 1 | 0.207 0.888 0.413 | 17 | 17.454 | -0.454 | 37.72 | 2.08 |
| Bi14 | 1 | 0.102 0.061 0.203 | 17 | 17.774 | -0.774 | 35.19 | 2.03 |
| Bi15 | 1 | 0.762 0.044 0.524 | 17 | 17.467 | -0.467 | 30.99 | 1.95 |
| Bi16 | 1 | 0.318 0.591 0.636 | 17 | 17.621 | -0.621 | 32.79 | 1.99 |
| Sb1 | 1 | 0.876 0.894 0.752 | 15 | 16.258 | -1.258 | 35.40 | 2.04 |
| Sb2 | 1 | 0.327 0.200 0.655 | 15 | 16.260 | -1.260 | 35.37 | 2.04 |

For an error bar the charges were found again in r²SCAN with lighter settings: 500 eV, a 6×3×2 mesh, a grid of 54×128×200 points and no rVV10.

```
* Integrated atomic properties
# Integrable properties 1 to 4
# Id   cp   ncp   Name  Z   mult     Volume            Pop             Lap          electrons
  1    1    1      Sb   51  --   2.38791388E+02  4.89243372E+01  9.60564703E-01  1.62584066E+01
  2    2    2      Sb   51  --   2.38599083E+02  5.03523811E+01  3.03087517E+00  1.62620999E+01
  3    3    3      Er   68  --   1.24463024E+02  6.14087289E+01  3.19625389E-01  7.51653624E+00
  4    4    4      Er   68  --   1.20779371E+02  6.04215055E+01 -4.30723014E-01  7.50600223E+00
  5    5    5      Er   68  --   1.18994658E+02  7.56438225E+01 -4.36534959E+00  7.51524825E+00
  6    6    6      Er   68  --   1.20733094E+02  6.05715629E+01 -7.65005319E-01  7.50648012E+00
  7    7    7      Er   68  --   1.19086729E+02  6.89132028E+01 -3.27069673E+00  7.51398631E+00
  8    8    8      Er   68  --   1.23584008E+02  6.68928494E+01 -1.15007512E+00  7.52353402E+00
  9    9    9      Bi   83  --   2.21547850E+02  7.91806759E+01  1.97555470E+00  1.76276973E+01
  10   10   10     Bi   83  --   2.09015360E+02  7.68392073E+01 -3.57481081E-01  1.74590600E+01
  11   11   11     Bi   83  --   2.33215153E+02  7.59704418E+01  2.28993447E-01  1.68405409E+01
  12   12   12     Bi   83  --   2.37168725E+02  7.79947669E+01 -2.79147834E-02  1.72265679E+01
  13   13   13     Bi   83  --   2.57738487E+02  7.68697066E+01  6.56764705E-01  1.74631602E+01
  14   14   14     Bi   83  --   2.46038229E+02  7.68707685E+01  4.78248977E-01  1.78418016E+01
  15   15   15     Bi   83  --   2.42723346E+02  7.63041720E+01  3.47687561E-01  1.73036520E+01
  16   16   16     Bi   83  --   2.46647279E+02  8.32101655E+01 -4.62777725E-01  1.71988024E+01
  17   17   17     Bi   83  --   2.45520389E+02  7.60675884E+01  4.29243761E-02  1.71254745E+01
  18   18   18     Bi   83  --   2.27775725E+02  7.61151321E+01  5.92165340E-01  1.68529489E+01
  19   19   19     Bi   83  --   2.42819512E+02  7.88866436E+01  2.57874417E-01  1.73084295E+01
  20   20   20     Bi   83  --   2.44161088E+02  7.73564385E+01 -1.32313188E+00  1.78261657E+01
  21   21   21     Bi   83  --   2.54321853E+02  7.82853845E+01  1.31420835E+00  1.74579992E+01
  22   22   22     Bi   83  --   2.37460447E+02  7.69965491E+01 -1.67440241E-01  1.77783670E+01
  23   23   23     Bi   83  --   2.09073675E+02  8.29149488E+01  1.21304372E+00  1.74651093E+01
  24   24   24     Bi   83  --   2.21402561E+02  8.17360479E+01  9.02064635E-01  1.76219306E+01
------------------------------------------------------------------------------------------------
  Sum                            4.98166103E+03  1.74472703E+03  3.14427373E-11  3.56000001E+02
```

critic2 took 4.7 s, reading the grids included, with 16 threads (AMD EPYC).

The error bar is the size of the change in each element's mean. It covers the settings, but neither the functional nor the choice of how to divide space.

| Element | First run (e) | Lighter settings (e) | ± |
| --- | --- | --- | --- |
| Er | +1.487 | +1.486 | 0.001 |
| Bi | -0.400 | -0.400 | 0.000 |
| Sb | -1.259 | -1.260 | 0.001 |

Hirshfeld's rule divides space otherwise. It shares the density at each point among the atoms in proportion to their free, neutral densities, and usually gives smaller charges. Here it was applied to the smooth valence density of the first run.

```
* Integrated atomic properties
# Integrable properties 1 to 4
# Id   cp   ncp   Name  Z   mult     Volume            Pop             Lap          electrons
  1    1    1      Sb   51  --   1.87722294E+02  1.03330917E+02 -7.00974414E-01  1.52473438E+01
  2    2    2      Sb   51  --   1.87541784E+02  5.15901554E+01 -6.37101457E-01  1.52477009E+01
  3    3    3      Er   68  --   1.92745442E+02  6.74053912E+01  1.18249388E+00  8.78616506E+00
  4    4    4      Er   68  --   1.85731702E+02  6.35144258E+01  1.15660187E+00  8.77605661E+00
  5    5    5      Er   68  --   1.82908261E+02  6.47075298E+01  1.07735339E+00  8.79255769E+00
  6    6    6      Er   68  --   1.85596481E+02  6.26888626E+01  1.13403556E+00  8.77664428E+00
  7    7    7      Er   68  --   1.83053529E+02  6.48952984E+01  1.09496198E+00  8.79063322E+00
  8    8    8      Er   68  --   1.90674545E+02  6.56435927E+01  1.18089579E+00  8.79319343E+00
  9    9    9      Bi   83  --   1.96392617E+02  7.83380427E+01 -5.05626736E-01  1.70860148E+01
  10   10   10     Bi   83  --   1.91522447E+02  7.74890046E+01 -4.51299990E-01  1.70440249E+01
  11   11   11     Bi   83  --   2.39442882E+02  7.93459259E+01 -1.34099298E-02  1.69121838E+01
  12   12   12     Bi   83  --   2.24192665E+02  7.72087773E+01 -2.20830250E-01  1.70198656E+01
  13   13   13     Bi   83  --   2.34238956E+02  8.14613863E+01 -3.56970726E-01  1.70736503E+01
  14   14   14     Bi   83  --   2.09219101E+02  8.03093655E+01 -5.89880754E-01  1.71660745E+01
  15   15   15     Bi   83  --   2.26454380E+02  7.68385173E+01 -3.07397734E-01  1.70134294E+01
  16   16   16     Bi   83  --   2.34771037E+02  7.83400103E+01 -2.07241608E-01  1.70047156E+01
  17   17   17     Bi   83  --   2.36523464E+02  8.92544202E+01 -6.50739827E-02  1.70325253E+01
  18   18   18     Bi   83  --   2.33601099E+02  1.01373113E+02 -1.58609549E-02  1.69182981E+01
  19   19   19     Bi   83  --   2.25951390E+02  7.81140958E+01 -3.09550377E-01  1.70137109E+01
  20   20   20     Bi   83  --   2.08533592E+02  8.08370804E+01 -5.83508495E-01  1.71598405E+01
  21   21   21     Bi   83  --   2.30982226E+02  8.16841061E+01 -3.56533349E-01  1.70696936E+01
  22   22   22     Bi   83  --   2.05994928E+02  8.06956583E+01 -5.42999618E-01  1.71459989E+01
  23   23   23     Bi   83  --   1.91432980E+02  8.14089430E+01 -4.60057077E-01  1.70459222E+01
  24   24   24     Bi   83  --   1.96433234E+02  7.87948449E+01 -5.02025010E-01  1.70837555E+01
------------------------------------------------------------------------------------------------
  Sum                            4.98166103E+03  1.84526946E+03  1.07254872E-10  3.55999999E+02
```

critic2 took 17.3 s, reading the grids included, with 16 threads (AMD EPYC).

| Element | Valence | Mean N | Hirshfeld charge (e) | Bader charge (e) |
| --- | --- | --- | --- | --- |
| Er | 9 | 8.786 | +0.214 | +1.487 |
| Bi | 17 | 17.049 | -0.049 | -0.400 |
| Sb | 15 | 15.247 | -0.247 | -1.259 |

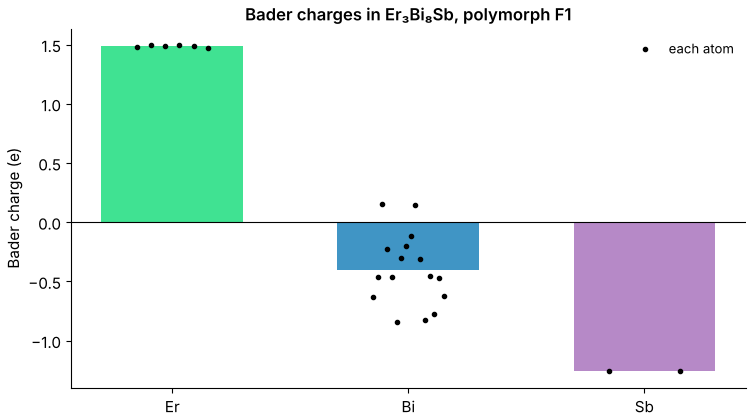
Ordering F1-1 (Cm). The Bader charge of each atom (dots) and each element's mean (bars).

Neighbours are pairs with no third atom in the sphere that they span, and within 1.2 times either atom's nearest distance, with each distance scaled by the two covalent radii. A contact with under a fifth of the density of the densest one between the same elements is left out, as is one whose line dips twice. Along each pair's straight line the density of all electrons was interpolated, and its least value found. That lies close to the bond critical point of an unbent bond. It is low where closed shells touch, and higher where electrons are shared. Its place divides the distance into two radii.

| Pair | Distance (Å) | In the cell | Least density (e/Å³) | First radius (Å) | Second radius (Å) |
| --- | --- | --- | --- | --- | --- |
| Er3–Sb2 | 3.059 | 2 | 0.230 | 1.41 | 1.65 |
| Er5–Sb1 | 3.064 | 2 | 0.229 | 1.41 | 1.65 |
| Er4–Sb2 | 3.091 | 2 | 0.226 | 1.42 | 1.67 |
| Er2–Sb1 | 3.094 | 2 | 0.226 | 1.42 | 1.67 |
| Er5–Sb2 | 3.186 | 1 | 0.197 | 1.47 | 1.72 |
| Er3–Sb1 | 3.187 | 1 | 0.197 | 1.47 | 1.72 |
| Bi1–Bi7 | 3.088 | 2 | 0.267 | 1.54 | 1.54 |
| Bi11–Bi16 | 3.088 | 2 | 0.267 | 1.54 | 1.54 |
| Bi3–Bi6 | 3.132 | 2 | 0.255 | 1.57 | 1.57 |
| Bi2–Bi5 | 3.140 | 2 | 0.249 | 1.57 | 1.57 |
| Bi13–Bi15 | 3.144 | 2 | 0.248 | 1.57 | 1.57 |
| Bi10–Bi12 | 3.149 | 2 | 0.247 | 1.57 | 1.57 |
| Bi4–Bi9 | 3.173 | 2 | 0.240 | 1.59 | 1.59 |
| Bi10–Bi8 | 3.180 | 1 | 0.234 | 1.56 | 1.62 |
| Bi3–Bi4 | 3.183 | 1 | 0.229 | 1.59 | 1.59 |
| Bi14–Bi8 | 3.242 | 2 | 0.214 | 1.62 | 1.62 |
| Bi3–Bi7 | 3.431 | 1 | 0.159 | 1.68 | 1.75 |
| Bi10–Bi11 | 3.431 | 1 | 0.159 | 1.68 | 1.75 |
| Bi10–Bi9 | 3.435 | 2 | 0.155 | 1.72 | 1.72 |
| Bi3–Bi9 | 3.481 | 2 | 0.144 | 1.71 | 1.78 |
| Bi14–Bi4 | 3.503 | 2 | 0.138 | 1.75 | 1.75 |
| Bi8–Bi9 | 3.630 | 2 | 0.111 | 1.81 | 1.81 |
| Er5–Bi16 | 3.153 | 1 | 0.196 | 1.45 | 1.70 |
| Er3–Bi1 | 3.155 | 1 | 0.195 | 1.45 | 1.70 |
| Er6–Bi15 | 3.156 | 1 | 0.191 | 1.45 | 1.70 |
| Er6–Bi12 | 3.161 | 2 | 0.203 | 1.45 | 1.71 |
| Er1–Bi2 | 3.164 | 1 | 0.190 | 1.46 | 1.71 |
| Er1–Bi6 | 3.173 | 2 | 0.198 | 1.46 | 1.71 |
| Er6–Bi14 | 3.198 | 2 | 0.186 | 1.44 | 1.76 |
| Er1–Bi14 | 3.218 | 2 | 0.180 | 1.45 | 1.77 |
| Er5–Bi15 | 3.221 | 2 | 0.170 | 1.47 | 1.76 |
| Er3–Bi2 | 3.224 | 2 | 0.170 | 1.45 | 1.77 |
| Er4–Bi12 | 3.233 | 2 | 0.171 | 1.45 | 1.78 |
| Er2–Bi6 | 3.237 | 2 | 0.170 | 1.46 | 1.78 |
| Er2–Bi1 | 3.242 | 2 | 0.173 | 1.46 | 1.78 |
| Er4–Bi16 | 3.244 | 2 | 0.172 | 1.46 | 1.78 |
| Er2–Bi2 | 3.311 | 1 | 0.144 | 1.49 | 1.82 |
| Er4–Bi15 | 3.314 | 1 | 0.144 | 1.49 | 1.82 |
| Er3–Bi7 | 3.389 | 2 | 0.136 | 1.53 | 1.86 |
| Er5–Bi11 | 3.389 | 2 | 0.136 | 1.53 | 1.86 |
| Er4–Bi1 | 3.394 | 1 | 0.136 | 1.53 | 1.87 |
| Er2–Bi16 | 3.397 | 1 | 0.135 | 1.53 | 1.87 |
| Er1–Bi5 | 3.417 | 2 | 0.140 | 1.54 | 1.88 |
| Er6–Bi13 | 3.418 | 2 | 0.139 | 1.54 | 1.88 |
| Er1–Bi8 | 3.484 | 1 | 0.110 | 1.57 | 1.92 |
| Er3–Bi5 | 3.490 | 1 | 0.126 | 1.57 | 1.92 |
| Er5–Bi13 | 3.498 | 1 | 0.123 | 1.57 | 1.92 |
| Er2–Bi7 | 3.518 | 1 | 0.118 | 1.58 | 1.93 |
| Er4–Bi11 | 3.520 | 1 | 0.118 | 1.58 | 1.94 |
| Er6–Bi4 | 3.527 | 1 | 0.100 | 1.59 | 1.94 |
| Er6–Bi8 | 3.570 | 1 | 0.111 | 1.61 | 1.96 |
| Er1–Bi4 | 3.618 | 1 | 0.103 | 1.63 | 1.99 |
| Er6–Bi10 | 3.641 | 1 | 0.093 | 1.64 | 2.00 |
| Er1–Bi3 | 3.648 | 1 | 0.093 | 1.64 | 2.01 |
| Er2–Bi3 | 4.112 | 1 | 0.059 | 1.85 | 2.26 |
| Er4–Bi10 | 4.127 | 1 | 0.058 | 1.86 | 2.27 |
| Er3–Er4 | 4.044 | 1 | 0.084 | 2.10 | 1.94 |
| Er2–Er5 | 4.055 | 1 | 0.084 | 1.95 | 2.11 |
| Er1–Er1 | 4.251 | 1 | 0.071 | 2.13 | 2.13 |
| Er2–Er2 | 4.251 | 1 | 0.076 | 2.13 | 2.13 |
| Er4–Er4 | 4.251 | 1 | 0.076 | 2.13 | 2.13 |

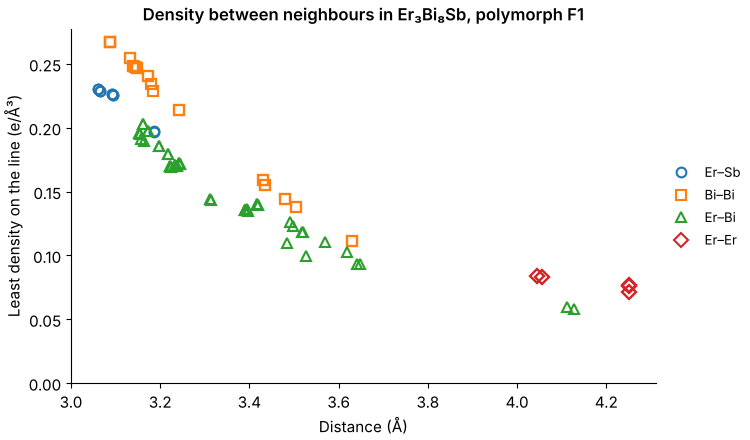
Ordering F1-1 (Cm). The least electron density on the straight line between each pair of neighbours, against their distance.

This is the density in e/Å³ along the densest contact of each pair of elements, against the share of the way from the first atom to the second.

| Share | Er–Sb, 3.06 Å | Bi–Bi, 3.09 Å | Er–Bi, 3.16 Å | Er–Er, 4.04 Å |
| --- | --- | --- | --- | --- |
| 0.15 | 15.3 | 18 | 13.4 | 5.54 |
| 0.20 | 5.4 | 6.56 | 4.83 | 1.82 |
| 0.25 | 2.36 | 2.37 | 2.05 | 0.581 |
| 0.30 | 1.03 | 1.01 | 0.868 | 0.215 |
| 0.35 | 0.484 | 0.545 | 0.404 | 0.116 |
| 0.40 | 0.286 | 0.361 | 0.243 | 0.0909 |
| 0.45 | 0.232 | 0.286 | 0.203 | 0.0851 |
| 0.50 | 0.241 | 0.267 | 0.218 | 0.0841 |
| 0.55 | 0.287 | 0.291 | 0.269 | 0.0844 |
| 0.60 | 0.369 | 0.37 | 0.366 | 0.0893 |
| 0.65 | 0.51 | 0.557 | 0.554 | 0.113 |
| 0.70 | 0.818 | 1.02 | 0.968 | 0.209 |
| 0.75 | 1.76 | 2.37 | 2.14 | 0.568 |
| 0.80 | 5.25 | 6.55 | 5.91 | 1.79 |
| 0.85 | 16.7 | 18 | 16.8 | 5.52 |

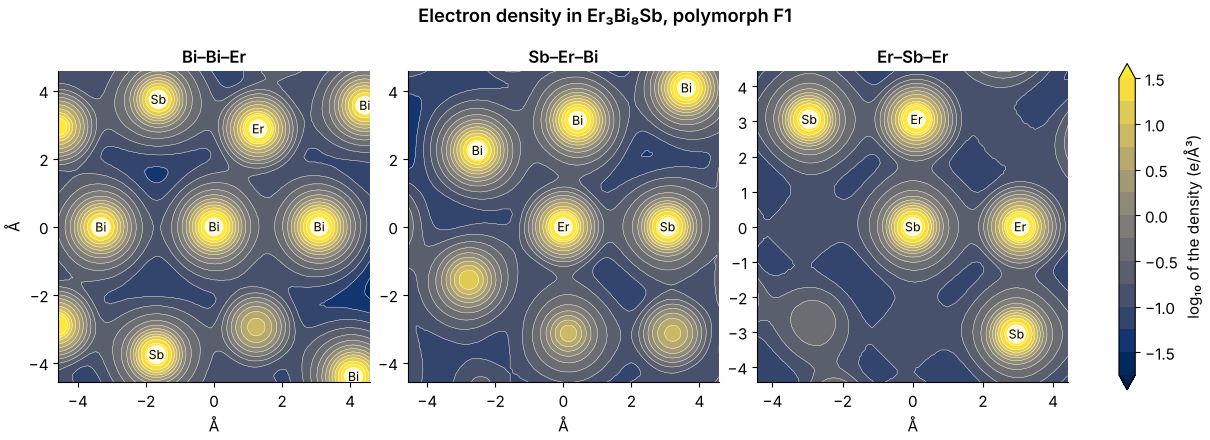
Ordering F1-1 (Cm). The density of all electrons in planes through Bi–Bi–Er, Sb–Er–Bi and Er–Sb–Er, with contours a quarter of a decade apart. Atoms within 0.35 Å of a plane are labelled.

The electron localisation function, ELF, is near 1 where electrons pair, 0.5 in a uniform gas, and near 0 between closed shells. It was found from the smooth valence orbitals on a grid of 28×64×108 points, so it is only qualitative near a nucleus, and means nothing inside the cores. These are its values along the same lines.

| Share | Er–Sb | Bi–Bi | Er–Bi | Er–Er |
| --- | --- | --- | --- | --- |
| 0.25 | 0.37 | 0.33 | 0.39 | 0.25 |
| 0.30 | 0.36 | 0.42 | 0.36 | 0.11 |
| 0.35 | 0.28 | 0.38 | 0.26 | 0.07 |
| 0.40 | 0.22 | 0.36 | 0.20 | 0.11 |
| 0.45 | 0.29 | 0.40 | 0.28 | 0.17 |
| 0.50 | 0.52 | 0.43 | 0.49 | 0.20 |
| 0.55 | 0.67 | 0.42 | 0.60 | 0.17 |
| 0.60 | 0.63 | 0.38 | 0.56 | 0.10 |
| 0.65 | 0.55 | 0.40 | 0.50 | 0.06 |
| 0.70 | 0.51 | 0.43 | 0.50 | 0.10 |
| 0.75 | 0.40 | 0.34 | 0.39 | 0.23 |

| Pair | Mean ELF where the density is least |
| --- | --- |
| Er–Sb | 0.34 |
| Bi–Bi | 0.37 |
| Er–Bi | 0.21 |
| Er–Er | 0.19 |

Its maxima above 0.6 that lie over 0.45 Å from every nucleus mark bonding pairs, lone pairs, or the closed outer shell of an anion or a cation. One this close to a heavy atom can lie inside its core. In a void with almost no density the function is unreliable. This is the highest beside each site.

| Nearest site | ELF | Fractional position | Distance (Å) | Next nearest | Its distance (Å) |
| --- | --- | --- | --- | --- | --- |
| Sb1 | 0.71 | 0.643 0.812 0.769 | 1.38 | Er2 | 1.78 |
| Sb2 | 0.70 | 0.607 0.266 0.648 | 1.40 | Er4 | 1.88 |
| Bi6 | 0.66 | 0.036 0.906 0.037 | 1.50 | Er1 | 2.23 |
| Bi12 | 0.65 | 0.286 0.188 0.380 | 1.46 | Er6 | 1.96 |
| Bi14 | 0.64 | 0.929 0.000 0.130 | 1.44 | Er1 | 1.92 |
| Bi16 | 0.64 | 0.357 0.703 0.694 | 1.43 | Er2 | 2.25 |
| Bi1 | 0.64 | 0.857 0.391 0.713 | 1.43 | Er4 | 2.25 |
| Bi15 | 0.63 | 0.786 0.953 0.583 | 1.46 | Er5 | 2.31 |
| Bi2 | 0.63 | 0.429 0.141 0.824 | 1.46 | Er3 | 2.27 |

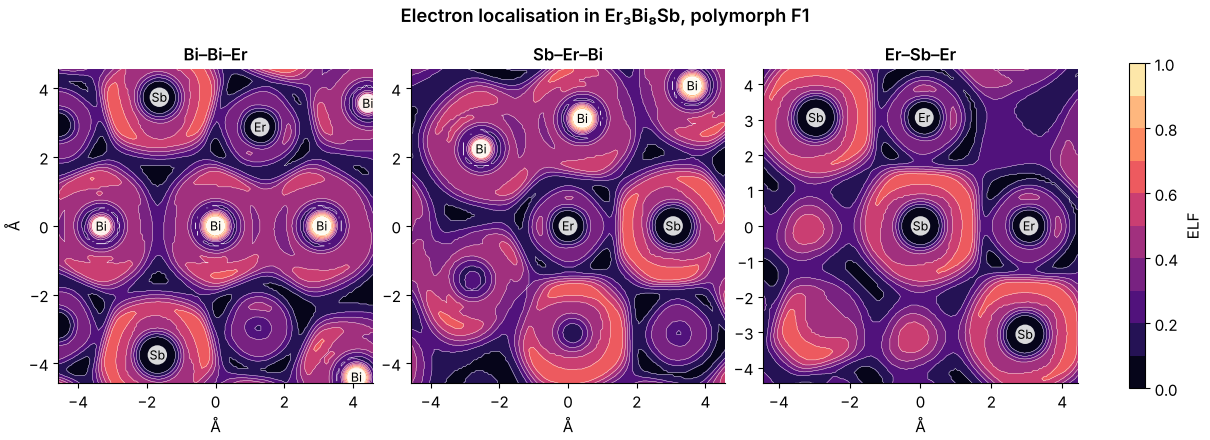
Ordering F1-1 (Cm). The electron localisation function of the valence electrons in planes through Bi–Bi–Er, Sb–Er–Bi and Er–Sb–Er. Atoms within 0.35 Å of a plane are labelled, and values inside their cores mean nothing. Any specks or ragged edges where the density is low are numerical noise.

VASP averages an electron's electrostatic energy in the smooth density over a small sphere round each nucleus. Between atoms of one element, a lower energy tends to bind the core electrons more tightly. It isn't a core level, which also feels exchange and correlation, and the true shape of the atom's own shells inside its sphere. So calculated core levels can split by more or less. These are VASP's values in eV, with the atoms in order of atomic number.

```
 average (electrostatic) potential at core
       1 -87.7515       2 -87.7483       3 -39.6781       4 -39.4193       5 -39.1926
       6 -39.4123       7 -39.2116       8 -39.6293       9 -62.7543      10 -62.8535
      11 -63.3986      12 -63.0002      13 -62.6300      14 -62.6219      15 -62.8797
      16 -63.0615      17 -62.9736      18 -63.3706      19 -62.8768      20 -62.6361
      21 -62.6487      22 -62.8169      23 -62.8488      24 -62.7657
```

| Site | Energy at the core (eV) | Below the element's mean (eV) | Madelung potential of the Bader charges (V) |
| --- | --- | --- | --- |
| Er1 | -39.678 | +0.25 | -9.16 |
| Er2 | -39.419 | 0.00 | -10.42 |
| Er3 | -39.193 | -0.23 | -10.38 |
| Er4 | -39.412 | -0.01 | -10.43 |
| Er5 | -39.212 | -0.21 | -10.41 |
| Er6 | -39.629 | +0.21 | -9.21 |
| Bi1 | -62.754 | -0.13 | +5.07 |
| Bi2 | -62.853 | -0.03 | +3.96 |
| Bi3 | -63.399 | +0.52 | -2.39 |
| Bi4 | -63.000 | +0.12 | +0.61 |
| Bi5 | -62.630 | -0.25 | +2.77 |
| Bi6 | -62.622 | -0.26 | +7.71 |
| Bi7 | -62.880 | 0.00 | +1.69 |
| Bi8 | -63.062 | +0.18 | +0.36 |
| Bi9 | -62.974 | +0.09 | -1.42 |
| Bi10 | -63.371 | +0.49 | -2.40 |
| Bi11 | -62.877 | -0.01 | +1.66 |
| Bi12 | -62.636 | -0.25 | +7.54 |
| Bi13 | -62.649 | -0.23 | +2.66 |
| Bi14 | -62.817 | -0.07 | +7.20 |
| Bi15 | -62.849 | -0.03 | +3.98 |
| Bi16 | -62.766 | -0.12 | +4.99 |
| Sb1 | -87.751 | 0.00 | +10.72 |
| Sb2 | -87.748 | 0.00 | +10.73 |

The Madelung potentials are Ewald sums over point charges at the other nuclei. A higher one binds electrons more tightly, but it leaves out the atom's own charge and the shapes of its neighbours, so it need not follow small shifts. Their energy, E = ½ Σ qV, is -3.10 eV per atom with the Bader charges.

### Ordering F1-9 (P1)

The cell has 48 atoms, and these vectors in Å, which fix the axes x, y and z and all fractional coordinates: a₁ = (8.4841, -0.0006, -0.0007); a₂ = (-4.2219, 10.3263, -0.0128); a₃ = (-2.0950, -2.0643, 16.7765). The 4f electrons of Er are kept in the core, so their levels, moments and transitions are left out. The density is that of r²SCAN+rVV10 in VASP at 600 eV, on a 5×4×2 mesh of k-points, and is tabulated on a grid of 128×160×250 points.

```
       N       E                     dE             d eps       ncg     rms          rms(c)
DAV:   1    -0.238206088695E+04   -0.23821E+04   -0.18054E+01 27136   0.253E+01    0.482E+00
DAV:   2    -0.238120709724E+04    0.85379E+00   -0.12530E+01 27960   0.228E+01    0.391E+00
DAV:   3    -0.238024410353E+04    0.96299E+00   -0.26732E+00 28096   0.132E+01    0.193E+00
DAV:   4    -0.238034977977E+04   -0.10568E+00   -0.11800E+00 28680   0.629E+00    0.139E+00
DAV:   5    -0.238037853993E+04   -0.28760E-01   -0.26842E-01 31896   0.396E+00    0.118E+00
DAV:   6    -0.238038686222E+04   -0.83223E-02   -0.69126E-02 32456   0.192E+00    0.354E-01
DAV:   7    -0.238038862699E+04   -0.17648E-02   -0.34478E-02 30952   0.119E+00    0.148E-01
DAV:   8    -0.238038918265E+04   -0.55566E-03   -0.83223E-03 32632   0.577E-01    0.101E-01
DAV:   9    -0.238038933373E+04   -0.15108E-03   -0.20497E-03 31704   0.260E-01    0.701E-02
DAV:  10    -0.238038934089E+04   -0.71561E-05   -0.44093E-04 25416   0.147E-01    0.245E-02
DAV:  11    -0.238038935379E+04   -0.12906E-04   -0.14398E-04 18056   0.814E-02
   1 F= -.23803894E+04 E0= -.23803644E+04  d E =-.498306E-01
```

This is critic2's table, with the atoms in order of atomic number. Volumes are in bohr³, each of 0.14818 Å³. The last column has the valence electrons in each basin, and the columns cp, ncp and mult, which label the sites, aren't used. Nor are Pop and Lap, the sums of the whole density and its Laplacian, which the cusps spoil.

```
* Integrated atomic properties
# Integrable properties 1 to 4
# Id   cp   ncp   Name  Z   mult     Volume            Pop             Lap          electrons
  1    1    1      Sb   51  --   2.13862423E+02  5.06557140E+01  5.61663073E+00  1.57452541E+01
  2    2    2      Sb   51  --   2.37621790E+02  5.06899435E+01  1.63926368E+00  1.62560988E+01
  3    3    3      Sb   51  --   2.38924421E+02  5.08058464E+01  1.95949197E+00  1.62517344E+01
  4    4    4      Sb   51  --   2.37268022E+02  6.02680410E+01 -7.50011588E+00  1.62550172E+01
  5    5    5      Er   68  --   1.24109850E+02  6.72781324E+01 -2.58119879E+00  7.51717977E+00
  6    6    6      Er   68  --   1.19600988E+02  6.80965790E+01 -1.55444723E+00  7.49838097E+00
  7    7    7      Er   68  --   1.18374675E+02  7.17688759E+01  2.35808622E+00  7.52303506E+00
  8    8    8      Er   68  --   1.19618078E+02  6.43112432E+01  1.46863656E+00  7.50922395E+00
  9    9    9      Er   68  --   1.18587730E+02  6.42433657E+01 -7.73163102E-01  7.51827806E+00
  10   10   10     Er   68  --   1.24092199E+02  6.43859652E+01 -9.75205563E-01  7.51804377E+00
  11   11   11     Er   68  --   1.24224056E+02  6.48347673E+01 -2.33998598E-01  7.51719956E+00
  12   12   12     Er   68  --   1.19432868E+02  7.14128357E+01  8.41924874E-01  7.49879090E+00
  13   13   13     Er   68  --   1.18749456E+02  7.38530090E+01 -7.50090703E-01  7.52942936E+00
  14   14   14     Er   68  --   1.19893012E+02  6.23357806E+01  2.97559576E+00  7.51626847E+00
  15   15   15     Er   68  --   1.18762210E+02  6.41591003E+01  9.81980448E-01  7.52813770E+00
  16   16   16     Er   68  --   1.24203985E+02  6.33880898E+01 -6.85562926E-01  7.51812112E+00
  17   17   17     Bi   83  --   2.09799394E+02  8.16366820E+01  5.40779669E+00  1.74591209E+01
  18   18   18     Bi   83  --   2.30600196E+02  7.60436555E+01  1.32134963E+00  1.68568446E+01
  19   19   19     Bi   83  --   2.40181234E+02  7.83193689E+01 -1.29371446E-01  1.72093666E+01
  20   20   20     Bi   83  --   2.59134232E+02  7.69845244E+01  1.53094584E+00  1.74653298E+01
  21   21   21     Bi   83  --   2.44478627E+02  9.12468276E+01  6.31426786E+00  1.78348752E+01
  22   22   22     Bi   83  --   2.39701485E+02  7.91805420E+01 -4.28878581E-01  1.72950293E+01
  23   23   23     Bi   83  --   2.40569046E+02  7.88111414E+01  8.44490556E-01  1.72199623E+01
  24   24   24     Bi   83  --   2.39751174E+02  7.92307240E+01 -1.67344304E+00  1.71185695E+01
  25   25   25     Bi   83  --   2.28936524E+02  7.76969869E+01  9.47856684E-01  1.68432253E+01
  26   26   26     Bi   83  --   2.41664490E+02  8.01159232E+01  5.58446808E+00  1.81183195E+01
  27   27   27     Bi   83  --   2.39831479E+02  8.30216619E+01  1.42796286E+00  1.73096235E+01
  28   28   28     Bi   83  --   2.45027743E+02  7.84224475E+01 -1.92517801E+00  1.78348265E+01
  29   29   29     Bi   83  --   2.56235095E+02  9.29268853E+01 -3.37913177E+00  1.74494622E+01
  30   30   30     Bi   83  --   2.38815332E+02  7.96814055E+01 -2.55847476E+00  1.77967240E+01
  31   31   31     Bi   83  --   2.10152966E+02  7.86772169E+01 -2.40293644E+00  1.74769082E+01
  32   32   32     Bi   83  --   2.18266466E+02  7.82126493E+01 -2.27420477E+00  1.76038500E+01
  33   33   33     Bi   83  --   2.18635656E+02  7.99094545E+01  2.99757251E+00  1.76083013E+01
  34   34   34     Bi   83  --   2.08970199E+02  8.02124881E+01  4.01239777E+00  1.74722329E+01
  35   35   35     Bi   83  --   2.29955458E+02  8.09435494E+01 -2.84602167E+00  1.68549868E+01
  36   36   36     Bi   83  --   2.39976748E+02  7.74526440E+01  3.74177693E-01  1.72058873E+01
  37   37   37     Bi   83  --   2.56635463E+02  8.23074635E+01 -3.13632419E+00  1.74486891E+01
  38   38   38     Bi   83  --   2.45407037E+02  1.00151268E+02 -2.29394826E+01  1.78251907E+01
  39   39   39     Bi   83  --   2.39360397E+02  8.01334489E+01  2.31355657E-01  1.73033862E+01
  40   40   40     Bi   83  --   2.40455033E+02  7.86116352E+01  1.56232703E+00  1.72161666E+01
  41   41   41     Bi   83  --   2.39833488E+02  7.81717296E+01  1.30651513E+00  1.71148479E+01
  42   42   42     Bi   83  --   2.29553774E+02  7.92879422E+01  1.27107974E+00  1.68499799E+01
  43   43   43     Bi   83  --   2.40736698E+02  8.63590901E+01  6.80509797E+00  1.73281355E+01
  44   44   44     Bi   83  --   2.44639366E+02  7.69714573E+01 -1.59958444E-01  1.78430168E+01
  45   45   45     Bi   83  --   2.55855977E+02  8.22120111E+01  3.51339742E+00  1.74530513E+01
  46   46   46     Bi   83  --   2.39088361E+02  7.93489292E+01  6.53913388E-01  1.77961797E+01
  47   47   47     Bi   83  --   2.09674883E+02  7.87394805E+01 -2.69105015E+00  1.74731354E+01
  48   48   48     Bi   83  --   2.17387918E+02  8.19480573E+01 -2.35034408E+00  1.76145871E+01
------------------------------------------------------------------------------------------------
  Sum                            9.91663770E+03  3.60545658E+03 -3.78257425E-11  7.12000005E+02
```

critic2 took 24.6 s, reading the grids included, with 16 threads (AMD EPYC).

The basins hold 712.000 of the cell's 712 valence electrons, and fill 1469.49 of its 1469.49 Å³. An atom's charge is the valence count that the calculation gives it, less the electrons N in its basin. Its radius is that of a sphere of the basin's volume.

| Site | Atoms | Fractional position | Valence | N | Charge (e) | Volume (Å³) | Radius (Å) |
| --- | --- | --- | --- | --- | --- | --- | --- |
| Er1 | 1 | 0.242 0.013 0.937 | 9 | 7.517 | +1.483 | 18.39 | 1.64 |
| Er2 | 1 | 0.424 0.268 0.173 | 9 | 7.498 | +1.502 | 17.72 | 1.62 |
| Er3 | 1 | 0.445 0.792 0.212 | 9 | 7.523 | +1.477 | 17.54 | 1.61 |
| Er4 | 1 | 0.419 0.634 0.420 | 9 | 7.509 | +1.491 | 17.73 | 1.62 |
| Er5 | 1 | 0.399 0.108 0.378 | 9 | 7.518 | +1.482 | 17.57 | 1.61 |
| Er6 | 1 | 0.609 0.892 0.655 | 9 | 7.518 | +1.482 | 18.39 | 1.64 |
| Er7 | 1 | 0.741 0.012 0.938 | 9 | 7.517 | +1.483 | 18.41 | 1.64 |
| Er8 | 1 | 0.930 0.267 0.172 | 9 | 7.499 | +1.501 | 17.70 | 1.62 |
| Er9 | 1 | 0.954 0.794 0.211 | 9 | 7.529 | +1.471 | 17.60 | 1.61 |
| Er10 | 1 | 0.926 0.635 0.422 | 9 | 7.516 | +1.484 | 17.77 | 1.62 |
| Er11 | 1 | 0.899 0.110 0.379 | 9 | 7.528 | +1.472 | 17.60 | 1.61 |
| Er12 | 1 | 0.108 0.891 0.655 | 9 | 7.518 | +1.482 | 18.41 | 1.64 |
| Bi1 | 1 | 0.752 0.948 0.116 | 17 | 17.459 | -0.459 | 31.09 | 1.95 |
| Bi2 | 1 | 0.418 0.365 0.942 | 17 | 16.857 | +0.143 | 34.17 | 2.01 |
| Bi3 | 1 | 0.292 0.200 0.771 | 17 | 17.209 | -0.209 | 35.59 | 2.04 |
| Bi4 | 1 | 0.898 0.791 0.006 | 17 | 17.465 | -0.465 | 38.40 | 2.09 |
| Bi5 | 1 | 0.109 0.206 0.027 | 17 | 17.835 | -0.835 | 36.23 | 2.05 |
| Bi6 | 1 | 0.564 0.577 0.115 | 17 | 17.295 | -0.295 | 35.52 | 2.04 |
| Bi7 | 1 | 0.559 0.705 0.821 | 17 | 17.220 | -0.220 | 35.65 | 2.04 |
| Bi8 | 1 | 0.675 0.453 0.796 | 17 | 17.119 | -0.119 | 35.53 | 2.04 |
| Bi9 | 1 | 0.432 0.537 0.650 | 17 | 16.843 | +0.157 | 33.92 | 2.01 |
| Bi10 | 1 | 0.734 0.797 0.343 | 17 | 18.118 | -1.118 | 35.81 | 2.04 |
| Bi11 | 1 | 0.281 0.322 0.480 | 17 | 17.310 | -0.310 | 35.54 | 2.04 |
| Bi12 | 1 | 0.739 0.696 0.565 | 17 | 17.835 | -0.835 | 36.31 | 2.05 |
| Bi13 | 1 | 0.452 0.113 0.587 | 17 | 17.450 | -0.450 | 37.97 | 2.09 |
| Bi14 | 1 | 0.925 0.953 0.796 | 17 | 17.797 | -0.797 | 35.39 | 2.04 |
| Bi15 | 1 | 0.597 0.954 0.476 | 17 | 17.477 | -0.477 | 31.14 | 1.95 |
| Bi16 | 1 | 0.543 0.408 0.363 | 17 | 17.604 | -0.604 | 32.34 | 1.98 |
| Bi17 | 1 | 0.806 0.495 0.230 | 17 | 17.608 | -0.608 | 32.40 | 1.98 |
| Bi18 | 1 | 0.254 0.950 0.115 | 17 | 17.472 | -0.472 | 30.97 | 1.95 |
| Bi19 | 1 | 0.917 0.364 0.941 | 17 | 16.855 | +0.145 | 34.08 | 2.01 |
| Bi20 | 1 | 0.793 0.200 0.771 | 17 | 17.206 | -0.206 | 35.56 | 2.04 |
| Bi21 | 1 | 0.398 0.792 0.005 | 17 | 17.449 | -0.449 | 38.03 | 2.09 |
| Bi22 | 1 | 0.611 0.207 0.028 | 17 | 17.825 | -0.825 | 36.37 | 2.06 |
| Bi23 | 1 | 0.070 0.576 0.114 | 17 | 17.303 | -0.303 | 35.47 | 2.04 |
| Bi24 | 1 | 0.058 0.705 0.821 | 17 | 17.216 | -0.216 | 35.63 | 2.04 |
| Bi25 | 1 | 0.176 0.454 0.797 | 17 | 17.115 | -0.115 | 35.54 | 2.04 |
| Bi26 | 1 | 0.931 0.538 0.650 | 17 | 16.850 | +0.150 | 34.02 | 2.01 |
| Bi27 | 1 | 0.780 0.324 0.479 | 17 | 17.328 | -0.328 | 35.67 | 2.04 |
| Bi28 | 1 | 0.241 0.697 0.566 | 17 | 17.843 | -0.843 | 36.25 | 2.05 |
| Bi29 | 1 | 0.952 0.112 0.586 | 17 | 17.453 | -0.453 | 37.91 | 2.08 |
| Bi30 | 1 | 0.426 0.953 0.796 | 17 | 17.796 | -0.796 | 35.43 | 2.04 |
| Bi31 | 1 | 0.097 0.954 0.476 | 17 | 17.473 | -0.473 | 31.07 | 1.95 |
| Bi32 | 1 | 0.046 0.408 0.363 | 17 | 17.615 | -0.615 | 32.21 | 1.97 |
| Sb1 | 1 | 0.305 0.496 0.229 | 15 | 15.745 | -0.745 | 31.69 | 1.96 |
| Sb2 | 1 | 0.113 0.103 0.248 | 15 | 16.256 | -1.256 | 35.21 | 2.03 |
| Sb3 | 1 | 0.614 0.104 0.248 | 15 | 16.252 | -1.252 | 35.40 | 2.04 |
| Sb4 | 1 | 0.235 0.799 0.344 | 15 | 16.255 | -1.255 | 35.16 | 2.03 |

For an error bar the charges were found again in r²SCAN with lighter settings: 500 eV, a 3×3×2 mesh, a grid of 100×144×216 points and no rVV10.

```
* Integrated atomic properties
# Integrable properties 1 to 4
# Id   cp   ncp   Name  Z   mult     Volume            Pop             Lap          electrons
  1    1    1      Sb   51  --   2.13756305E+02  4.88334276E+01  3.42971656E+00  1.57438449E+01
  2    2    2      Sb   51  --   2.37429573E+02  4.96723192E+01 -3.49653887E-01  1.62565469E+01
  3    3    3      Sb   51  --   2.38737668E+02  4.95650015E+01  4.27823533E+00  1.62524827E+01
  4    4    4      Sb   51  --   2.37068356E+02  4.96822919E+01 -1.15013477E+00  1.62550163E+01
  5    5    5      Er   68  --   1.24296736E+02  6.43656443E+01 -1.42581968E-01  7.51909527E+00
  6    6    6      Er   68  --   1.19767398E+02  6.11888457E+01 -2.64607123E+00  7.50010883E+00
  7    7    7      Er   68  --   1.18568649E+02  6.22591559E+01  9.35464208E-01  7.52510492E+00
  8    8    8      Er   68  --   1.19772606E+02  6.40416957E+01 -2.18811803E+00  7.51086640E+00
  9    9    9      Er   68  --   1.18782973E+02  6.32282014E+01 -9.20734654E-01  7.52025036E+00
  10   10   10     Er   68  --   1.24279413E+02  6.13280296E+01 -4.50444194E-01  7.51995516E+00
  11   11   11     Er   68  --   1.24401377E+02  6.28351662E+01 -2.30833546E+00  7.51892556E+00
  12   12   12     Er   68  --   1.19599634E+02  6.36948383E+01 -6.86591122E-01  7.50051195E+00
  13   13   13     Er   68  --   1.18947366E+02  6.09396024E+01 -8.19970413E-01  7.53156265E+00
  14   14   14     Er   68  --   1.20053712E+02  6.10420165E+01 -2.83480625E+00  7.51821375E+00
  15   15   15     Er   68  --   1.18965293E+02  1.01048935E+02  4.87548280E+00  7.53017795E+00
  16   16   16     Er   68  --   1.24390045E+02  6.12685191E+01 -6.58152311E-01  7.51995220E+00
  17   17   17     Bi   83  --   2.09863852E+02  7.84849899E+01  1.17167603E+00  1.74604136E+01
  18   18   18     Bi   83  --   2.31085371E+02  7.60584754E+01 -1.71473557E-01  1.68574953E+01
  19   19   19     Bi   83  --   2.40924713E+02  7.70399382E+01  4.49617697E-01  1.72163929E+01
  20   20   20     Bi   83  --   2.58980488E+02  8.43809909E+01 -4.23610928E-01  1.74659620E+01
  21   21   21     Bi   83  --   2.43679165E+02  8.96695490E+01 -3.04931672E+01  1.78281975E+01
  22   22   22     Bi   83  --   2.40048045E+02  7.79751125E+01 -2.30441718E+00  1.72948766E+01
  23   23   23     Bi   83  --   2.41332326E+02  7.70878232E+01  1.64702283E+00  1.72275162E+01
  24   24   24     Bi   83  --   2.38923888E+02  7.72670825E+01 -4.46344210E-01  1.71138726E+01
  25   25   25     Bi   83  --   2.29397743E+02  7.67861460E+01  1.51077332E-01  1.68434637E+01
  26   26   26     Bi   83  --   2.41467872E+02  7.73351134E+01  7.69888685E+00  1.81179911E+01
  27   27   27     Bi   83  --   2.40209488E+02  7.68915412E+01  9.09545028E-01  1.73102986E+01
  28   28   28     Bi   83  --   2.44225922E+02  8.60793368E+01 -7.97058594E-01  1.78280500E+01
  29   29   29     Bi   83  --   2.56039416E+02  8.80219499E+01  2.94787941E+00  1.74490701E+01
  30   30   30     Bi   83  --   2.37843923E+02  7.76366206E+01 -1.92817373E-01  1.77880947E+01
  31   31   31     Bi   83  --   2.10217017E+02  7.66625583E+01  5.40472944E-01  1.74779561E+01
  32   32   32     Bi   83  --   2.18173039E+02  7.69357948E+01  3.23763088E+00  1.76019930E+01
  33   33   33     Bi   83  --   2.18506706E+02  7.63710762E+01 -1.30949595E+00  1.76066854E+01
  34   34   34     Bi   83  --   2.09034339E+02  7.71300800E+01  1.61492735E+00  1.74735651E+01
  35   35   35     Bi   83  --   2.30416944E+02  7.56717851E+01  4.09572378E-01  1.68554043E+01
  36   36   36     Bi   83  --   2.40740153E+02  7.63907112E+01 -1.45691818E+00  1.72137593E+01
  37   37   37     Bi   83  --   2.56442166E+02  9.09402826E+01  3.60118149E+00  1.74480728E+01
  38   38   38     Bi   83  --   2.44590371E+02  1.16827718E+02  2.34106707E+01  1.78182104E+01
  39   39   39     Bi   83  --   2.39714871E+02  8.51447727E+01 -2.08258486E+00  1.73033925E+01
  40   40   40     Bi   83  --   2.41205283E+02  7.65658980E+01 -5.68287633E-01  1.72236267E+01
  41   41   41     Bi   83  --   2.39018186E+02  7.63914181E+01 -2.57380231E-01  1.71102245E+01
  42   42   42     Bi   83  --   2.29999668E+02  7.61141717E+01 -7.93677504E-01  1.68501414E+01
  43   43   43     Bi   83  --   2.41076341E+02  7.65024286E+01 -2.26841834E+00  1.73280873E+01
  44   44   44     Bi   83  --   2.43845062E+02  8.47583099E+01 -4.20961090E+00  1.78366361E+01
  45   45   45     Bi   83  --   2.55617726E+02  8.26810009E+01  2.23382474E+00  1.74521639E+01
  46   46   46     Bi   83  --   2.38147692E+02  7.72737437E+01 -1.23529238E+00  1.77881699E+01
  47   47   47     Bi   83  --   2.09765043E+02  7.71393940E+01  2.17393619E+00  1.74748010E+01
  48   48   48     Bi   83  --   2.17287779E+02  7.65435397E+01 -1.55067146E+00  1.76127852E+01
------------------------------------------------------------------------------------------------
  Sum                            9.91663770E+03  3.56175304E+03  3.30278027E-11  7.11999985E+02
```

critic2 took 12.7 s, reading the grids included, with 16 threads (AMD EPYC).

The error bar is the size of the change in each element's mean. It covers the settings, but neither the functional nor the choice of how to divide space.

| Element | First run (e) | Lighter settings (e) | ± |
| --- | --- | --- | --- |
| Er | +1.484 | +1.482 | 0.002 |
| Bi | -0.416 | -0.415 | 0.001 |
| Sb | -1.127 | -1.127 | 0.000 |

Hirshfeld's rule divides space otherwise. It shares the density at each point among the atoms in proportion to their free, neutral densities, and usually gives smaller charges. Here it was applied to the smooth valence density of the first run.

```
* Integrated atomic properties
# Integrable properties 1 to 4
# Id   cp   ncp   Name  Z   mult     Volume            Pop             Lap          electrons
  1    1    1      Sb   51  --   1.83912838E+02  5.00346524E+01 -3.84848623E-01  1.51085340E+01
  2    2    2      Sb   51  --   1.87002018E+02  4.97071234E+01 -6.21369101E-01  1.52467087E+01
  3    3    3      Sb   51  --   1.87853449E+02  4.98236963E+01 -6.27485394E-01  1.52442726E+01
  4    4    4      Sb   51  --   1.86746930E+02  5.92848960E+01 -6.29916897E-01  1.52454514E+01
  5    5    5      Er   68  --   1.91894759E+02  6.85155015E+01  1.16224921E+00  8.78813965E+00
  6    6    6      Er   68  --   1.84487092E+02  6.93408554E+01  1.09489842E+00  8.77808803E+00
  7    7    7      Er   68  --   1.81613727E+02  7.30057929E+01  1.03998947E+00  8.79763519E+00
  8    8    8      Er   68  --   1.83878896E+02  6.55476224E+01  1.13722795E+00  8.78161399E+00
  9    9    9      Er   68  --   1.82185537E+02  6.54818674E+01  1.05873232E+00  8.79411556E+00
  10   10   10     Er   68  --   1.91769008E+02  6.56227188E+01  1.17643291E+00  8.78845517E+00
  11   11   11     Er   68  --   1.92082298E+02  6.60721953E+01  1.17182061E+00  8.78805016E+00
  12   12   12     Er   68  --   1.84209221E+02  7.26567993E+01  1.07872774E+00  8.77838662E+00
  13   13   13     Er   68  --   1.81955078E+02  7.50838580E+01  1.04749599E+00  8.79798399E+00
  14   14   14     Er   68  --   1.83801414E+02  6.35669577E+01  1.15107333E+00  8.78350346E+00
  15   15   15     Er   68  --   1.81970136E+02  6.53911583E+01  1.08298958E+00  8.79778364E+00
  16   16   16     Er   68  --   1.91868555E+02  6.46248210E+01  1.17821872E+00  8.78836876E+00
  17   17   17     Bi   83  --   1.92114838E+02  8.12368522E+01 -4.45065117E-01  1.70423416E+01
  18   18   18     Bi   83  --   2.35139185E+02  7.61059339E+01 -1.91784804E-02  1.69169246E+01
  19   19   19     Bi   83  --   2.28185401E+02  7.81261579E+01 -2.09868066E-01  1.70124419E+01
  20   20   20     Bi   83  --   2.34367314E+02  7.65985974E+01 -3.57292640E-01  1.70722855E+01
  21   21   21     Bi   83  --   2.08347687E+02  9.05920741E+01 -5.67765363E-01  1.71626300E+01
  22   22   22     Bi   83  --   2.24444579E+02  7.89009696E+01 -3.25455569E-01  1.70075258E+01
  23   23   23     Bi   83  --   2.28105334E+02  7.86103630E+01 -2.15733436E-01  1.70153441E+01
  24   24   24     Bi   83  --   2.32569677E+02  7.91450540E+01 -6.53550096E-02  1.70328662E+01
  25   25   25     Bi   83  --   2.34192432E+02  7.77686282E+01 -1.08971560E-02  1.69127534E+01
  26   26   26     Bi   83  --   1.96887388E+02  7.92395926E+01 -7.24922055E-01  1.72155970E+01
  27   27   27     Bi   83  --   2.23841400E+02  8.27333421E+01 -3.09216685E-01  1.70134132E+01
  28   28   28     Bi   83  --   2.08593174E+02  7.77664983E+01 -5.83049893E-01  1.71617791E+01
  29   29   29     Bi   83  --   2.32533092E+02  9.25522449E+01 -3.45034912E-01  1.70678546E+01
  30   30   30     Bi   83  --   2.06529426E+02  7.90555948E+01 -5.45050442E-01  1.71532105E+01
  31   31   31     Bi   83  --   1.91835457E+02  7.82635319E+01 -4.49524662E-01  1.70460944E+01
  32   32   32     Bi   83  --   1.94660032E+02  7.77042995E+01 -5.03538193E-01  1.70793794E+01
  33   33   33     Bi   83  --   1.94677374E+02  7.93965382E+01 -4.84658790E-01  1.70794342E+01
  34   34   34     Bi   83  --   1.91194189E+02  7.98032525E+01 -4.48229510E-01  1.70452483E+01
  35   35   35     Bi   83  --   2.34653646E+02  8.10073310E+01 -1.69506307E-02  1.69165963E+01
  36   36   36     Bi   83  --   2.28160857E+02  7.72615570E+01 -2.08674151E-01  1.70111108E+01
  37   37   37     Bi   83  --   2.33124448E+02  8.19331535E+01 -3.47871431E-01  1.70671801E+01
  38   38   38     Bi   83  --   2.09208240E+02  9.95030842E+01 -5.58737739E-01  1.71602101E+01
  39   39   39     Bi   83  --   2.24110365E+02  7.98484282E+01 -3.27995541E-01  1.70099453E+01
  40   40   40     Bi   83  --   2.28184518E+02  7.84134563E+01 -2.13545012E-01  1.70141733E+01
  41   41   41     Bi   83  --   2.32742785E+02  7.80887476E+01 -6.34447175E-02  1.70318347E+01
  42   42   42     Bi   83  --   2.34444253E+02  7.93541522E+01 -1.60259229E-02  1.69139692E+01
  43   43   43     Bi   83  --   2.24077936E+02  8.60575334E+01 -3.15552919E-01  1.70184746E+01
  44   44   44     Bi   83  --   2.08155282E+02  7.63098721E+01 -5.86243093E-01  1.71637298E+01
  45   45   45     Bi   83  --   2.32200332E+02  8.18346962E+01 -3.53329517E-01  1.70685863E+01
  46   46   46     Bi   83  --   2.06762471E+02  7.87231474E+01 -5.44833062E-01  1.71526984E+01
  47   47   47     Bi   83  --   1.91540059E+02  7.83285025E+01 -4.48848841E-01  1.70450739E+01
  48   48   48     Bi   83  --   1.93823575E+02  8.14328772E+01 -5.04347691E-01  1.70822076E+01
------------------------------------------------------------------------------------------------
  Sum                            9.91663770E+03  3.60545658E+03 -8.16790302E-10  7.12000005E+02
```

critic2 took 40.2 s, reading the grids included, with 16 threads (AMD EPYC).

| Element | Valence | Mean N | Hirshfeld charge (e) | Bader charge (e) |
| --- | --- | --- | --- | --- |
| Er | 9 | 8.789 | +0.211 | +1.484 |
| Bi | 17 | 17.053 | -0.053 | -0.416 |
| Sb | 15 | 15.211 | -0.211 | -1.127 |

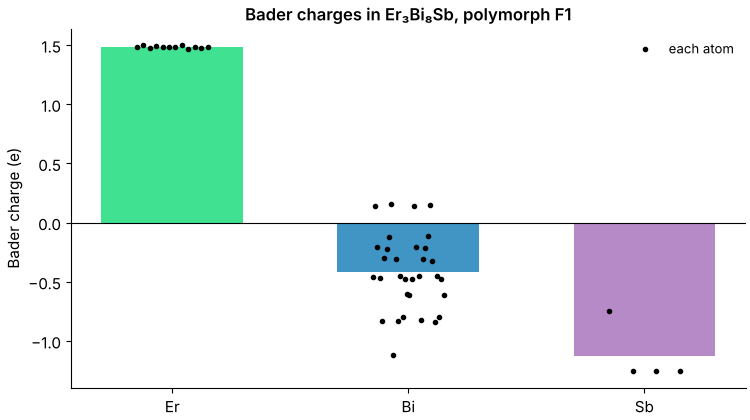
Ordering F1-9 (P1). The Bader charge of each atom (dots) and each element's mean (bars).

Neighbours are pairs with no third atom in the sphere that they span, and within 1.2 times either atom's nearest distance, with each distance scaled by the two covalent radii. A contact with under a fifth of the density of the densest one between the same elements is left out, as is one whose line dips twice. Along each pair's straight line the density of all electrons was interpolated, and its least value found. That lies close to the bond critical point of an unbent bond. It is low where closed shells touch, and higher where electrons are shared. Its place divides the distance into two radii.

| Pair | Distance (Å) | In the cell | Least density (e/Å³) | First radius (Å) | Second radius (Å) |
| --- | --- | --- | --- | --- | --- |
| Bi23–Sb1 | 3.032 | 1 | 0.283 | 1.52 | 1.52 |
| Bi6–Sb1 | 3.036 | 1 | 0.282 | 1.52 | 1.52 |
| Er3–Sb4 | 3.057 | 1 | 0.231 | 1.41 | 1.65 |
| Er5–Sb2 | 3.057 | 1 | 0.231 | 1.41 | 1.65 |
| Er5–Sb3 | 3.058 | 1 | 0.230 | 1.41 | 1.65 |
| Er11–Sb2 | 3.058 | 1 | 0.231 | 1.41 | 1.65 |
| Er9–Sb4 | 3.061 | 1 | 0.230 | 1.41 | 1.65 |
| Er11–Sb3 | 3.067 | 1 | 0.228 | 1.41 | 1.66 |
| Er8–Sb2 | 3.076 | 1 | 0.232 | 1.41 | 1.66 |
| Er2–Sb2 | 3.079 | 1 | 0.231 | 1.42 | 1.66 |
| Er4–Sb4 | 3.079 | 1 | 0.231 | 1.42 | 1.66 |
| Er10–Sb4 | 3.085 | 1 | 0.229 | 1.42 | 1.67 |
| Er8–Sb3 | 3.097 | 1 | 0.224 | 1.42 | 1.67 |
| Er2–Sb3 | 3.106 | 1 | 0.221 | 1.43 | 1.68 |
| Er3–Sb1 | 3.109 | 1 | 0.206 | 1.43 | 1.68 |
| Er5–Sb4 | 3.169 | 1 | 0.202 | 1.46 | 1.71 |
| Er9–Sb2 | 3.171 | 1 | 0.202 | 1.46 | 1.71 |
| Er2–Sb1 | 3.200 | 1 | 0.181 | 1.47 | 1.73 |
| Er3–Sb3 | 3.200 | 1 | 0.192 | 1.47 | 1.73 |
| Er8–Sb1 | 3.214 | 1 | 0.177 | 1.48 | 1.74 |
| Er4–Sb1 | 3.372 | 1 | 0.139 | 1.52 | 1.85 |
| Bi17–Bi6 | 3.087 | 1 | 0.268 | 1.54 | 1.54 |
| Bi16–Bi27 | 3.089 | 1 | 0.267 | 1.54 | 1.54 |
| Bi17–Bi23 | 3.089 | 1 | 0.267 | 1.54 | 1.54 |
| Bi11–Bi16 | 3.091 | 1 | 0.266 | 1.55 | 1.55 |
| Bi11–Bi32 | 3.093 | 1 | 0.265 | 1.55 | 1.55 |
| Bi27–Bi32 | 3.098 | 1 | 0.264 | 1.55 | 1.55 |
| Bi19–Bi22 | 3.135 | 1 | 0.253 | 1.57 | 1.57 |
| Bi2–Bi5 | 3.137 | 1 | 0.252 | 1.57 | 1.57 |
| Bi12–Bi9 | 3.137 | 1 | 0.252 | 1.57 | 1.57 |
| Bi28–Bi9 | 3.137 | 1 | 0.252 | 1.57 | 1.57 |
| Bi18–Bi4 | 3.138 | 1 | 0.250 | 1.57 | 1.57 |
| Bi26–Bi28 | 3.138 | 1 | 0.252 | 1.57 | 1.57 |
| Bi19–Bi5 | 3.139 | 1 | 0.251 | 1.57 | 1.57 |
| Bi1–Bi21 | 3.140 | 1 | 0.249 | 1.57 | 1.57 |
| Bi2–Bi22 | 3.140 | 1 | 0.251 | 1.57 | 1.57 |
| Bi15–Bi29 | 3.140 | 1 | 0.249 | 1.57 | 1.57 |
| Bi18–Bi21 | 3.140 | 1 | 0.249 | 1.57 | 1.57 |
| Bi12–Bi26 | 3.142 | 1 | 0.250 | 1.57 | 1.57 |
| Bi13–Bi31 | 3.146 | 1 | 0.246 | 1.57 | 1.57 |
| Bi29–Bi31 | 3.146 | 1 | 0.247 | 1.57 | 1.57 |
| Bi1–Bi4 | 3.152 | 1 | 0.244 | 1.58 | 1.58 |
| Bi13–Bi15 | 3.159 | 1 | 0.241 | 1.58 | 1.58 |
| Bi19–Bi20 | 3.160 | 1 | 0.239 | 1.58 | 1.58 |
| Bi2–Bi3 | 3.173 | 1 | 0.234 | 1.59 | 1.59 |
| Bi24–Bi26 | 3.174 | 1 | 0.234 | 1.62 | 1.56 |
| Bi7–Bi9 | 3.176 | 1 | 0.233 | 1.62 | 1.56 |
| Bi17–Bi32 | 3.304 | 1 | 0.180 | 1.65 | 1.65 |
| Bi16–Bi17 | 3.311 | 1 | 0.177 | 1.66 | 1.66 |
| Bi24–Bi25 | 3.337 | 1 | 0.182 | 1.67 | 1.67 |
| Bi7–Bi8 | 3.339 | 1 | 0.182 | 1.67 | 1.67 |
| Bi25–Bi3 | 3.344 | 1 | 0.180 | 1.67 | 1.67 |
| Bi20–Bi8 | 3.347 | 1 | 0.179 | 1.67 | 1.67 |
| Bi25–Bi7 | 3.348 | 1 | 0.178 | 1.67 | 1.67 |
| Bi24–Bi8 | 3.350 | 1 | 0.177 | 1.68 | 1.68 |
| Bi3–Bi8 | 3.353 | 1 | 0.177 | 1.68 | 1.68 |
| Bi20–Bi25 | 3.354 | 1 | 0.176 | 1.68 | 1.68 |
| Bi14–Bi20 | 3.384 | 1 | 0.171 | 1.69 | 1.69 |
| Bi14–Bi7 | 3.386 | 1 | 0.169 | 1.69 | 1.69 |
| Bi14–Bi3 | 3.388 | 1 | 0.168 | 1.69 | 1.69 |
| Bi14–Bi24 | 3.388 | 1 | 0.170 | 1.69 | 1.69 |
| Bi3–Bi30 | 3.389 | 1 | 0.169 | 1.69 | 1.69 |
| Bi30–Bi7 | 3.390 | 1 | 0.169 | 1.70 | 1.70 |
| Bi20–Bi30 | 3.393 | 1 | 0.167 | 1.70 | 1.70 |
| Bi24–Bi30 | 3.394 | 1 | 0.167 | 1.70 | 1.70 |
| Bi11–Bi9 | 3.410 | 1 | 0.163 | 1.74 | 1.67 |
| Bi26–Bi27 | 3.421 | 1 | 0.161 | 1.68 | 1.74 |
| Bi19–Bi23 | 3.427 | 1 | 0.158 | 1.68 | 1.75 |
| Bi2–Bi6 | 3.428 | 1 | 0.159 | 1.68 | 1.75 |
| Bi8–Bi9 | 3.442 | 1 | 0.153 | 1.76 | 1.69 |
| Bi19–Bi8 | 3.444 | 1 | 0.152 | 1.69 | 1.76 |
| Bi25–Bi9 | 3.449 | 1 | 0.152 | 1.76 | 1.69 |
| Bi2–Bi25 | 3.450 | 1 | 0.151 | 1.69 | 1.76 |
| Bi26–Bi8 | 3.450 | 1 | 0.151 | 1.69 | 1.76 |
| Bi19–Bi25 | 3.452 | 1 | 0.151 | 1.69 | 1.76 |
| Bi2–Bi8 | 3.453 | 1 | 0.150 | 1.69 | 1.76 |
| Bi25–Bi26 | 3.453 | 1 | 0.151 | 1.76 | 1.69 |
| Er9–Bi10 | 3.096 | 1 | 0.220 | 1.42 | 1.67 |
| Er3–Bi10 | 3.098 | 1 | 0.219 | 1.43 | 1.67 |
| Er4–Bi10 | 3.109 | 1 | 0.225 | 1.43 | 1.68 |
| Er11–Bi32 | 3.116 | 1 | 0.208 | 1.43 | 1.68 |
| Er10–Bi10 | 3.120 | 1 | 0.221 | 1.44 | 1.68 |
| Er9–Bi17 | 3.140 | 1 | 0.201 | 1.44 | 1.70 |
| Er5–Bi16 | 3.145 | 1 | 0.198 | 1.45 | 1.70 |
| Er1–Bi18 | 3.160 | 1 | 0.190 | 1.45 | 1.71 |
| Er12–Bi31 | 3.166 | 1 | 0.188 | 1.46 | 1.71 |
| Er6–Bi15 | 3.168 | 1 | 0.188 | 1.46 | 1.71 |
| Er1–Bi5 | 3.170 | 1 | 0.200 | 1.46 | 1.71 |
| Er6–Bi28 | 3.170 | 1 | 0.199 | 1.46 | 1.71 |
| Er7–Bi5 | 3.171 | 1 | 0.199 | 1.46 | 1.71 |
| Er7–Bi1 | 3.172 | 1 | 0.187 | 1.46 | 1.71 |
| Er12–Bi28 | 3.173 | 1 | 0.198 | 1.46 | 1.71 |
| Er6–Bi12 | 3.175 | 1 | 0.198 | 1.46 | 1.71 |
| Er12–Bi12 | 3.178 | 1 | 0.197 | 1.46 | 1.72 |
| Er1–Bi22 | 3.179 | 1 | 0.197 | 1.46 | 1.72 |
| Er7–Bi22 | 3.181 | 1 | 0.196 | 1.46 | 1.72 |
| Er1–Bi30 | 3.190 | 1 | 0.190 | 1.47 | 1.72 |
| Er6–Bi30 | 3.191 | 1 | 0.189 | 1.47 | 1.72 |
| Er12–Bi14 | 3.192 | 1 | 0.189 | 1.47 | 1.72 |
| Er7–Bi14 | 3.195 | 1 | 0.188 | 1.44 | 1.76 |
| Er9–Bi18 | 3.195 | 1 | 0.178 | 1.47 | 1.73 |
| Er4–Bi32 | 3.199 | 1 | 0.184 | 1.47 | 1.73 |
| Er1–Bi14 | 3.202 | 1 | 0.185 | 1.44 | 1.76 |
| Er6–Bi14 | 3.202 | 1 | 0.185 | 1.44 | 1.76 |
| Er7–Bi30 | 3.205 | 1 | 0.184 | 1.44 | 1.76 |
| Er12–Bi30 | 3.206 | 1 | 0.184 | 1.44 | 1.76 |
| Er3–Bi18 | 3.210 | 1 | 0.174 | 1.48 | 1.73 |
| Er10–Bi28 | 3.215 | 1 | 0.178 | 1.45 | 1.77 |
| Er10–Bi32 | 3.216 | 1 | 0.180 | 1.48 | 1.74 |
| Er4–Bi16 | 3.217 | 1 | 0.179 | 1.45 | 1.77 |
| Er11–Bi10 | 3.219 | 1 | 0.190 | 1.48 | 1.74 |
| Er5–Bi31 | 3.223 | 1 | 0.170 | 1.45 | 1.77 |
| Er5–Bi15 | 3.224 | 1 | 0.170 | 1.45 | 1.77 |
| Er11–Bi15 | 3.225 | 1 | 0.170 | 1.45 | 1.77 |
| Er8–Bi5 | 3.227 | 1 | 0.173 | 1.45 | 1.77 |
| Er4–Bi28 | 3.228 | 1 | 0.173 | 1.45 | 1.78 |
| Er10–Bi12 | 3.229 | 1 | 0.173 | 1.45 | 1.78 |
| Er9–Bi1 | 3.230 | 1 | 0.167 | 1.45 | 1.78 |
| Er3–Bi1 | 3.234 | 1 | 0.166 | 1.46 | 1.78 |
| Er8–Bi17 | 3.237 | 1 | 0.173 | 1.46 | 1.78 |
| Er11–Bi31 | 3.238 | 1 | 0.166 | 1.46 | 1.78 |
| Er2–Bi5 | 3.239 | 1 | 0.170 | 1.46 | 1.78 |
| Er2–Bi17 | 3.247 | 1 | 0.170 | 1.46 | 1.79 |
| Er2–Bi22 | 3.254 | 1 | 0.165 | 1.46 | 1.79 |
| Er8–Bi22 | 3.256 | 1 | 0.164 | 1.47 | 1.79 |
| Er4–Bi12 | 3.258 | 1 | 0.164 | 1.47 | 1.79 |
| Er10–Bi16 | 3.261 | 1 | 0.167 | 1.47 | 1.79 |
| Er10–Bi31 | 3.310 | 1 | 0.145 | 1.49 | 1.82 |
| Er2–Bi18 | 3.313 | 1 | 0.142 | 1.49 | 1.82 |
| Er8–Bi1 | 3.314 | 1 | 0.143 | 1.49 | 1.82 |
| Er4–Bi15 | 3.317 | 1 | 0.143 | 1.49 | 1.82 |
| Er3–Bi23 | 3.321 | 1 | 0.150 | 1.49 | 1.83 |
| Er3–Bi6 | 3.352 | 1 | 0.143 | 1.51 | 1.84 |
| Er11–Bi27 | 3.361 | 1 | 0.143 | 1.51 | 1.85 |
| Er2–Bi16 | 3.362 | 1 | 0.142 | 1.51 | 1.85 |
| Er8–Bi32 | 3.364 | 1 | 0.141 | 1.51 | 1.85 |
| Er9–Bi23 | 3.364 | 1 | 0.141 | 1.51 | 1.85 |
| Er11–Bi11 | 3.364 | 1 | 0.141 | 1.51 | 1.85 |
| Er5–Bi27 | 3.374 | 1 | 0.139 | 1.52 | 1.86 |
| Er5–Bi11 | 3.380 | 1 | 0.138 | 1.52 | 1.86 |
| Er10–Bi17 | 3.394 | 1 | 0.135 | 1.53 | 1.87 |
| Er9–Bi6 | 3.399 | 1 | 0.133 | 1.53 | 1.87 |
| Er7–Bi21 | 3.408 | 1 | 0.141 | 1.53 | 1.87 |
| Er6–Bi29 | 3.411 | 1 | 0.140 | 1.53 | 1.88 |
| Er1–Bi21 | 3.415 | 1 | 0.140 | 1.54 | 1.88 |
| Er12–Bi29 | 3.415 | 1 | 0.140 | 1.54 | 1.88 |
| Er6–Bi13 | 3.417 | 1 | 0.140 | 1.54 | 1.88 |
| Er7–Bi4 | 3.421 | 1 | 0.139 | 1.54 | 1.88 |
| Er12–Bi13 | 3.421 | 1 | 0.139 | 1.54 | 1.88 |
| Er1–Bi4 | 3.432 | 1 | 0.136 | 1.54 | 1.89 |
| Er2–Bi6 | 3.450 | 1 | 0.129 | 1.55 | 1.90 |
| Er8–Bi23 | 3.450 | 1 | 0.128 | 1.55 | 1.90 |
| Er10–Bi27 | 3.462 | 1 | 0.128 | 1.56 | 1.90 |
| Er9–Bi4 | 3.469 | 1 | 0.129 | 1.56 | 1.91 |
| Er4–Bi11 | 3.493 | 1 | 0.123 | 1.57 | 1.92 |
| Er3–Bi21 | 3.496 | 1 | 0.124 | 1.57 | 1.92 |
| Er11–Bi29 | 3.502 | 1 | 0.122 | 1.58 | 1.93 |
| Er7–Bi7 | 3.519 | 1 | 0.102 | 1.58 | 1.94 |
| Er5–Bi13 | 3.523 | 1 | 0.119 | 1.59 | 1.94 |
| Er1–Bi24 | 3.527 | 1 | 0.100 | 1.59 | 1.94 |
| Er6–Bi20 | 3.529 | 1 | 0.100 | 1.59 | 1.94 |
| Er12–Bi3 | 3.537 | 1 | 0.099 | 1.59 | 1.95 |
| Er12–Bi24 | 3.590 | 1 | 0.107 | 1.62 | 1.97 |
| Er6–Bi7 | 3.592 | 1 | 0.106 | 1.62 | 1.98 |
| Er1–Bi3 | 3.605 | 1 | 0.105 | 1.62 | 1.98 |
| Er7–Bi20 | 3.621 | 1 | 0.102 | 1.63 | 1.99 |
| Er1–Bi2 | 3.626 | 1 | 0.095 | 1.63 | 1.99 |
| Er7–Bi19 | 3.629 | 1 | 0.095 | 1.63 | 2.00 |
| Er12–Bi26 | 3.638 | 1 | 0.094 | 1.64 | 2.00 |
| Er6–Bi9 | 3.652 | 1 | 0.092 | 1.64 | 2.01 |
| Er10–Bi26 | 4.097 | 1 | 0.060 | 1.84 | 2.25 |
| Er4–Bi9 | 4.138 | 1 | 0.059 | 1.86 | 2.28 |
| Er2–Bi2 | 4.142 | 1 | 0.059 | 1.86 | 2.28 |
| Er8–Bi19 | 4.150 | 1 | 0.059 | 1.87 | 2.28 |
| Er11–Er8 | 4.031 | 1 | 0.085 | 2.10 | 1.93 |
| Er2–Er5 | 4.034 | 1 | 0.085 | 1.94 | 2.10 |
| Er3–Er4 | 4.057 | 1 | 0.084 | 2.11 | 1.95 |
| Er10–Er9 | 4.111 | 1 | 0.084 | 1.97 | 2.14 |
| Er10–Er4 | 4.188 | 1 | 0.078 | 2.09 | 2.09 |
| Er2–Er8 | 4.189 | 1 | 0.077 | 2.09 | 2.09 |
| Er12–Er6 | 4.236 | 1 | 0.072 | 2.12 | 2.12 |
| Er1–Er7 | 4.237 | 1 | 0.072 | 2.12 | 2.12 |
| Er1–Er7 | 4.247 | 1 | 0.072 | 2.12 | 2.12 |
| Er12–Er6 | 4.248 | 1 | 0.072 | 2.12 | 2.12 |

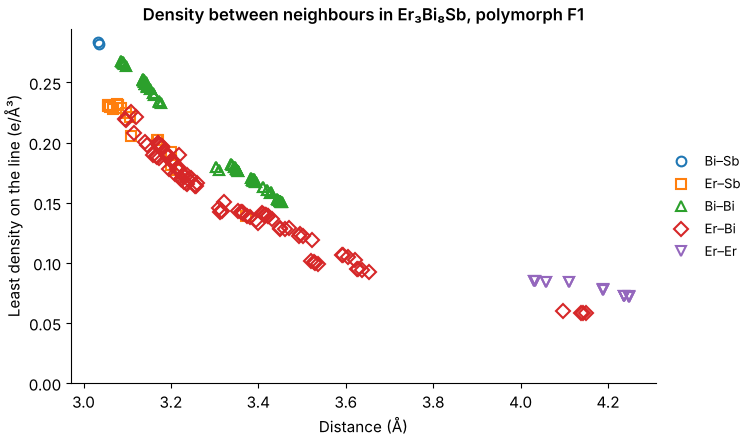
Ordering F1-9 (P1). The least electron density on the straight line between each pair of neighbours, against their distance.

This is the density in e/Å³ along the densest contact of each pair of elements, against the share of the way from the first atom to the second.

| Share | Bi–Sb, 3.03 Å | Er–Sb, 3.08 Å | Bi–Bi, 3.09 Å | Er–Bi, 3.11 Å | Er–Er, 4.03 Å |
| --- | --- | --- | --- | --- | --- |
| 0.15 | 18.9 | 14.9 | 18 | 14.3 | 5.57 |
| 0.20 | 7.08 | 5.29 | 6.57 | 5.11 | 1.82 |
| 0.25 | 2.58 | 2.3 | 2.37 | 2.2 | 0.577 |
| 0.30 | 1.09 | 0.995 | 1.01 | 0.945 | 0.212 |
| 0.35 | 0.583 | 0.47 | 0.547 | 0.446 | 0.115 |
| 0.40 | 0.385 | 0.283 | 0.362 | 0.271 | 0.0902 |
| 0.45 | 0.304 | 0.233 | 0.287 | 0.226 | 0.0852 |
| 0.50 | 0.283 | 0.244 | 0.268 | 0.24 | 0.0848 |
| 0.55 | 0.3 | 0.291 | 0.291 | 0.294 | 0.0858 |
| 0.60 | 0.359 | 0.372 | 0.371 | 0.397 | 0.0916 |
| 0.65 | 0.482 | 0.509 | 0.559 | 0.595 | 0.117 |
| 0.70 | 0.8 | 0.809 | 1.02 | 1.04 | 0.217 |
| 0.75 | 1.8 | 1.72 | 2.37 | 2.31 | 0.588 |
| 0.80 | 5.5 | 5.12 | 6.56 | 6.33 | 1.84 |
| 0.85 | 17.1 | 16.4 | 18 | 17.6 | 5.59 |

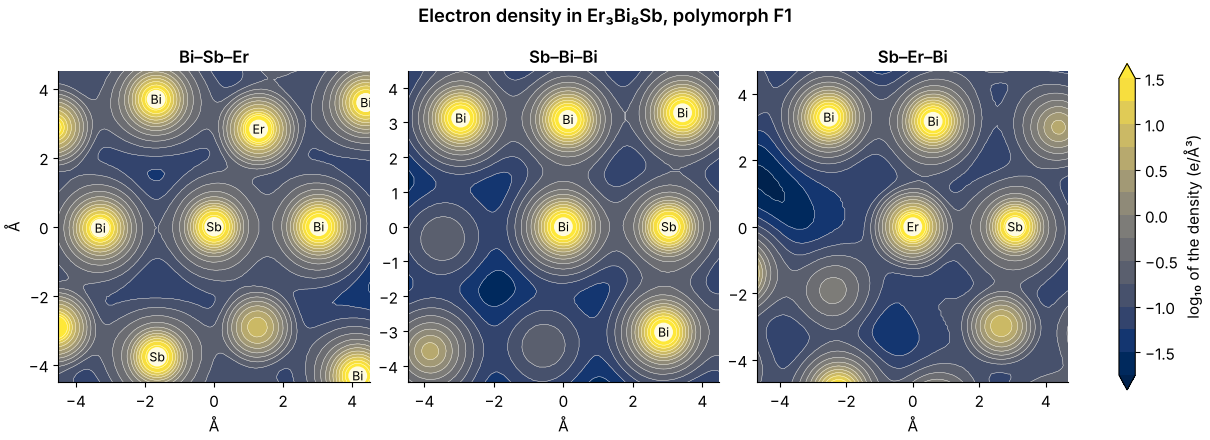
Ordering F1-9 (P1). The density of all electrons in planes through Bi–Sb–Er, Sb–Bi–Bi and Sb–Er–Bi, with contours a quarter of a decade apart. Atoms within 0.35 Å of a plane are labelled.

The electron localisation function, ELF, is near 1 where electrons pair, 0.5 in a uniform gas, and near 0 between closed shells. It was found from the smooth valence orbitals on a grid of 54×70×108 points, so it is only qualitative near a nucleus, and means nothing inside the cores. These are its values along the same lines.

| Share | Bi–Sb | Er–Sb | Bi–Bi | Er–Bi | Er–Er |
| --- | --- | --- | --- | --- | --- |
| 0.25 | 0.31 | 0.36 | 0.33 | 0.37 | 0.23 |
| 0.30 | 0.41 | 0.35 | 0.42 | 0.35 | 0.10 |
| 0.35 | 0.38 | 0.27 | 0.38 | 0.27 | 0.06 |
| 0.40 | 0.35 | 0.23 | 0.36 | 0.22 | 0.10 |
| 0.45 | 0.41 | 0.32 | 0.40 | 0.30 | 0.17 |
| 0.50 | 0.48 | 0.55 | 0.43 | 0.51 | 0.20 |
| 0.55 | 0.52 | 0.69 | 0.42 | 0.61 | 0.17 |
| 0.60 | 0.48 | 0.65 | 0.38 | 0.55 | 0.11 |
| 0.65 | 0.43 | 0.56 | 0.40 | 0.51 | 0.07 |
| 0.70 | 0.42 | 0.52 | 0.43 | 0.50 | 0.11 |
| 0.75 | 0.34 | 0.41 | 0.34 | 0.37 | 0.25 |

| Pair | Mean ELF where the density is least |
| --- | --- |
| Bi–Sb | 0.48 |
| Er–Sb | 0.32 |
| Bi–Bi | 0.37 |
| Er–Bi | 0.22 |
| Er–Er | 0.19 |

Its maxima above 0.6 that lie over 0.45 Å from every nucleus mark bonding pairs, lone pairs, or the closed outer shell of an anion or a cation. One this close to a heavy atom can lie inside its core. In a void with almost no density the function is unreliable. This is the highest beside each site.

| Nearest site | ELF | Fractional position | Distance (Å) | Next nearest | Its distance (Å) |
| --- | --- | --- | --- | --- | --- |
| Sb1 | 0.74 | 0.370 0.586 0.296 | 1.38 | Er4 | 2.09 |
| Sb3 | 0.71 | 0.778 0.171 0.231 | 1.38 | Er8 | 1.80 |
| Sb4 | 0.70 | 0.130 0.714 0.389 | 1.37 | Er10 | 1.80 |
| Sb2 | 0.70 | 0.204 0.200 0.204 | 1.40 | Er2 | 1.89 |
| Bi12 | 0.66 | 0.778 0.814 0.620 | 1.47 | Er6 | 2.05 |
| Bi22 | 0.66 | 0.519 0.086 0.972 | 1.48 | Er1 | 2.16 |
| Bi5 | 0.66 | 0.000 0.086 0.972 | 1.49 | Er7 | 2.03 |
| Bi28 | 0.66 | 0.352 0.814 0.620 | 1.47 | Er6 | 2.01 |
| Bi16 | 0.64 | 0.481 0.300 0.296 | 1.49 | Er2 | 2.08 |
| Bi32 | 0.64 | 0.981 0.300 0.296 | 1.48 | Er8 | 2.08 |
| Bi14 | 0.64 | 0.963 0.914 0.722 | 1.41 | Er12 | 1.86 |
| Bi30 | 0.64 | 0.463 0.914 0.722 | 1.41 | Er6 | 1.86 |
| Bi18 | 0.64 | 0.222 0.857 0.176 | 1.49 | Er9 | 2.28 |
| Bi17 | 0.63 | 0.870 0.600 0.296 | 1.46 | Er10 | 2.12 |
| Bi15 | 0.63 | 0.611 0.043 0.417 | 1.45 | Er5 | 2.23 |
| Bi31 | 0.63 | 0.130 0.043 0.417 | 1.44 | Er5 | 2.31 |
| Bi1 | 0.63 | 0.722 0.857 0.176 | 1.46 | Er9 | 2.35 |
| Bi10 | 0.61 | 0.778 0.700 0.380 | 1.42 | Er10 | 1.78 |

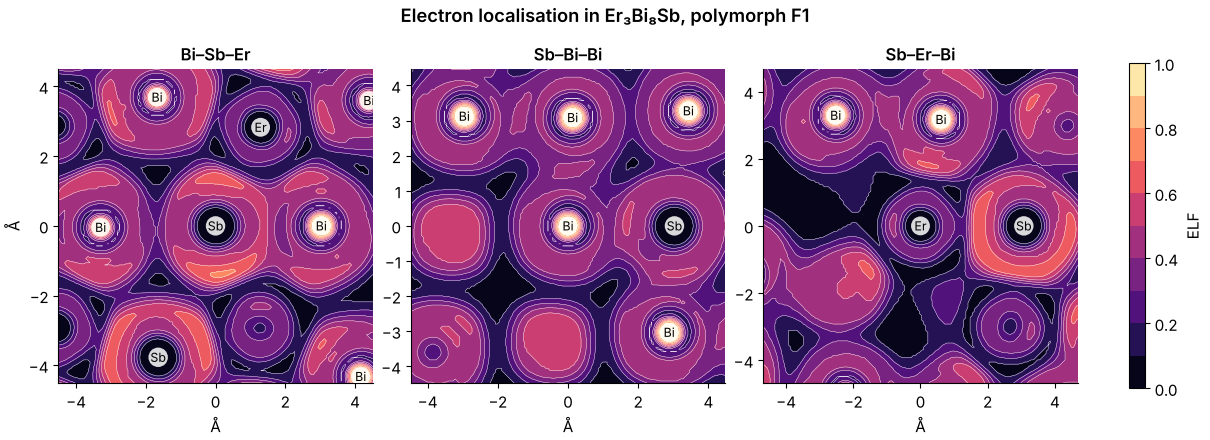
Ordering F1-9 (P1). The electron localisation function of the valence electrons in planes through Bi–Sb–Er, Sb–Bi–Bi and Sb–Er–Bi. Atoms within 0.35 Å of a plane are labelled, and values inside their cores mean nothing. Any specks or ragged edges where the density is low are numerical noise.

VASP averages an electron's electrostatic energy in the smooth density over a small sphere round each nucleus. Between atoms of one element, a lower energy tends to bind the core electrons more tightly. It isn't a core level, which also feels exchange and correlation, and the true shape of the atom's own shells inside its sphere. So calculated core levels can split by more or less. These are VASP's values in eV, with the atoms in order of atomic number.

```
 average (electrostatic) potential at core
       1 -88.4380       2 -87.7144       3 -87.7168       4 -87.7214       5 -39.6231
       6 -39.3528       7 -39.1494       8 -39.3486       9 -39.1501      10 -39.6214
      11 -39.6236      12 -39.3480      13 -39.1635      14 -39.3549      15 -39.1483
      16 -39.6227      17 -62.8292      18 -63.3401      19 -62.9833      20 -62.6089
      21 -62.5864      22 -62.8800      23 -62.9708      24 -62.9362      25 -63.3556
      26 -62.1545      27 -62.8542      28 -62.5867      29 -62.6300      30 -62.7354
      31 -62.8294      32 -62.7403      33 -62.7551      34 -62.8368      35 -63.3416
      36 -62.9911      37 -62.6341      38 -62.5831      39 -62.8721      40 -62.9747
      41 -62.9395      42 -63.3501      43 -62.8332      44 -62.5921      45 -62.6282
      46 -62.7376      47 -62.8351      48 -62.7435
```

| Site | Energy at the core (eV) | Below the element's mean (eV) | Madelung potential of the Bader charges (V) |
| --- | --- | --- | --- |
| Er1 | -39.623 | +0.25 | -9.25 |
| Er2 | -39.353 | -0.02 | -10.59 |
| Er3 | -39.149 | -0.23 | -10.35 |
| Er4 | -39.349 | -0.03 | -10.38 |
| Er5 | -39.150 | -0.23 | -10.37 |
| Er6 | -39.621 | +0.25 | -9.23 |
| Er7 | -39.624 | +0.25 | -9.24 |
| Er8 | -39.348 | -0.03 | -10.60 |
| Er9 | -39.163 | -0.21 | -10.23 |
| Er10 | -39.355 | -0.02 | -10.24 |
| Er11 | -39.148 | -0.23 | -10.21 |
| Er12 | -39.623 | +0.25 | -9.20 |
| Bi1 | -62.829 | 0.00 | +3.90 |
| Bi2 | -63.340 | +0.51 | -2.39 |
| Bi3 | -62.983 | +0.15 | +0.40 |
| Bi4 | -62.609 | -0.22 | +2.77 |
| Bi5 | -62.586 | -0.25 | +7.53 |
| Bi6 | -62.880 | +0.05 | +1.57 |
| Bi7 | -62.971 | +0.14 | +0.48 |
| Bi8 | -62.936 | +0.10 | -1.41 |
| Bi9 | -63.356 | +0.52 | -2.46 |
| Bi10 | -62.154 | -0.68 | +9.77 |
| Bi11 | -62.854 | +0.02 | +1.78 |
| Bi12 | -62.587 | -0.25 | +7.62 |
| Bi13 | -62.630 | -0.20 | +2.64 |
| Bi14 | -62.735 | -0.10 | +7.36 |
| Bi15 | -62.829 | 0.00 | +4.14 |
| Bi16 | -62.740 | -0.09 | +4.89 |
| Bi17 | -62.755 | -0.08 | +4.91 |
| Bi18 | -62.837 | 0.00 | +4.05 |
| Bi19 | -63.342 | +0.51 | -2.40 |
| Bi20 | -62.991 | +0.16 | +0.38 |
| Bi21 | -62.634 | -0.20 | +2.66 |
| Bi22 | -62.583 | -0.25 | +7.43 |
| Bi23 | -62.872 | +0.04 | +1.67 |
| Bi24 | -62.975 | +0.14 | +0.46 |
| Bi25 | -62.940 | +0.11 | -1.44 |
| Bi26 | -63.350 | +0.52 | -2.38 |
| Bi27 | -62.833 | 0.00 | +1.94 |
| Bi28 | -62.592 | -0.24 | +7.70 |
| Bi29 | -62.628 | -0.21 | +2.72 |
| Bi30 | -62.738 | -0.10 | +7.36 |
| Bi31 | -62.835 | 0.00 | +4.10 |
| Bi32 | -62.743 | -0.09 | +5.04 |
| Sb1 | -88.438 | +0.54 | +5.73 |
| Sb2 | -87.714 | -0.18 | +10.74 |
| Sb3 | -87.717 | -0.18 | +10.63 |
| Sb4 | -87.721 | -0.18 | +10.74 |

The Madelung potentials are Ewald sums over point charges at the other nuclei. A higher one binds electrons more tightly, but it leaves out the atom's own charge and the shapes of its neighbours, so it need not follow small shifts. Their energy, E = ½ Σ qV, is -3.08 eV per atom with the Bader charges.

### Means over the orderings

The weights are scaled to add to one: 0.809 and 0.191. The spread is the weighted standard deviation.

| Element | Bader charge (e) | Spread between orderings (e) | Volume (Å³) |
| --- | --- | --- | --- |
| Er | +1.486 | 0.001 | 17.95 |
| Bi | -0.403 | 0.006 | 34.97 |
| Sb | -1.234 | 0.052 | 35.19 |

| Pair | Distance (Å) | Least density (e/Å³) | Orderings that have it |
| --- | --- | --- | --- |
| Er–Sb | 3.103 | 0.220 | F1-1 (Cm) and F1-9 (P1) |
| Bi–Bi | 3.273 | 0.208 | F1-1 (Cm) and F1-9 (P1) |
| Er–Bi | 3.359 | 0.151 | F1-1 (Cm) and F1-9 (P1) |
| Er–Er | 4.168 | 0.078 | F1-1 (Cm) and F1-9 (P1) |
| Bi–Sb | 3.034 | 0.283 | F1-9 (P1) |

## Elastic constants of Er3Bi8Sb, polymorph F1

The elastic tensor says how hard the crystal is to deform in each way, and so whether it is mechanically stable, how stiff a polycrystal or a film of it would be, and how fast sound travels in it. It is found here by straining the cell a little, relaxing the atoms and reading the stress.

This polymorph has several orderings, and the values are for one of them: F1-1, 24 atoms in Cm, standing for 81% of the weight at 300 K.

### The set-up

The calculations are in VASP, with the projector augmented-wave method, plane waves up to 600 eV and r²SCAN+rVV10. The cell has 24 atoms, and its k-mesh is 10×4×3, centred on Γ. Since it is treated as a metal, as this cell has no gap at rest in this functional without spin polarisation, the levels are filled by linear tetrahedra, without Blöchl's correction and ignoring SIGMA, and the strains are twice the usual ones. Both lessen the swing of the shear constants with the mesh. There is no spin polarisation or spin–orbit coupling. The 4f electrons of Er are frozen in the core, as in the trivalent ion, so any moment of theirs, its coupling to strain and any change of valence are left out. Every distorted cell keeps that mesh and the same Fourier grids, of which the finer is 64×150×250, so that the errors of the grids cancel between cells. VASP calculates one fixed geometry at a time, which is called a point, and a quasi-Newton optimiser outside it moves the atoms between points, with a first guess at the curvatures that it corrects as it goes. The first point of a run starts from rough orbitals in PBE.

These settings move the minimum a little, so the cell was relaxed again, from where an earlier relaxation had ended, and then the atoms alone. The points' volumes were 738.21, 753.07, 738.48, 738.48, 738.48, 738.48, 738.48, 738.48, 738.48, 738.48, 738.48, 738.48, 738.48, 738.48 and 738.48 Å³. The second is a deliberate change, which tests the stress against the energy. A soft crystal's stress depends strongly on where its atoms sit, so the limit on forces is 3 meV/Å, or 6 after eight points. VASP's input for the last of these points was:

```
ENCUT = 600
PREC = Normal
LASPH = True
GGA_COMPAT = False
LMAXMIX = 6
LREAL = False
ISIF = 2
ALGO = Normal
EDIFF = 1.2e-06
NELM = 100
NELMIN = 14
NBANDS = 200
ISMEAR = -4
SIGMA = 0.03
NGXF = 64
NGYF = 150
NGZF = 250
NGX = 30
NGY = 72
NGZ = 108
AMIX = 0.4
AMIX_MAG = 0.6
BMIX_MAG = 0.3
AMIN = 0.1
METAGGA = R2SCAN
LUSE_VDW = True
IVDW_NL = 2
BPARAM = 11.95
CPARAM = 0.0093
```

The run was last resumed at point 14, which starts the electrons afresh. There they settled in these cycles, whose columns are the step, the energy in eV, its change, the change of the band energy, the number of evaluations, and the residuals of the orbitals and of the density:

```
DAV:   1    -0.119010037913E+04   -0.11901E+04   -0.62164E+00 38568   0.188E+01    0.226E+00
DAV:   2    -0.119013922007E+04   -0.38841E-01   -0.11254E+00 41364   0.122E+01    0.166E+00
DAV:   3    -0.119015570560E+04   -0.16486E-01   -0.44200E-01 48828   0.587E+00    0.139E+00
DAV:   4    -0.119017232219E+04   -0.16617E-01   -0.11975E-01 43140   0.244E+00    0.860E-01
DAV:   5    -0.119017783894E+04   -0.55168E-02   -0.30508E-02 46128   0.162E+00    0.174E-01
DAV:   6    -0.119017854450E+04   -0.70555E-03   -0.66312E-03 44160   0.763E-01    0.587E-02
DAV:   7    -0.119017876077E+04   -0.21627E-03   -0.21398E-03 47952   0.349E-01    0.331E-02
DAV:   8    -0.119017880623E+04   -0.45458E-04   -0.45361E-04 47172   0.182E-01    0.174E-02
DAV:   9    -0.119017882048E+04   -0.14259E-04   -0.15938E-04 44004   0.101E-01    0.782E-03
DAV:  10    -0.119017882276E+04   -0.22755E-05   -0.56287E-05 40536   0.543E-02    0.404E-03
DAV:  11    -0.119017882182E+04    0.94080E-06   -0.15492E-05 24600   0.312E-02    0.208E-03
DAV:  12    -0.119017882059E+04    0.12279E-05   -0.72767E-06 22836   0.215E-02    0.861E-04
DAV:  13    -0.119017882034E+04    0.25167E-06   -0.20695E-06 20832   0.151E-02    0.514E-04
DAV:  14    -0.119017881993E+04    0.40954E-06   -0.73714E-07 19512   0.114E-02
```

For each point the next listing has VASP's last cycle, its energy in eV and its stress, and then the largest force. The stress is in kbar, in the order xx, yy, zz, xy, yz, zx, and is positive in compression. Below, stresses are multiplied by −0.1, to be in GPa and positive in tension, and are put in the order xx, yy, zz, yz, xz, xy.

```
point 1
DAV:  14    -0.119017775110E+04   -0.97854E-07   -0.54568E-06 18632   0.187E-02
   1 F= -.11901778E+04 E0= -.11901778E+04  d E =0.000000E+00
  in kB      -0.91118    -0.57703    -1.13870    -0.00000     0.00000     0.12218
  largest force 22.5 meV/Å
point 2
DAV:  14    -0.119013987375E+04   -0.52610E-06   -0.13165E-06 17744   0.164E-02
   1 F= -.11901399E+04 E0= -.11901399E+04  d E =0.000000E+00
  in kB      -8.85481    -9.69893    -9.32942     0.00000     0.00000    -0.26195
  largest force 57.8 meV/Å
point 3
DAV:  14    -0.119017871585E+04   -0.52132E-06   -0.43419E-06 19048   0.245E-02
   1 F= -.11901787E+04 E0= -.11901787E+04  d E =0.000000E+00
  in kB      -0.93149    -1.12783    -0.92449     0.00000     0.00000    -0.10852
  largest force 14.6 meV/Å
point 4
DAV:  12    -0.119017872016E+04    0.28520E-06   -0.83862E-06 23940   0.272E-02
   1 F= -.11901787E+04 E0= -.11901787E+04  d E =0.000000E+00
  in kB      -0.80472    -1.00179    -0.80276     0.00000     0.00000    -0.10838
  largest force 16.0 meV/Å
point 5
DAV:   8    -0.119017881538E+04   -0.49993E-06   -0.76197E-06 29784   0.250E-02
   1 F= -.11901788E+04 E0= -.11901788E+04  d E =0.000000E+00
  in kB      -0.90590    -1.02851    -0.88654     0.00000     0.00000    -0.05906
  largest force 3.2 meV/Å
point 6
DAV:  10    -0.119017860943E+04    0.47974E-06   -0.35317E-06 21984   0.179E-02
   1 F= -.11901786E+04 E0= -.11901786E+04  d E =0.000000E+00
  in kB      -0.93498    -1.04108    -0.85224     0.00000     0.00000    -0.02202
  largest force 17.1 meV/Å
point 7
DAV:   9    -0.119017881589E+04    0.40825E-06   -0.20636E-06 19956   0.198E-02
   1 F= -.11901788E+04 E0= -.11901788E+04  d E =0.000000E+00
  in kB      -0.91223    -1.03984    -0.84677     0.00000     0.00000    -0.05898
  largest force 8.3 meV/Å
point 8
DAV:  14    -0.119017882046E+04   -0.12915E-07   -0.15718E-07 14904   0.740E-03
   1 F= -.11901788E+04 E0= -.11901788E+04  d E =0.000000E+00
  in kB      -0.90237    -1.03060    -0.80925     0.00000     0.00000    -0.06178
  largest force 5.0 meV/Å
point 9
DAV:  14    -0.119017882387E+04   -0.80181E-08   -0.92283E-08 14880   0.578E-03
   1 F= -.11901788E+04 E0= -.11901788E+04  d E =0.000000E+00
  in kB      -0.84161    -0.97712    -0.78157     0.00000     0.00000    -0.08635
  largest force 4.0 meV/Å
point 10
DAV:  14    -0.119017883137E+04   -0.59008E-08   -0.15371E-07 14880   0.627E-03
   1 F= -.11901788E+04 E0= -.11901788E+04  d E =0.000000E+00
  in kB      -0.85340    -0.98469    -0.82165     0.00000     0.00000    -0.07795
  largest force 4.2 meV/Å
point 11
DAV:  14    -0.119017881978E+04   -0.18088E-07   -0.18822E-07 14880   0.763E-03
   1 F= -.11901788E+04 E0= -.11901788E+04  d E =0.000000E+00
  in kB      -0.91859    -1.03860    -0.86220     0.00000     0.00000    -0.05574
  largest force 3.1 meV/Å
point 12
DAV:  14    -0.119017780290E+04   -0.71537E-07   -0.36607E-07 17112   0.829E-03
   1 F= -.11901778E+04 E0= -.11901778E+04  d E =0.000000E+00
  in kB      -1.35609    -1.40430    -1.08657     0.00000     0.00000     0.12265
  largest force 23.7 meV/Å
point 13
DAV:  14    -0.119017880664E+04   -0.71217E-07   -0.43267E-07 17112   0.969E-03
   1 F= -.11901788E+04 E0= -.11901788E+04  d E =0.000000E+00
  in kB      -0.96490    -1.08137    -0.87867     0.00000     0.00000    -0.03598
  largest force 3.7 meV/Å
point 14
DAV:  14    -0.119017881993E+04    0.40954E-06   -0.73714E-07 19512   0.114E-02
   1 F= -.11901788E+04 E0= -.11901788E+04  d E =0.000000E+00
  in kB      -0.91459    -1.03526    -0.86089     0.00000     0.00000    -0.05559
  largest force 2.5 meV/Å
point 15
DAV:  14    -0.119017882021E+04   -0.63083E-08   -0.77307E-08 17112   0.510E-03
   1 F= -.11901788E+04 E0= -.11901788E+04  d E =0.000000E+00
  in kB      -0.91322    -1.03370    -0.85780     0.00000     0.00000    -0.05562
  largest force 3.5 meV/Å
```

The last point's cell, and its atoms' positions in Å and forces in eV/Å, follow. The atoms are in the order 2 Sb, 6 Er and 16 Bi.

```
  volume of cell :      738.48
      direct lattice vectors                 reciprocal lattice vectors
     0.000000000  4.254930400 -0.000000000     0.029680206  0.235021471  0.003689281
    -1.280610800 -0.000000000 10.302492000    -0.000061925  0.000000000  0.097056197
    16.844908100 -2.127465200  0.010747600     0.059360413  0.000000000  0.007378563

 POSITION                                       TOTAL-FORCE (eV/Angst)
 -----------------------------------------------------------------------------------
     11.52453      2.12747      9.21057         0.001759     -0.000000      0.001425
     10.77720     -0.00000      2.05664        -0.000153      0.000000     -0.001791
     -0.21905      2.12747     10.15463         0.000680      0.000000     -0.000153
     13.02460      0.00000      7.53774        -0.000475      0.000000     -0.000517
     12.97596      2.12747      2.08961        -0.000114      0.000000     -0.000069
      9.28552      2.12747      3.73102         0.000033     -0.000000      0.000034
      9.31855     -0.00000      9.17996         0.000020     -0.000000      0.000222
      5.68276      2.12747      1.12473        -0.000373      0.000000     -0.000116
     12.35530      2.12747      5.18194        -0.000926     -0.000000      0.000548
     14.80609     -0.00000      0.49833        -0.001494      0.000000     -0.000258
      0.16882      2.12747      6.52801         0.000793     -0.000000      0.001335
      2.83860      2.12747      8.27367         0.001253     -0.000000      0.000865
     16.45714      2.12747      2.10980         0.001834      0.000000     -0.000844
     15.38631      2.12747      8.16068        -0.001550     -0.000000      0.001558
     14.41492      0.00000      4.30533         0.000012     -0.000000      0.000784
      2.62418      2.12747      2.98077         0.000282     -0.000000      0.000756
      2.86580     -0.00000      5.93309        -0.000441      0.000000      0.000032
      5.28056      2.12747      4.73448         0.000496      0.000000     -0.000225
      7.89282      2.12747      6.95861        -0.001887     -0.000000      0.000740
      6.92987     -0.00000      3.10223         0.001365      0.000000     -0.003209
      5.81688     -0.00000      9.15765         0.000837      0.000000     -0.001006
      3.34222     -0.00000      0.65536        -0.000032      0.000000     -0.000381
      8.76558      2.12747      0.45991         0.000167     -0.000000      0.000442
      9.95342     -0.00000      6.09066        -0.002086      0.000000     -0.000173
 -----------------------------------------------------------------------------------
    total drift:                                0.007956      0.000134      0.006811
```

This is the unstrained structure of polymorph F1. Reduced by its symmetry, with the conventional cell in Å and degrees and one atom of each site, it is:

```
Cm; a 33.690, b 4.255, c 10.382, α 90.0, β 97.0, γ 90.0
Er 2a 0.031 0.500 0.986
Er 2a 0.414 0.000 0.731
Er 2a 0.393 0.500 0.202
Er 2a 0.289 0.500 0.362
Er 2a 0.310 0.000 0.890
Er 2a 0.173 0.500 0.109
Bi 2a 0.386 0.500 0.502
Bi 2a 0.441 0.000 0.047
Bi 2a 0.029 0.500 0.634
Bi 2a 0.115 0.500 0.803
Bi 2a 0.496 0.500 0.204
Bi 2a 0.487 0.500 0.791
Bi 2a 0.444 0.000 0.417
Bi 2a 0.089 0.500 0.289
Bi 2a 0.107 0.000 0.576
Bi 2a 0.174 0.500 0.459
Bi 2a 0.260 0.500 0.675
Bi 2a 0.217 0.000 0.301
Bi 2a 0.206 0.000 0.888
Bi 2a 0.102 0.000 0.063
Bi 2a 0.262 0.500 0.044
Bi 2a 0.318 0.000 0.591
Sb 2a 0.376 0.500 0.893
Sb 2a 0.327 0.000 0.199
Er has 10 or 12 neighbours at 3.06–4.25 Å; Bi has 5 to 8 neighbours at 3.09–4.13 Å; Sb has 5 neighbours at 3.06–3.19 Å.
```

Tensors and directions refer to the frame that has x along a and y along b. In it the conventional cell's vectors, in Å, are:

```
a = 33.6898 0.0000 0.0215
b = 0.0000 4.2549 0.0000
c = -1.2806 0.0000 10.3025
```

### The strained cells

Hooke's law in Voigt's notation is σ = C ε, where the indices 1 to 6 stand for xx, yy, zz, yz, xz and xy, and a shear is the engineering strain, twice the tensor's entry. The symmetry of this cell leaves 13 independent constants. Each strain gives six stresses, and 4 strains fix them all. Each is taken with both signs, and half the difference of the two stresses is used, which cancels the stress at rest and the term of second order. In each run the first point has the atoms carried along by the strain, and the later ones relax them at a fixed cell. The last geometry is calculated again, from its own orbitals, since the stress settles later than the energy. The forces' change between such repeats is their noise, and can take them a little over the limit.

Strain 1 is ε₃ = 2%, ε₄ = 3%.

```
point 1
DAV:  14    -0.119002737635E+04   -0.21434E-06   -0.59860E-06 19000   0.177E-02
   1 F= -.11900274E+04 E0= -.11900274E+04  d E =0.000000E+00
  in kB      -7.97927    -7.85740   -17.03081     1.41999   -10.53610    -0.04430
  largest force 186.5 meV/Å
point 2
DAV:  14    -0.119006497291E+04   -0.92384E-06   -0.68779E-06 21210   0.241E-02
   1 F= -.11900650E+04 E0= -.11900650E+04  d E =0.000000E+00
  in kB      -5.52820    -6.04406   -12.12748     1.59997    -7.77400     0.43182
  largest force 62.3 meV/Å
point 3
DAV:  13    -0.119006731344E+04   -0.81088E-06   -0.35035E-06 23430   0.199E-02
   1 F= -.11900673E+04 E0= -.11900673E+04  d E =0.000000E+00
  in kB      -5.48017    -6.20268   -12.68833     1.31966    -7.49531     0.27354
  largest force 44.2 meV/Å
point 4
DAV:  12    -0.119006845009E+04   -0.76438E-06   -0.27081E-06 20560   0.189E-02
   1 F= -.11900685E+04 E0= -.11900685E+04  d E =0.000000E+00
  in kB      -5.54799    -6.19866   -12.72042     1.27497    -7.64920     0.22131
  largest force 17.5 meV/Å
point 5
DAV:  14    -0.119006852931E+04   -0.64159E-07   -0.68087E-07 16150   0.133E-02
   1 F= -.11900685E+04 E0= -.11900685E+04  d E =0.000000E+00
  in kB      -5.47257    -6.13437   -12.58138     1.31228    -7.58867     0.11703
  largest force 13.0 meV/Å
point 6
DAV:  14    -0.119006859468E+04   -0.10749E-06   -0.70588E-07 16120   0.166E-02
   1 F= -.11900686E+04 E0= -.11900686E+04  d E =0.000000E+00
  in kB      -5.53358    -6.19449   -12.65692     1.28830    -7.57488     0.22970
  largest force 10.9 meV/Å
point 7
DAV:  14    -0.119006857457E+04   -0.32916E-07   -0.43575E-07 16080   0.128E-02
   1 F= -.11900686E+04 E0= -.11900686E+04  d E =0.000000E+00
  in kB      -5.49385    -6.16175   -12.65932     1.28141    -7.59559     0.19751
  largest force 10.2 meV/Å
point 8
DAV:  14    -0.119006861433E+04   -0.18917E-07   -0.39857E-07 15940   0.121E-02
   1 F= -.11900686E+04 E0= -.11900686E+04  d E =0.000000E+00
  in kB      -5.46441    -6.14592   -12.63131     1.29363    -7.58130     0.15454
  largest force 12.3 meV/Å
point 9
DAV:  14    -0.119006860283E+04    0.15709E-07   -0.29098E-07 15600   0.105E-02
   1 F= -.11900686E+04 E0= -.11900686E+04  d E =0.000000E+00
  in kB      -5.51997    -6.16861   -12.63113     1.29379    -7.58385     0.20638
  largest force 6.4 meV/Å
point 10
DAV:  14    -0.119006861767E+04   -0.96043E-08   -0.27465E-07 15260   0.865E-03
   1 F= -.11900686E+04 E0= -.11900686E+04  d E =0.000000E+00
  in kB      -5.46527    -6.14066   -12.65554     1.27948    -7.57575     0.16530
  largest force 8.1 meV/Å
point 11
DAV:  14    -0.119006862008E+04   -0.17353E-07   -0.13598E-07 14850   0.682E-03
   1 F= -.11900686E+04 E0= -.11900686E+04  d E =0.000000E+00
  in kB      -5.49819    -6.15718   -12.63246     1.29612    -7.58383     0.17576
  largest force 5.2 meV/Å
point 12
DAV:  14    -0.119006862023E+04    0.17681E-08   -0.75561E-08 14260   0.471E-03
   1 F= -.11900686E+04 E0= -.11900686E+04  d E =0.000000E+00
  in kB      -5.49599    -6.15388   -12.62853     1.29607    -7.58386     0.17534
  largest force 2.3 meV/Å
```

The last point's cell, positions and forces are:

```
  volume of cell :      753.08
      direct lattice vectors                 reciprocal lattice vectors
    -0.000000000  4.254930400  0.063824000     0.029680207  0.235019059  0.000160780
    -1.280610800  0.154537400 10.508541800    -0.000061925 -0.001427613  0.095174129
    16.844908100 -2.127304000 -0.020949400     0.059360413 -0.000108532  0.007235481

 POSITION                                       TOTAL-FORCE (eV/Angst)
 -----------------------------------------------------------------------------------
     11.51230      2.26142      9.43921         0.000546      0.000183      0.000633
     10.78167      0.04266      2.09048         0.000032      0.000433     -0.001725
     -0.23232      2.27853     10.38439         0.000048      0.000077     -0.000093
     12.99865      0.13205      7.69971         0.000278      0.000140     -0.000098
     12.98731      2.16202      2.17526        -0.000227      0.000130     -0.000412
      9.30364      2.17399      3.83231        -0.000063     -0.000054     -0.000359
      9.30473      0.14097      9.35498         0.000715     -0.000092      0.000358
      5.69635      2.14499      1.17971         0.000033      0.000109      0.000292
     12.35819      2.21947      5.31092         0.001308     -0.000253     -0.000324
     14.79005      0.03254      0.49948        -0.000793      0.000538      0.001476
      0.17317      2.31049      6.74436        -0.001487     -0.000219     -0.000581
      2.85668      2.23034      8.45162        -0.001774     -0.000030     -0.000295
     16.44485      2.12134      2.12973         0.001506      0.000302      0.001670
     15.37410      2.28200      8.37035         0.001948      0.000394     -0.000107
     14.41211      0.09844      4.40728        -0.000474      0.000256     -0.001087
      2.65072      2.09745      3.01268         0.000003     -0.000085      0.000688
      2.87118      0.12381      6.10133        -0.000377      0.000511      0.000073
      5.27908      2.12498      4.81116         0.000321     -0.001020     -0.001477
      7.87527      2.20531      7.12310         0.000301     -0.000262     -0.000389
      6.93656      0.02676      3.15258         0.001007     -0.000805     -0.000146
      5.83159      0.17757      9.39256        -0.000450      0.000640     -0.000970
      3.34838      0.00303      0.66392         0.000616     -0.000546      0.001405
      8.78374      2.11319      0.51648        -0.001876     -0.000115      0.000772
      9.93064      0.08434      6.22290        -0.001140     -0.000231      0.000695
 -----------------------------------------------------------------------------------
    total drift:                                0.008927     -0.000523      0.004080
```

Strain 1 reversed is ε₃ = −2%, ε₄ = −3%.

```
point 1
DAV:  12    -0.119000282368E+04    0.11218E-06   -0.72129E-06 22356   0.243E-02
   1 F= -.11900028E+04 E0= -.11900028E+04  d E =0.000000E+00
  in kB       7.42935     8.49992    19.79553    -1.59059    12.55908    -0.43658
  largest force 226.3 meV/Å
point 2
DAV:  14    -0.119004494245E+04   -0.10665E-05   -0.25481E-06 21696   0.183E-02
   1 F= -.11900449E+04 E0= -.11900449E+04  d E =0.000000E+00
  in kB       5.90367     6.94551    14.59148    -1.67913     9.60654    -1.30311
  largest force 54.7 meV/Å
point 3
DAV:  11    -0.119004717174E+04   -0.91406E-06   -0.74152E-06 30648   0.228E-02
   1 F= -.11900472E+04 E0= -.11900472E+04  d E =0.000000E+00
  in kB       5.44704     6.53962    14.60399    -1.45102     8.99506    -1.15674
  largest force 24.1 meV/Å
point 4
DAV:  12    -0.119004758545E+04   -0.27728E-06   -0.74105E-07 17508   0.110E-02
   1 F= -.11900476E+04 E0= -.11900476E+04  d E =0.000000E+00
  in kB       5.41993     6.54002    14.66848    -1.45690     9.08275    -1.15946
  largest force 13.5 meV/Å
point 5
DAV:  14    -0.119004773217E+04   -0.38104E-07   -0.55756E-07 17040   0.155E-02
   1 F= -.11900477E+04 E0= -.11900477E+04  d E =0.000000E+00
  in kB       5.40681     6.54504    14.64300    -1.48710     9.16097    -1.13264
  largest force 11.3 meV/Å
point 6
DAV:  14    -0.119004774241E+04   -0.79774E-07   -0.40712E-07 16920   0.110E-02
   1 F= -.11900477E+04 E0= -.11900477E+04  d E =0.000000E+00
  in kB       5.39118     6.51470    14.62890    -1.47549     9.13762    -1.13172
  largest force 9.7 meV/Å
point 7
DAV:  14    -0.119004773996E+04   -0.17964E-07   -0.42195E-07 16704   0.107E-02
   1 F= -.11900477E+04 E0= -.11900477E+04  d E =0.000000E+00
  in kB       5.37497     6.49221    14.64299    -1.47623     9.12937    -1.10077
  largest force 10.3 meV/Å
point 8
DAV:  14    -0.119004776643E+04   -0.58077E-07   -0.23614E-07 16392   0.857E-03
   1 F= -.11900478E+04 E0= -.11900478E+04  d E =0.000000E+00
  in kB       5.38081     6.51779    14.61732    -1.49992     9.16129    -1.14085
  largest force 7.4 meV/Å
point 9
DAV:  14    -0.119004777657E+04   -0.20860E-07   -0.18505E-07 15096   0.712E-03
   1 F= -.11900478E+04 E0= -.11900478E+04  d E =0.000000E+00
  in kB       5.37108     6.49068    14.61081    -1.49283     9.15905    -1.11335
  largest force 6.1 meV/Å
point 10
DAV:  14    -0.119004778070E+04   -0.31941E-08   -0.12945E-07 14880   0.610E-03
   1 F= -.11900478E+04 E0= -.11900478E+04  d E =0.000000E+00
  in kB       5.38070     6.50220    14.62211    -1.49477     9.15479    -1.12320
  largest force 1.9 meV/Å
point 11
DAV:  14    -0.119004778073E+04   -0.43394E-07   -0.47011E-07 15792   0.527E-03
   1 F= -.11900478E+04 E0= -.11900478E+04  d E =0.000000E+00
  in kB       5.38134     6.50259    14.62171    -1.49474     9.15470    -1.12326
  largest force 5.6 meV/Å
```

The last point's cell, positions and forces are:

```
  volume of cell :      723.54
      direct lattice vectors                 reciprocal lattice vectors
     0.000000000  4.254930400 -0.063824000     0.029680206  0.235131924  0.007363531
    -1.280610800 -0.154537400 10.096442200    -0.000061925  0.001485896  0.099059679
    16.844908100 -2.127626400  0.042444600     0.059360413  0.000112963  0.007530875

 POSITION                                       TOTAL-FORCE (eV/Angst)
 -----------------------------------------------------------------------------------
     11.52889      2.00390      8.98440        -0.004736     -0.000059      0.001407
     10.78015     -0.04818      2.02621         0.004753     -0.000772     -0.002812
     -0.20017      1.97894      9.92773        -0.000133     -0.000045     -0.000056
     13.04507     -0.12086      7.39093        -0.000231      0.000008      0.000770
     12.96946      2.08499      2.00798         0.000114     -0.000078      0.000439
      9.27040      2.07427      3.61997        -0.000093     -0.000042      0.000457
      9.32955     -0.12881      9.00617        -0.000100     -0.000096      0.000280
      5.66374      2.10132      1.06977        -0.000351     -0.000085      0.000518
     12.34512      2.03454      5.05695        -0.001483      0.000339     -0.000521
     14.83163     -0.04138      0.51248         0.000733     -0.000075     -0.000210
      0.16130      1.94163      6.33113        -0.000008      0.001081     -0.000587
      2.83458      2.03532      8.08631        -0.000405      0.000183      0.000531
     16.48643     -2.12968      2.15689         0.000653     -0.000924     -0.001194
     15.39159      1.97850      7.96584         0.002629      0.000665     -0.000485
     14.41397     -0.09308      4.22496        -0.001010      0.000009      0.000848
      2.60242      2.11915      2.93578        -0.000755      0.000322      0.001206
      2.84215     -0.09077      5.75030         0.000014      0.000061     -0.000755
      5.28993      2.10684      4.64662         0.000569     -0.000437     -0.000172
      7.90349      2.04820      6.78296        -0.000752      0.000132     -0.000071
      6.92791     -0.03149      3.04583         0.002098      0.000192      0.000474
      5.79444     -0.16585      8.92056        -0.000702     -0.000210     -0.000447
      3.34301     -0.00514      0.62348         0.000212      0.000478      0.001339
      8.74093      2.15322      0.39549         0.000521     -0.000312     -0.000295
      9.97268     -0.07928      5.95945        -0.001539     -0.000333     -0.000666
 -----------------------------------------------------------------------------------
    total drift:                                0.003006      0.000740     -0.006789
```

Strain 2 is ε₅ = 3%, ε₆ = 3%.

```
point 1
DAV:  13    -0.119000894798E+04    0.61053E-06   -0.24509E-06 20772   0.180E-02
   1 F= -.11900089E+04 E0= -.11900089E+04  d E =0.000000E+00
  in kB       0.44802     2.08223     0.39148   -14.32008     2.10588   -10.31513
  largest force 257.5 meV/Å
point 2
DAV:  14    -0.119006552492E+04   -0.10309E-05   -0.75788E-06 22836   0.260E-02
   1 F= -.11900655E+04 E0= -.11900655E+04  d E =0.000000E+00
  in kB      -0.66371     1.19713     1.67229    -8.84718     2.07310    -6.52092
  largest force 69.1 meV/Å
point 3
DAV:  11    -0.119006807654E+04   -0.10808E-05   -0.20187E-06 21564   0.182E-02
   1 F= -.11900681E+04 E0= -.11900681E+04  d E =0.000000E+00
  in kB      -1.26880     0.75286     0.91863    -8.95825     1.65306    -6.80765
  largest force 13.5 meV/Å
point 4
DAV:   8    -0.119006819970E+04   -0.52691E-06   -0.10685E-05 30876   0.306E-02
   1 F= -.11900682E+04 E0= -.11900682E+04  d E =0.000000E+00
  in kB      -1.19381     0.77703     1.02317    -9.05002     1.68175    -6.75860
  largest force 5.3 meV/Å
point 5
DAV:  14    -0.119006822047E+04   -0.34343E-07   -0.21623E-07 15480   0.802E-03
   1 F= -.11900682E+04 E0= -.11900682E+04  d E =0.000000E+00
  in kB      -1.19423     0.78390     0.99995    -9.09255     1.71831    -6.74699
  largest force 6.5 meV/Å
point 6
DAV:  14    -0.119006824972E+04   -0.86438E-08   -0.15087E-07 14880   0.659E-03
   1 F= -.11900682E+04 E0= -.11900682E+04  d E =0.000000E+00
  in kB      -1.20009     0.78600     0.97541    -9.04553     1.70213    -6.75242
  largest force 3.2 meV/Å
point 7
DAV:  14    -0.119006822495E+04   -0.19158E-07   -0.18518E-07 16128   0.791E-03
   1 F= -.11900682E+04 E0= -.11900682E+04  d E =0.000000E+00
  in kB      -1.19655     0.78530     0.94204    -8.96595     1.66784    -6.79105
  largest force 5.9 meV/Å
point 8
DAV:  14    -0.119006826849E+04   -0.19805E-07   -0.16298E-07 14880   0.722E-03
   1 F= -.11900683E+04 E0= -.11900683E+04  d E =0.000000E+00
  in kB      -1.21673     0.77503     0.96905    -9.01798     1.67709    -6.76910
  largest force 2.2 meV/Å
point 9
DAV:  14    -0.119006826094E+04   -0.20977E-07   -0.20910E-07 14868   0.804E-03
   1 F= -.11900683E+04 E0= -.11900683E+04  d E =0.000000E+00
  in kB      -1.22237     0.76061     0.96333    -9.03182     1.68602    -6.75159
  largest force 3.9 meV/Å
point 10
DAV:  14    -0.119006386351E+04   -0.15649E-06   -0.75554E-07 17676   0.139E-02
   1 F= -.11900639E+04 E0= -.11900639E+04  d E =0.000000E+00
  in kB      -1.31429     0.54010     0.99568    -9.25080     1.82049    -6.41463
  largest force 44.3 meV/Å
point 11
DAV:  14    -0.119006823705E+04   -0.18006E-06   -0.45496E-07 17220   0.110E-02
   1 F= -.11900682E+04 E0= -.11900682E+04  d E =0.000000E+00
  in kB      -1.23203     0.74919     0.96153    -9.05354     1.70074    -6.73176
  largest force 2.8 meV/Å
point 12
DAV:  14    -0.119006823729E+04   -0.10696E-07   -0.71062E-08 14880   0.453E-03
   1 F= -.11900682E+04 E0= -.11900682E+04  d E =0.000000E+00
  in kB      -1.23361     0.74702     0.95846    -9.05344     1.70080    -6.73172
  largest force 5.6 meV/Å
```

The last point's cell, positions and forces are:

```
  volume of cell :      738.15
      direct lattice vectors                 reciprocal lattice vectors
     0.063824000  4.254930400 -0.000000000     0.026111296  0.234629801  0.003297613
    -1.126073400 -0.019209200 10.283282800    -0.001518451  0.000022777  0.097078975
    16.813157300 -1.874791600  0.263421200     0.059276409 -0.000889147  0.006489417

 POSITION                                       TOTAL-FORCE (eV/Angst)
 -----------------------------------------------------------------------------------
     11.69677      2.28907      9.37982        -0.000541      0.000847     -0.000752
     10.80554      0.16845      2.20949         0.000091      0.000452      0.000808
     -0.00929      2.10829     10.08782         0.000008      0.000412     -0.000766
     13.14471      0.16758      7.70268         0.000178      0.000675      0.000028
     13.03455      2.29260      2.27230         0.000009      0.000533      0.000342
      9.37143      2.28888      3.89572         0.000588      0.000060      0.001248
      9.45940      0.16589      9.32328        -0.001048     -0.000138      0.000024
      5.71150      2.22565      1.27991         0.000133     -0.000489      0.000203
     12.47990      2.29138      5.36039        -0.002274     -0.000907     -0.001719
     14.81752      0.18225      0.67718         0.000049      0.000301      0.000114
      0.30601      2.06258      6.46260         0.002294     -0.001024      0.003044
      2.95670      2.19317      8.32432         0.002471     -0.000350      0.000240
     16.50937      2.29100      2.28866        -0.000669     -0.000777      0.002087
     15.54876      2.34936      8.36003        -0.000570     -0.001015      0.000624
     14.50927      0.14157      4.47970        -0.001116     -0.000891      0.000795
      2.70038      2.18889      3.08137         0.001312      0.000337     -0.000041
      2.96143      0.06532      5.97949        -0.000128     -0.000114      0.000350
      5.37378      2.22886      4.86074         0.000411     -0.000300      0.000668
      8.01706      2.31725      7.10924        -0.000384      0.000512      0.001104
      6.97749      0.10662      3.23202         0.003227      0.001155     -0.001695
      5.96018      0.16643      9.29362        -0.003024      0.000356     -0.004737
      3.34808      0.06378      0.73097         0.001519     -0.000068     -0.000377
      8.79076      2.29652      0.61821         0.000398      0.000404     -0.000902
     10.04736      0.16711      6.23992        -0.002932      0.000028     -0.000688
 -----------------------------------------------------------------------------------
    total drift:                                0.000266      0.000372     -0.000787
```

Strain 2 reversed is ε₅ = −3%, ε₆ = −3%.

```
point 1
DAV:  12    -0.119001446985E+04    0.80745E-06   -0.75604E-06 23076   0.227E-02
   1 F= -.11900145E+04 E0= -.11900145E+04  d E =0.000000E+00
  in kB       0.65443    -1.16786    -0.29865    13.73642    -0.90956     9.88616
  largest force 280.8 meV/Å
point 2
DAV:  14    -0.119006918744E+04   -0.95421E-06   -0.99778E-06 23028   0.297E-02
   1 F= -.11900692E+04 E0= -.11900692E+04  d E =0.000000E+00
  in kB       2.25859    -0.62421    -1.12969     8.76542    -1.21994     6.19019
  largest force 60.4 meV/Å
point 3
DAV:  10    -0.119007128367E+04   -0.11132E-08   -0.62118E-06 28812   0.221E-02
   1 F= -.11900713E+04 E0= -.11900713E+04  d E =0.000000E+00
  in kB       1.88892    -0.95290    -1.13542     9.05579    -1.13649     6.36100
  largest force 19.2 meV/Å
point 4
DAV:   9    -0.119007141656E+04    0.61731E-06   -0.10882E-05 33408   0.304E-02
   1 F= -.11900714E+04 E0= -.11900714E+04  d E =0.000000E+00
  in kB       1.92663    -0.93900    -1.10680     9.15593    -1.13075     6.41685
  largest force 10.2 meV/Å
point 5
DAV:  14    -0.119007142755E+04   -0.31498E-07   -0.29458E-07 16152   0.959E-03
   1 F= -.11900714E+04 E0= -.11900714E+04  d E =0.000000E+00
  in kB       1.96166    -0.85141    -0.97010     9.17978    -1.11320     6.44545
  largest force 12.5 meV/Å
point 6
DAV:  14    -0.119007154548E+04   -0.57480E-09   -0.30575E-07 16176   0.978E-03
   1 F= -.11900715E+04 E0= -.11900715E+04  d E =0.000000E+00
  in kB       2.00487    -0.84084    -1.01305     9.09713    -1.11302     6.39998
  largest force 11.2 meV/Å
point 7
DAV:  14    -0.119007154009E+04   -0.63425E-07   -0.54743E-07 16200   0.125E-02
   1 F= -.11900715E+04 E0= -.11900715E+04  d E =0.000000E+00
  in kB       1.97229    -0.87072    -1.05392     9.09019    -1.13652     6.35859
  largest force 12.7 meV/Å
point 8
DAV:  14    -0.119007151882E+04   -0.65433E-07   -0.37721E-07 16320   0.100E-02
   1 F= -.11900715E+04 E0= -.11900715E+04  d E =0.000000E+00
  in kB       1.90936    -0.89757    -1.05765     9.12926    -1.11938     6.41044
  largest force 11.5 meV/Å
point 9
DAV:  14    -0.119007154269E+04   -0.45940E-07   -0.40811E-07 16548   0.113E-02
   1 F= -.11900715E+04 E0= -.11900715E+04  d E =0.000000E+00
  in kB       2.03162    -0.81938    -1.01830     9.10860    -1.11328     6.37428
  largest force 12.4 meV/Å
point 10
DAV:  14    -0.119007155839E+04   -0.29882E-07   -0.38300E-07 16344   0.873E-03
   1 F= -.11900716E+04 E0= -.11900716E+04  d E =0.000000E+00
  in kB       1.99526    -0.86002    -1.02277     9.07296    -1.11091     6.39489
  largest force 9.6 meV/Å
point 11
DAV:  14    -0.119007155631E+04   -0.16385E-07   -0.14762E-07 15072   0.703E-03
   1 F= -.11900716E+04 E0= -.11900716E+04  d E =0.000000E+00
  in kB       1.95993    -0.87720    -1.04551     9.13393    -1.12534     6.38834
  largest force 6.9 meV/Å
point 12
DAV:  14    -0.119007158268E+04   -0.41764E-08   -0.14863E-07 14880   0.722E-03
   1 F= -.11900716E+04 E0= -.11900716E+04  d E =0.000000E+00
  in kB       2.01224    -0.84711    -1.03930     9.09832    -1.10269     6.37192
  largest force 5.9 meV/Å
point 13
DAV:  14    -0.119007158264E+04   -0.76980E-08   -0.75544E-08 14880   0.461E-03
   1 F= -.11900716E+04 E0= -.11900716E+04  d E =0.000000E+00
  in kB       2.01064    -0.84915    -1.04101     9.09862    -1.10257     6.37205
  largest force 3.7 meV/Å
```

The last point's cell, positions and forces are:

```
  volume of cell :      738.15
      direct lattice vectors                 reciprocal lattice vectors
    -0.063824000  4.254930400 -0.000000000     0.033275841  0.235520609  0.004188418
    -1.435148200  0.019209200 10.321701200     0.001394545  0.000020918  0.097077115
    16.876658900 -2.380138800 -0.241926000     0.059497865  0.000892469  0.008271031

 POSITION                                       TOTAL-FORCE (eV/Angst)
 -----------------------------------------------------------------------------------
     11.35344      1.96161      9.04735         0.000689     -0.000304     -0.003585
     10.74837     -0.16843      1.90430        -0.001399      0.000068      0.001745
     -0.43872      2.15235     10.21772        -0.000071      0.000006      0.000314
     12.89364     -0.17040      7.37361        -0.000107     -0.000130     -0.000259
     12.91211      1.96132      1.90860        -0.000814     -0.000267     -0.000442
      9.20730      1.96718      3.57037        -0.000154      0.000133      0.000196
      9.18205     -0.16902      9.04230        -0.000529      0.000289      0.000120
      5.64978      2.03024      0.97250        -0.000145      0.000147     -0.000404
     12.22927      1.96177      5.00877        -0.000851      0.001181     -0.000606
     14.79366     -0.18535      0.32735         0.000022      0.000927     -0.000359
      0.00804      2.23192      6.57759         0.000832     -0.000355      0.001173
      2.70865      2.04873      8.20575         0.000112      0.000661      0.000667
     16.46735     -2.30027      1.94411        -0.000762      0.001436     -0.000160
     15.21932      1.91674      7.96007         0.000631     -0.000384      0.001413
     14.31577     -0.13972      4.12808         0.000161     -0.000386     -0.000817
      2.57170      2.06887      2.89382         0.001441      0.000569     -0.000457
      2.77747     -0.07409      5.86970        -0.000798     -0.000520     -0.000138
      5.21553      2.00684      4.61685        -0.000158      0.000381      0.000204
      7.77459      1.93415      6.81920        -0.000928      0.000415      0.000987
      6.88698     -0.11354      2.96851        -0.000077     -0.000846      0.001691
      5.67657     -0.16285      9.01016         0.001596     -0.001294     -0.000617
      3.33378     -0.05217      0.57276        -0.000502     -0.000197     -0.000269
      8.73443      1.95764      0.29886         0.000980     -0.000805     -0.000273
      9.86143     -0.16801      5.94307         0.000833     -0.000724     -0.000125
 -----------------------------------------------------------------------------------
    total drift:                                0.005420     -0.001718     -0.001369
```

Strain 3 is ε₁ = 2%.

```
point 1
DAV:  14    -0.119009403205E+04   -0.17016E-06   -0.69225E-06 18630   0.146E-02
   1 F= -.11900940E+04 E0= -.11900940E+04  d E =0.000000E+00
  in kB     -19.10150    -9.28402    -8.10002    -0.00000    -0.00000    -0.15957
  largest force 132.9 meV/Å
point 2
DAV:  14    -0.119011740028E+04   -0.82806E-06   -0.50610E-06 21070   0.228E-02
   1 F= -.11901174E+04 E0= -.11901174E+04  d E =0.000000E+00
  in kB     -13.14532    -6.61696    -5.64608    -0.00000    -0.00000    -1.06946
  largest force 58.1 meV/Å
point 3
DAV:  13    -0.119011902245E+04   -0.80969E-06   -0.12507E-06 18190   0.136E-02
   1 F= -.11901190E+04 E0= -.11901190E+04  d E =0.000000E+00
  in kB     -14.03687    -6.96025    -5.89283    -0.00000    -0.00000    -1.01355
  largest force 11.7 meV/Å
point 4
DAV:   9    -0.119011933598E+04   -0.53516E-06   -0.50017E-06 23230   0.216E-02
   1 F= -.11901193E+04 E0= -.11901193E+04  d E =0.000000E+00
  in kB     -14.03423    -6.94439    -5.74845    -0.00000    -0.00000    -1.07104
  largest force 9.2 meV/Å
point 5
DAV:  15    -0.119007596444E+04   -0.37905E-06   -0.10248E-05 21340   0.253E-02
   1 F= -.11900760E+04 E0= -.11900760E+04  d E =0.000000E+00
  in kB     -13.11226    -6.01144    -3.61518    -0.00000    -0.00000    -1.98310
  largest force 155.3 meV/Å
point 6
DAV:  15    -0.119011927140E+04   -0.21780E-06   -0.78375E-06 22180   0.292E-02
   1 F= -.11901193E+04 E0= -.11901193E+04  d E =0.000000E+00
  in kB     -13.89305    -6.85573    -5.64019    -0.00000    -0.00000    -1.16923
  largest force 10.2 meV/Å
point 7
DAV:  14    -0.119011937591E+04   -0.34306E-07   -0.16495E-07 16090   0.787E-03
   1 F= -.11901194E+04 E0= -.11901194E+04  d E =0.000000E+00
  in kB     -13.83748    -6.84010    -5.65910    -0.00000    -0.00000    -1.14785
  largest force 5.0 meV/Å
point 8
DAV:  14    -0.119011939572E+04   -0.26725E-07   -0.17527E-07 15760   0.769E-03
   1 F= -.11901194E+04 E0= -.11901194E+04  d E =0.000000E+00
  in kB     -13.88079    -6.85761    -5.71656    -0.00000    -0.00000    -1.13489
  largest force 6.0 meV/Å
point 9
DAV:  14    -0.119011940435E+04   -0.30406E-07   -0.16842E-07 14820   0.719E-03
   1 F= -.11901194E+04 E0= -.11901194E+04  d E =0.000000E+00
  in kB     -13.87065    -6.83746    -5.70868    -0.00000    -0.00000    -1.12270
  largest force 7.2 meV/Å
point 10
DAV:  14    -0.119011937582E+04   -0.33071E-06   -0.70347E-06 18690   0.159E-02
   1 F= -.11901194E+04 E0= -.11901194E+04  d E =0.000000E+00
  in kB     -13.82657    -6.82951    -5.65266    -0.00000    -0.00000    -1.14778
  largest force 5.8 meV/Å
point 11
DAV:  14    -0.119011939987E+04   -0.29213E-07   -0.18923E-07 16200   0.890E-03
   1 F= -.11901194E+04 E0= -.11901194E+04  d E =0.000000E+00
  in kB     -13.84294    -6.83779    -5.74999    -0.00000    -0.00000    -1.12191
  largest force 6.1 meV/Å
point 12
DAV:  14    -0.119011941140E+04    0.15141E-07   -0.15699E-07 16120   0.682E-03
   1 F= -.11901194E+04 E0= -.11901194E+04  d E =0.000000E+00
  in kB     -13.82856    -6.83117    -5.71846    -0.00000    -0.00000    -1.14111
  largest force 8.4 meV/Å
point 13
DAV:  14    -0.119011940200E+04    0.18044E-08   -0.13757E-07 15220   0.712E-03
   1 F= -.11901194E+04 E0= -.11901194E+04  d E =0.000000E+00
  in kB     -13.83435    -6.82466    -5.68589    -0.00000    -0.00000    -1.13082
  largest force 5.5 meV/Å
point 14
DAV:  14    -0.119011940211E+04   -0.81855E-08   -0.61706E-08 14320   0.391E-03
   1 F= -.11901194E+04 E0= -.11901194E+04  d E =0.000000E+00
  in kB     -13.83855    -6.82852    -5.69034    -0.00000    -0.00000    -1.13075
  largest force 3.2 meV/Å
```

The last point's cell, positions and forces are:

```
  volume of cell :      753.25
      direct lattice vectors                 reciprocal lattice vectors
    -0.000000000  4.254930400  0.000000000     0.029098241  0.235021471  0.003689281
    -1.306223000  0.000000000 10.302492000    -0.000060711 -0.000000000  0.097056197
    17.181806300 -2.127465200  0.010747600     0.058196483 -0.000000000  0.007378563

 POSITION                                       TOTAL-FORCE (eV/Angst)
 -----------------------------------------------------------------------------------
     11.74648      2.12747      9.22347        -0.001113      0.000000      0.003030
     10.99653      0.00000      2.04741         0.000650     -0.000000     -0.001280
     -0.26460      2.12747     10.20665         0.000179     -0.000000     -0.000056
     13.27160      0.00000      7.56020        -0.000303      0.000000      0.000768
     13.22422      2.12747      2.10509        -0.000426      0.000000      0.000010
      9.48028      2.12747      3.70985        -0.000422     -0.000000     -0.000127
      9.51609      0.00000      9.17165         0.000023      0.000000      0.000235
      5.81726      2.12747      1.07418        -0.000068     -0.000000     -0.000213
     12.58260      2.12747      5.19352         0.001001     -0.000000     -0.000415
     15.08880      0.00000      0.51728         0.001483     -0.000000     -0.000246
      0.17314      2.12747      6.59683        -0.000066     -0.000000     -0.001049
      2.87760      2.12747      8.24879        -0.000461     -0.000000     -0.000784
     16.73604      2.12747      2.12286        -0.000658      0.000000      0.000439
     15.68423      2.12747      8.18937         0.000755      0.000000      0.000381
     14.65324      0.00000      4.35799        -0.001164     -0.000000     -0.000867
      2.74517      2.12747      2.95015        -0.000871      0.000000      0.000434
      2.93146      0.00000      5.93506        -0.001069     -0.000000     -0.000705
      5.40933      2.12747      4.69311         0.000649      0.000000      0.000770
      8.08329      2.12747      6.92224         0.001135     -0.000000     -0.000918
      7.07399      0.00000      3.07233         0.000001      0.000000      0.000173
      5.97853      0.00000      9.14373         0.000677     -0.000000     -0.000006
      3.40850      0.00000      0.64498         0.000651      0.000000      0.000672
      8.94747      2.12747      0.44638        -0.000958     -0.000000     -0.000731
     10.15272      0.00000      6.08231         0.000375      0.000000      0.000485
 -----------------------------------------------------------------------------------
    total drift:                                0.005466     -0.000076      0.002060
```

Strain 3 reversed is ε₁ = −2%.

```
point 1
DAV:  12    -0.119008411331E+04   -0.54406E-06   -0.61900E-06 21888   0.261E-02
   1 F= -.11900841E+04 E0= -.11900841E+04  d E =0.000000E+00
  in kB      19.92756     8.56259     7.30809     0.00000    -0.00000     0.05333
  largest force 149.0 meV/Å
point 2
DAV:  14    -0.119010971719E+04   -0.26460E-06   -0.37036E-06 21672   0.244E-02
   1 F= -.11901097E+04 E0= -.11901097E+04  d E =0.000000E+00
  in kB      13.51646     6.50931     5.68036     0.00000    -0.00000     1.09071
  largest force 46.9 meV/Å
point 3
DAV:  11    -0.119011113260E+04   -0.49370E-06   -0.79403E-06 28428   0.251E-02
   1 F= -.11901111E+04 E0= -.11901111E+04  d E =0.000000E+00
  in kB      13.19707     6.18921     5.15448     0.00000    -0.00000     1.17298
  largest force 16.7 meV/Å
point 4
DAV:  11    -0.119011189053E+04   -0.30630E-06   -0.24205E-06 21828   0.159E-02
   1 F= -.11901119E+04 E0= -.11901119E+04  d E =0.000000E+00
  in kB      13.35079     6.30488     5.08888     0.00000    -0.00000     1.09604
  largest force 11.7 meV/Å
point 5
DAV:  14    -0.119011185061E+04   -0.63825E-07   -0.34599E-07 16776   0.983E-03
   1 F= -.11901119E+04 E0= -.11901119E+04  d E =0.000000E+00
  in kB      13.31700     6.24675     5.10008     0.00000    -0.00000     1.14972
  largest force 10.0 meV/Å
point 6
DAV:  14    -0.119011189784E+04   -0.67361E-07   -0.37252E-07 16416   0.105E-02
   1 F= -.11901119E+04 E0= -.11901119E+04  d E =0.000000E+00
  in kB      13.32866     6.27188     5.08945     0.00000    -0.00000     1.11723
  largest force 7.5 meV/Å
point 7
DAV:  14    -0.119011190024E+04   -0.18408E-07   -0.33562E-07 16620   0.106E-02
   1 F= -.11901119E+04 E0= -.11901119E+04  d E =0.000000E+00
  in kB      13.35918     6.28508     5.06272     0.00000    -0.00000     1.09593
  largest force 7.8 meV/Å
point 8
DAV:  14    -0.119011192272E+04   -0.65775E-08   -0.16933E-07 14880   0.715E-03
   1 F= -.11901119E+04 E0= -.11901119E+04  d E =0.000000E+00
  in kB      13.33580     6.26971     5.07030     0.00000    -0.00000     1.11185
  largest force 6.8 meV/Å
point 9
DAV:  14    -0.119011192689E+04   -0.49404E-08   -0.96293E-08 14880   0.567E-03
   1 F= -.11901119E+04 E0= -.11901119E+04  d E =0.000000E+00
  in kB      13.35092     6.27822     5.06627     0.00000    -0.00000     1.10440
  largest force 1.7 meV/Å
point 10
DAV:  14    -0.119011192694E+04   -0.98808E-08   -0.68397E-08 14856   0.393E-03
   1 F= -.11901119E+04 E0= -.11901119E+04  d E =0.000000E+00
  in kB      13.35055     6.27755     5.06579     0.00000    -0.00000     1.10488
  largest force 1.9 meV/Å
```

The last point's cell, positions and forces are:

```
  volume of cell :      723.71
      direct lattice vectors                 reciprocal lattice vectors
     0.000000000  4.254930400 -0.000000000     0.030285925  0.235021471  0.003689282
    -1.254998600 -0.000000000 10.302492000    -0.000063189  0.000000000  0.097056197
    16.508009900 -2.127465200  0.010747600     0.060571850 -0.000000000  0.007378563

 POSITION                                       TOTAL-FORCE (eV/Angst)
 -----------------------------------------------------------------------------------
     11.30666      2.12747      9.19385        -0.000083     -0.000000      0.000859
     10.55207     -0.00000      2.06762         0.000127     -0.000000      0.000493
     -0.17101      2.12747     10.10943         0.000103      0.000000     -0.000142
     12.78231     -0.00000      7.51272        -0.000262     -0.000000      0.000286
     12.72045      2.12747      2.07146        -0.000006     -0.000000      0.000017
      9.08881      2.12747      3.75615         0.000036      0.000000     -0.000043
      9.12580      0.00000      9.19445         0.000370      0.000000      0.000119
      5.53982      2.12747      1.18337         0.000134     -0.000000      0.000185
     12.12257      2.12747      5.17121        -0.001061     -0.000000      0.000763
     14.52256     -0.00000      0.48028         0.000473      0.000000      0.000117
      0.16553      2.12747      6.46680         0.000151      0.000000     -0.000504
      2.81317      2.12747      8.27911         0.000141      0.000000     -0.000204
     16.18315      2.12747      2.10034         0.001900      0.000000     -0.000383
     15.09361      2.12747      8.14081        -0.000295      0.000000     -0.000849
     14.16875      0.00000      4.24821        -0.000480     -0.000000      0.000652
      2.50834      2.12747      3.02098         0.000379      0.000000     -0.000030
      2.79460     -0.00000      5.90339        -0.000695      0.000000     -0.000908
      5.16425      2.12747      4.78082        -0.001045      0.000000     -0.000968
      7.70195      2.12747      7.00577        -0.000428     -0.000000      0.000470
      6.78592     -0.00000      3.12984         0.000796      0.000000      0.000115
      5.64610     -0.00000      9.17067        -0.000697     -0.000000      0.000407
      3.27902     -0.00000      0.65291         0.000235      0.000000     -0.000855
      8.57770      2.12747      0.47437         0.000356     -0.000000      0.000330
      9.75105     -0.00000      6.10087        -0.000150     -0.000000      0.000072
 -----------------------------------------------------------------------------------
    total drift:                               -0.001536      0.000083     -0.003342
```

Strain 4 is ε₂ = 2%.

```
point 1
DAV:  14    -0.119009044961E+04   -0.34740E-06   -0.86697E-06 18640   0.147E-02
   1 F= -.11900904E+04 E0= -.11900904E+04  d E =0.000000E+00
  in kB      -9.27365   -19.76211    -8.48767     0.00000    -0.00000     0.94074
  largest force 105.3 meV/Å
point 2
DAV:  12    -0.119010311231E+04   -0.88227E-06   -0.64810E-06 21820   0.256E-02
   1 F= -.11901031E+04 E0= -.11901031E+04  d E =0.000000E+00
  in kB      -6.90399   -16.94433    -6.84117     0.00000    -0.00000     0.57084
  largest force 30.0 meV/Å
point 3
DAV:  10    -0.119010373802E+04    0.51093E-06   -0.10383E-05 30700   0.278E-02
   1 F= -.11901037E+04 E0= -.11901037E+04  d E =0.000000E+00
  in kB      -6.89249   -16.91206    -6.56517     0.00000    -0.00000     0.49419
  largest force 16.2 meV/Å
point 4
DAV:   9    -0.119010396253E+04    0.56316E-07   -0.46011E-06 23170   0.219E-02
   1 F= -.11901040E+04 E0= -.11901040E+04  d E =0.000000E+00
  in kB      -6.95236   -16.98084    -6.69986     0.00000    -0.00000     0.45559
  largest force 8.8 meV/Å
point 5
DAV:  14    -0.119009728988E+04    0.26172E-07   -0.18394E-06 19170   0.152E-02
   1 F= -.11900973E+04 E0= -.11900973E+04  d E =0.000000E+00
  in kB      -6.86633   -17.02955    -7.00987     0.00000    -0.00000     0.17762
  largest force 55.4 meV/Å
point 6
DAV:  14    -0.119010389292E+04   -0.37820E-06   -0.10414E-06 18470   0.146E-02
   1 F= -.11901039E+04 E0= -.11901039E+04  d E =0.000000E+00
  in kB      -6.88136   -16.94064    -6.68898     0.00000    -0.00000     0.41550
  largest force 8.7 meV/Å
point 7
DAV:  14    -0.119010391614E+04   -0.10987E-08   -0.13806E-07 15810   0.754E-03
   1 F= -.11901039E+04 E0= -.11901039E+04  d E =0.000000E+00
  in kB      -6.87854   -16.92577    -6.67620     0.00000    -0.00000     0.41221
  largest force 4.3 meV/Å
point 8
DAV:  14    -0.119010396472E+04   -0.37908E-08   -0.15598E-07 15490   0.702E-03
   1 F= -.11901040E+04 E0= -.11901040E+04  d E =0.000000E+00
  in kB      -6.89233   -16.92225    -6.66120     0.00000    -0.00000     0.43696
  largest force 4.3 meV/Å
point 9
DAV:  14    -0.119009679803E+04   -0.54663E-06   -0.22372E-06 19810   0.202E-02
   1 F= -.11900968E+04 E0= -.11900968E+04  d E =0.000000E+00
  in kB      -7.03404   -16.89874    -6.35702     0.00000    -0.00000     0.82407
  largest force 48.8 meV/Å
point 10
DAV:  14    -0.119010396493E+04   -0.33368E-06   -0.14526E-06 18720   0.165E-02
   1 F= -.11901040E+04 E0= -.11901040E+04  d E =0.000000E+00
  in kB      -6.92090   -16.94589    -6.66323     0.00000    -0.00000     0.46343
  largest force 6.6 meV/Å
point 11
DAV:  14    -0.119010396416E+04   -0.27327E-06   -0.69336E-06 18820   0.154E-02
   1 F= -.11901040E+04 E0= -.11901040E+04  d E =0.000000E+00
  in kB      -6.88707   -16.91541    -6.65802     0.00000    -0.00000     0.43796
  largest force 3.6 meV/Å
point 12
DAV:  14    -0.119010396527E+04   -0.19114E-07   -0.12258E-07 16180   0.665E-03
   1 F= -.11901040E+04 E0= -.11901040E+04  d E =0.000000E+00
  in kB      -6.88591   -16.91503    -6.65380     0.00000    -0.00000     0.43718
  largest force 5.0 meV/Å
```

The last point's cell, positions and forces are:

```
  volume of cell :      753.25
      direct lattice vectors                 reciprocal lattice vectors
     0.000000000  4.340029000  0.000000000     0.029680206  0.230413207  0.003689281
    -1.280610800  0.000000000 10.302492000    -0.000061925 -0.000000000  0.097056197
    16.844908100 -2.170014500  0.010747600     0.059360413 -0.000000000  0.007378563

 POSITION                                       TOTAL-FORCE (eV/Angst)
 -----------------------------------------------------------------------------------
     11.51550      2.17001      9.21382         0.004234      0.000000      0.002209
     10.78226     -0.00000      2.06116        -0.002476      0.000000      0.001898
     -0.22419      2.17001     10.15615         0.000441      0.000000      0.000440
     13.01119      0.00000      7.55287         0.000150      0.000000      0.000186
     12.96593      2.17001      2.09116        -0.000100     -0.000000     -0.000837
      9.28845      2.17001      3.71886        -0.000306     -0.000000     -0.001591
      9.32820     -0.00000      9.18515         0.000539     -0.000000     -0.000498
      5.68555      2.17001      1.11543         0.000181     -0.000000     -0.000548
     12.34344      2.17001      5.19613        -0.002293     -0.000000     -0.000426
     14.80431      0.00000      0.51587         0.000497     -0.000000     -0.001802
      0.15445      2.17001      6.56919        -0.001694     -0.000000     -0.001476
      2.86253      2.17001      8.25774        -0.001685      0.000000      0.000795
     16.42785      2.17001      2.10439        -0.001475      0.000000      0.001226
     15.37646      2.17001      8.18138         0.000754     -0.000000     -0.000256
     14.37627     -0.00000      4.33378         0.004725      0.000000      0.000704
      2.64116      2.17001      2.92714         0.002417     -0.000000     -0.000902
      2.87905      0.00000      5.96284        -0.001989      0.000000      0.000374
      5.29803      2.17001      4.70803         0.002243     -0.000000     -0.000650
      7.90938      2.17001      6.94258        -0.001822     -0.000000     -0.000620
      6.93324      0.00000      3.07975        -0.001296      0.000000      0.000914
      5.84899      0.00000      9.16427        -0.004221     -0.000000     -0.002653
      3.34606     -0.00000      0.64472        -0.001029      0.000000      0.001348
      8.77155      2.17001      0.45144         0.002481      0.000000      0.000822
      9.94293     -0.00000      6.08158         0.001722      0.000000      0.001345
 -----------------------------------------------------------------------------------
    total drift:                                0.007544     -0.000035      0.006183
```

Strain 4 reversed is ε₂ = −2%.

```
point 1
DAV:  12    -0.119008299393E+04    0.97958E-06   -0.77650E-06 22752   0.256E-02
   1 F= -.11900830E+04 E0= -.11900830E+04  d E =0.000000E+00
  in kB       8.56773    20.31970     7.65980     0.00000    -0.00000    -1.22042
  largest force 121.4 meV/Å
point 2
DAV:  12    -0.119009565707E+04   -0.11300E-05   -0.28758E-06 21600   0.202E-02
   1 F= -.11900957E+04 E0= -.11900957E+04  d E =0.000000E+00
  in kB       6.20725    17.24397     6.21004     0.00000    -0.00000    -0.63930
  largest force 31.0 meV/Å
point 3
DAV:  10    -0.119009636335E+04   -0.19346E-06   -0.40989E-06 25992   0.180E-02
   1 F= -.11900964E+04 E0= -.11900964E+04  d E =0.000000E+00
  in kB       6.25927    17.29026     5.78441     0.00000    -0.00000    -0.73837
  largest force 14.1 meV/Å
point 4
DAV:   9    -0.119009651811E+04   -0.46630E-06   -0.47716E-06 25488   0.194E-02
   1 F= -.11900965E+04 E0= -.11900965E+04  d E =0.000000E+00
  in kB       6.17675    17.25514     5.72057     0.00000    -0.00000    -0.67227
  largest force 7.7 meV/Å
point 5
DAV:  12    -0.119009651893E+04    0.62646E-06   -0.71437E-06 22212   0.196E-02
   1 F= -.11900965E+04 E0= -.11900965E+04  d E =0.000000E+00
  in kB       6.21368    17.29652     5.76179     0.00000    -0.00000    -0.67332
  largest force 7.6 meV/Å
point 6
DAV:  14    -0.119009655332E+04   -0.48880E-07   -0.24875E-07 17112   0.853E-03
   1 F= -.11900966E+04 E0= -.11900966E+04  d E =0.000000E+00
  in kB       6.13972    17.18820     5.68997     0.00000    -0.00000    -0.66277
  largest force 7.7 meV/Å
point 7
DAV:  14    -0.119009653891E+04   -0.25851E-07   -0.20643E-07 16608   0.809E-03
   1 F= -.11900965E+04 E0= -.11900965E+04  d E =0.000000E+00
  in kB       6.11788    17.16129     5.68328     0.00000    -0.00000    -0.63386
  largest force 7.0 meV/Å
point 8
DAV:  14    -0.119009655076E+04   -0.18059E-07   -0.11968E-07 15168   0.623E-03
   1 F= -.11900966E+04 E0= -.11900966E+04  d E =0.000000E+00
  in kB       6.13688    17.21396     5.70363     0.00000    -0.00000    -0.65782
  largest force 5.2 meV/Å
point 9
DAV:  14    -0.119009655838E+04   -0.19798E-07   -0.19106E-07 14880   0.772E-03
   1 F= -.11900966E+04 E0= -.11900966E+04  d E =0.000000E+00
  in kB       6.15508    17.19536     5.69580     0.00000    -0.00000    -0.66119
  largest force 3.0 meV/Å
point 10
DAV:  14    -0.119009632787E+04   -0.35063E-07   -0.28256E-07 16848   0.101E-02
   1 F= -.11900963E+04 E0= -.11900963E+04  d E =0.000000E+00
  in kB       6.17735    17.16965     5.65637     0.00000    -0.00000    -0.68717
  largest force 12.5 meV/Å
point 11
DAV:  14    -0.119009655304E+04   -0.39210E-07   -0.23969E-07 16356   0.914E-03
   1 F= -.11900966E+04 E0= -.11900966E+04  d E =0.000000E+00
  in kB       6.13842    17.17976     5.67755     0.00000    -0.00000    -0.66159
  largest force 2.5 meV/Å
point 12
DAV:  14    -0.119009655316E+04   -0.19965E-07   -0.94885E-08 14880   0.455E-03
   1 F= -.11900966E+04 E0= -.11900966E+04  d E =0.000000E+00
  in kB       6.14019    17.18219     5.68032     0.00000    -0.00000    -0.66193
  largest force 4.8 meV/Å
```

The last point's cell, positions and forces are:

```
  volume of cell :      723.71
      direct lattice vectors                 reciprocal lattice vectors
    -0.000000000  4.169831800 -0.000000000     0.029680206  0.239817827  0.003689281
    -1.280610800 -0.000000000 10.302492000    -0.000061925  0.000000000  0.097056197
    16.844908100 -2.084915900  0.010747600     0.059360413  0.000000000  0.007378563

 POSITION                                       TOTAL-FORCE (eV/Angst)
 -----------------------------------------------------------------------------------
     11.53209      2.08492      9.21090         0.002608      0.000000     -0.002064
     10.77372     -0.00000      2.05049        -0.004672     -0.000000      0.001209
     -0.21572      2.08492     10.15349         0.000251     -0.000000      0.000192
     13.03290     -0.00000      7.52423        -0.000245     -0.000000      0.000605
     12.98818      2.08492      2.09140         0.000005     -0.000000      0.000525
      9.28360      2.08492      3.74164        -0.000150      0.000000     -0.000217
      9.31062     -0.00000      9.17567         0.000318     -0.000000      0.000114
      5.68180      2.08492      1.12758        -0.000352      0.000000     -0.000304
     12.35839      2.08492      5.16987         0.001777      0.000000     -0.000158
     14.81015      0.00000      0.48490         0.000286     -0.000000      0.000182
      0.17936      2.08492      6.49210        -0.000706      0.000000      0.000000
      2.81675      2.08492      8.29006         0.000661      0.000000     -0.000994
     16.48712      2.08492      2.11741        -0.001153      0.000000     -0.000394
     15.39221      2.08492      8.14428         0.000341     -0.000000      0.000474
     14.44734     -0.00000      4.28679        -0.000044      0.000000     -0.001100
      2.61534      2.08492      3.02491        -0.000488      0.000000     -0.002106
      2.85662      0.00000      5.90481        -0.001650      0.000000     -0.001054
      5.27427      2.08492      4.76082        -0.000981     -0.000000      0.000818
      7.86848      2.08492      6.97572         0.001128      0.000000     -0.000655
      6.92922     -0.00000      3.11721        -0.000048     -0.000000      0.001646
      5.78866      0.00000      9.14548        -0.000151     -0.000000      0.001210
      3.34018      0.00000      0.65875        -0.000212     -0.000000      0.000698
      8.76075      2.08492      0.46678         0.001466     -0.000000      0.000874
      9.95655     -0.00000      6.10016         0.002010     -0.000000      0.000499
 -----------------------------------------------------------------------------------
    total drift:                               -0.001860     -0.000058     -0.001001
```

### From the stresses to their changes

With a finite basis, VASP's normal stresses carry an offset, which its energies don't, and which falls as one over the volume. It can be read from any strain that changes the volume, provided that both its cells settled and stayed in the same state. Between the two signs, Simpson's rule gives the work per volume as (σ₊ + 4σ₀ + σ₋)·ε/3, and the excess of that over the rise in energy per volume, divided by the change in relative volume, is the offset.

| strain | work (MPa) | rise in energy (MPa) | change in relative volume | offset (GPa) |
| --- | --- | --- | --- | --- |
| 1 | -0.61 | -4.52 | 0.040 | 0.098 |
| 3 | 2.76 | -1.62 | 0.040 | 0.110 |
| 4 | 2.58 | -1.61 | 0.040 | 0.105 |

Their median, 0.105 GPa, times the unstrained volume over the cell's own, is taken off every normal stress from here on. The values span 0.012 GPa. That leaves the unstrained cell with a stress of -0.013 -0.001 -0.019 0.000 0.006 0.000 GPa.

Strain 1. Less the offset, the relaxed stress is 0.447 0.513 1.160 0.758 -0.018 -0.130 GPa, and the opposite strain's -0.645 -0.757 -1.569 -0.915 0.112 0.149. Half their difference is 0.546 0.635 1.365 0.837 -0.065 -0.140 GPa. From the first points, with the atoms clamped, it is 0.773 0.820 1.843 1.155 -0.020 -0.151 GPa. The atoms relaxed away from where the strain put them. Taking half the difference between the two signs, the root mean square and the largest shift of each element are, in mÅ: Sb 17.0 and 17.1; Er 18.8 and 27.0; Bi 51.9 and 97.3.

Strain 2. Less the offset, the relaxed stress is 0.019 -0.179 -0.201 -0.170 0.673 0.905 GPa, and the opposite strain's -0.306 -0.020 -0.001 0.110 -0.637 -0.910. Half their difference is 0.162 -0.080 -0.100 -0.140 0.655 0.908 GPa. From the first points, with the atoms clamped, it is 0.010 -0.163 -0.035 -0.151 1.010 1.403 GPa. The atoms relaxed away from where the strain put them. Taking half the difference between the two signs, the root mean square and the largest shift of each element are, in mÅ: Sb 11.5 and 11.5; Er 49.8 and 71.9; Bi 64.8 and 108.9.

Strain 3. Less the offset, the relaxed stress is 1.281 0.580 0.466 0.000 0.113 0.000 GPa, and the opposite strain's -1.442 -0.735 -0.613 0.000 -0.110 0.000. Half their difference is 1.362 0.657 0.540 0.000 0.112 0.000 GPa. From the first points, with the atoms clamped, it is 1.954 0.894 0.772 0.000 0.011 0.000 GPa. The atoms relaxed away from where the strain put them. Taking half the difference between the two signs, the root mean square and the largest shift of each element are, in mÅ: Sb 15.5 and 18.2; Er 40.4 and 64.5; Bi 43.1 and 74.8.

Strain 4. Less the offset, the relaxed stress is 0.586 1.589 0.563 0.000 -0.044 0.000 GPa, and the opposite strain's -0.721 -1.825 -0.675 0.000 0.066 0.000. Half their difference is 0.653 1.707 0.619 0.000 -0.055 0.000 GPa. From the first points, with the atoms clamped, it is 0.894 2.006 0.809 0.000 -0.108 0.000 GPa. The atoms relaxed away from where the strain put them. Taking half the difference between the two signs, the root mean square and the largest shift of each element are, in mÅ: Sb 7.7 and 8.4; Er 11.1 and 18.0; Bi 28.2 and 50.6.

### Checks

The energies give a second estimate of each strain's stiffness, ε·Cε/|ε|², which owes nothing to the stresses. It can be much noisier, since the number of plane waves changes in steps with the cell, and so is only a check against gross errors. The sag is the work done on a cell, by the trapezoid rule, less its rise in energy, as a mean over the two signs. It is near zero if the response is linear, and large if the atoms or electrons fell into another state.

| strain | stiffness from the stresses (GPa) | from the energies (GPa) | mean sag (meV/atom) | largest shift of an atom (mÅ) | largest stress that the fit misses (GPa) |
| --- | --- | --- | --- | --- | --- |
| 1 | 40.3 | 40.3 | 0.006 | 100.8 | 0.008 |
| 2 | 26.0 | 26.3 | -0.036 | 123.0 | 0.002 |
| 3 | 68.1 | 68.5 | -0.017 | 75.0 | 0.003 |
| 4 | 85.3 | 85.2 | 0.005 | 56.3 | 0.008 |

To test the k-mesh, strain 1's relaxed cells were calculated again on a 14×6×4 mesh, without relaxing further. Less the offset, the stress came out, in GPa, as:

```
strain 1          0.4272 0.5310 1.1669 0.7635 -0.0320 -0.1287
strain 1 reversed -0.6800 -0.7274 -1.5547 -0.9372 0.0994 0.1451
```

Divided by the strain's smallest component, 2%, the change in half their difference moves a constant by at most 0.67 GPa.

To test the strain's size, strain 2 was repeated at half of it.

For ε₅ = 1.5%, ε₆ = 1.5%, the points were:

```
point 1
DAV:  12    -0.119013652618E+04    0.77939E-06   -0.73503E-06 22332   0.206E-02
   1 F= -.11901365E+04 E0= -.11901365E+04  d E =0.000000E+00
  in kB      -0.58465     0.16573    -0.44826    -7.08284     0.76923    -5.18206
  largest force 124.7 meV/Å
point 2
DAV:  13    -0.119015050006E+04   -0.98056E-06   -0.20304E-06 21876   0.175E-02
   1 F= -.11901505E+04 E0= -.11901505E+04  d E =0.000000E+00
  in kB      -1.26346    -0.25753     0.06607    -4.52335     0.80836    -3.33719
  largest force 26.5 meV/Å
point 3
DAV:  10    -0.119015073495E+04    0.63883E-07   -0.82242E-06 34056   0.227E-02
   1 F= -.11901507E+04 E0= -.11901507E+04  d E =0.000000E+00
  in kB      -1.29822    -0.26622    -0.12964    -4.69762     0.72778    -3.56061
  largest force 12.5 meV/Å
point 4
DAV:   9    -0.119015092139E+04   -0.17163E-06   -0.59490E-06 26172   0.239E-02
   1 F= -.11901509E+04 E0= -.11901509E+04  d E =0.000000E+00
  in kB      -1.38619    -0.34485    -0.17435    -4.69030     0.68541    -3.49837
  largest force 9.6 meV/Å
point 5
DAV:  17    -0.119012024985E+04   -0.95980E-06   -0.10799E-06 18516   0.101E-02
   1 F= -.11901202E+04 E0= -.11901202E+04  d E =0.000000E+00
  in kB      -2.16734    -1.11993    -0.18972    -4.45593     0.19970    -2.50696
  largest force 133.2 meV/Å
point 6
DAV:  16    -0.119015065767E+04   -0.96882E-06   -0.19961E-06 19212   0.163E-02
   1 F= -.11901507E+04 E0= -.11901507E+04  d E =0.000000E+00
  in kB      -1.49732    -0.44242    -0.17380    -4.56856     0.64618    -3.31960
  largest force 9.0 meV/Å
point 7
DAV:  14    -0.119015093549E+04   -0.69900E-07   -0.57482E-07 17112   0.138E-02
   1 F= -.11901509E+04 E0= -.11901509E+04  d E =0.000000E+00
  in kB      -1.40189    -0.36992    -0.15909    -4.63542     0.67663    -3.43600
  largest force 7.9 meV/Å
point 8
DAV:  14    -0.119015085225E+04   -0.44849E-07   -0.31630E-07 15396   0.101E-02
   1 F= -.11901509E+04 E0= -.11901509E+04  d E =0.000000E+00
  in kB      -1.43801    -0.41996    -0.13281    -4.54146     0.66497    -3.34382
  largest force 10.1 meV/Å
point 9
DAV:  14    -0.119015092295E+04   -0.17812E-07   -0.11512E-07 14892   0.623E-03
   1 F= -.11901509E+04 E0= -.11901509E+04  d E =0.000000E+00
  in kB      -1.43274    -0.38532    -0.15793    -4.58920     0.66527    -3.39766
  largest force 3.1 meV/Å
point 10
DAV:  14    -0.119015092309E+04   -0.61627E-08   -0.63764E-08 14868   0.395E-03
   1 F= -.11901509E+04 E0= -.11901509E+04  d E =0.000000E+00
  in kB      -1.43292    -0.38562    -0.15898    -4.58930     0.66510    -3.39760
  largest force 2.2 meV/Å
```

For ε₅ = −1.5%, ε₆ = −1.5%, the points were:

```
point 1
DAV:  12    -0.119013747497E+04    0.39108E-06   -0.71064E-06 22452   0.204E-02
   1 F= -.11901375E+04 E0= -.11901375E+04  d E =0.000000E+00
  in kB      -0.42122    -1.44467    -0.81648     6.93290    -0.70740     4.95290
  largest force 134.7 meV/Å
point 2
DAV:  14    -0.119015162554E+04   -0.48360E-06   -0.12247E-06 19152   0.151E-02
   1 F= -.11901516E+04 E0= -.11901516E+04  d E =0.000000E+00
  in kB       0.30524    -1.15116    -1.24993     4.50128    -0.80938     3.07431
  largest force 26.4 meV/Å
point 3
DAV:  10    -0.119015179208E+04    0.88377E-06   -0.87733E-06 33552   0.233E-02
   1 F= -.11901518E+04 E0= -.11901518E+04  d E =0.000000E+00
  in kB       0.12907    -1.28530    -1.17862     4.69642    -0.76718     3.30330
  largest force 9.6 meV/Å
point 4
DAV:   9    -0.119015199304E+04    0.37639E-07   -0.38618E-06 22656   0.216E-02
   1 F= -.11901520E+04 E0= -.11901520E+04  d E =0.000000E+00
  in kB       0.17804    -1.25456    -1.16976     4.69902    -0.72936     3.26901
  largest force 11.2 meV/Å
point 5
DAV:  16    -0.119012378723E+04   -0.11220E-05   -0.36971E-06 19620   0.172E-02
   1 F= -.11901238E+04 E0= -.11901238E+04  d E =0.000000E+00
  in kB       1.36922    -0.36440    -0.74797     4.59670    -0.20191     2.27144
  largest force 83.8 meV/Å
point 6
DAV:  15    -0.119015187267E+04   -0.11991E-05   -0.73764E-06 21924   0.203E-02
   1 F= -.11901519E+04 E0= -.11901519E+04  d E =0.000000E+00
  in kB       0.36963    -1.13481    -1.12368     4.59242    -0.66820     3.09371
  largest force 7.3 meV/Å
point 7
DAV:  14    -0.119015203569E+04   -0.95672E-07   -0.67098E-07 17112   0.147E-02
   1 F= -.11901520E+04 E0= -.11901520E+04  d E =0.000000E+00
  in kB       0.25438    -1.18543    -1.15580     4.64128    -0.70991     3.19809
  largest force 9.4 meV/Å
point 8
DAV:  14    -0.119015199949E+04   -0.82800E-08   -0.19511E-07 15132   0.793E-03
   1 F= -.11901520E+04 E0= -.11901520E+04  d E =0.000000E+00
  in kB       0.33086    -1.10855    -1.14577     4.56647    -0.68657     3.10965
  largest force 11.0 meV/Å
point 9
DAV:  14    -0.119015204225E+04   -0.19238E-07   -0.11620E-07 14856   0.608E-03
   1 F= -.11901520E+04 E0= -.11901520E+04  d E =0.000000E+00
  in kB       0.30382    -1.15797    -1.14014     4.59068    -0.69400     3.14722
  largest force 3.8 meV/Å
point 10
DAV:  14    -0.119015204231E+04   -0.40454E-08   -0.92582E-08 14832   0.460E-03
   1 F= -.11901520E+04 E0= -.11901520E+04  d E =0.000000E+00
  in kB       0.30845    -1.15337    -1.13531     4.59077    -0.69407     3.14710
  largest force 3.5 meV/Å
```

Less the offset, the relaxed stress is 0.039 -0.066 -0.089 -0.067 0.340 0.459 GPa, and the opposite strain's -0.136 0.011 0.009 0.069 -0.315 -0.459. Half their difference is 0.087 -0.038 -0.049 -0.068 0.327 0.459 GPa. Doubled, that is 0.174 -0.077 -0.098 -0.136 0.654 0.918 GPa, against the whole strain's 0.162 -0.080 -0.100 -0.140 0.655 0.908. The difference has a part of 0.0058 GPa that is common to the three normal stresses, and at most 0.0104 GPa besides. The first is read as noise in the pressure, which any strain would have, and over a normal strain of 2% it is 0.29 GPa in a constant. The second holds noise as well as any curvature, and over the whole strain's smallest component, 3%, it is 0.35 GPa.

### The tensor

A least-squares fit of a tensor with the crystal's symmetry to all these stresses has 7 to spare. It leaves at most 0.40 GPa unexplained in a constant, and a standard deviation of 0.24 GPa. With the atoms relaxed it is, in GPa:

```
    68.1     32.8     27.1      0.0      5.5      0.0
    32.8     85.3     31.3      0.0     -2.7      0.0
    27.1     31.3     68.2      0.0     -3.3      0.0
     0.0      0.0      0.0     27.9      0.0     -4.7
     5.5     -2.7     -3.3      0.0     21.8      0.0
     0.0      0.0      0.0     -4.7      0.0     30.3
```

With the atoms clamped it is:

```
    97.7     44.7     38.6      0.0      0.4      0.0
    44.7    100.3     40.7      0.0     -5.4      0.0
    38.6     40.7     92.2      0.0     -1.1      0.0
     0.0      0.0      0.0     38.5      0.0     -5.0
     0.4     -5.4     -1.1      0.0     33.7      0.0
     0.0      0.0      0.0     -5.0      0.0     46.8
```

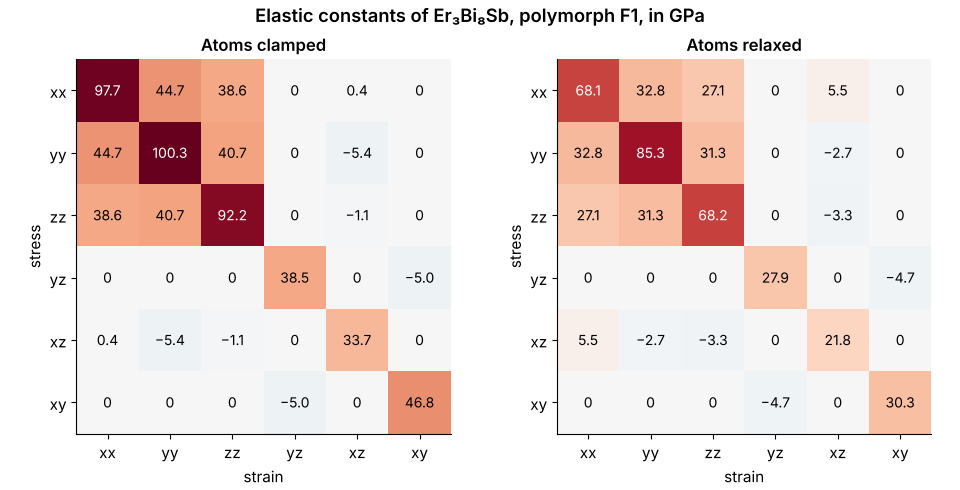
The elastic constants of polymorph F1 in GPa, with the atoms carried along by the strain (left) and after they relax (right). The atoms' own relaxation lowers the six diagonal constants by 15 to 35%.

The error bar of a constant is taken as the root of the summed squares of the fit's scatter, the change with the mesh and the change with the size of the strain, which is √(0.24² + 0.67² + 0.35²) = 0.79 GPa. A constant with an index of 1, 2 or 3 also has the noise in the pressure, which makes √(0.79² + 0.29²) = 0.84 GPa. It covers those alone, as far as the runs here test them. It leaves out the cutoff, the Fourier grids, the limit on forces, the stress left in the unstrained cell, the functional's error and the effect of temperature.

A crystal is mechanically stable if every strain costs energy, which needs all six eigenvalues to be positive in Kelvin's form, where each shear's row and column is multiplied by √2. They are 32.5, 44.6, 48.5, 52.3, 67.8 and 135.9 GPa. It is mechanically stable, since the tensor's least eigenvalue is 32.5 GPa, for a strain in the proportions ε₁ = −0.67, ε₂ = 0.23, ε₃ = 0.4, ε₅ = 1. This tests uniform strains only. The atoms relax within each strained cell's own size and symmetry, so an unstable vibration need not show.

### A polycrystal's moduli

The compliance is the tensor's inverse. In 1/TPa it is:

```
   20.35    -5.93    -5.70     0.00    -6.68     0.00
   -5.93    15.84    -4.78     0.00     2.71     0.00
   -5.70    -4.78    19.30     0.00     3.76     0.00
    0.00     0.00     0.00    36.79     0.00     5.67
   -6.68     2.71     3.76     0.00    48.36     0.00
    0.00     0.00     0.00     5.67     0.00    33.93
```

Voigt's bound gives every grain the same strain. With A = C₁₁ + C₂₂ + C₃₃ = 221.7, B = C₁₂ + C₁₃ + C₂₃ = 91.3 and D = C₄₄ + C₅₅ + C₆₆ = 80.0 GPa, the bulk modulus is (A + 2B)/9 = 44.9 GPa and the shear modulus (A − B + 3D)/15 = 24.7 GPa. Reuss's bound gives every grain the same stress. The same sums of the compliance are A′ = 55.49, B′ = -16.41 and D′ = 119.08 per TPa, so the bulk modulus is 1/(A′ + 2B′) = 44.1 GPa and the shear modulus 15/(4A′ − 4B′ + 3D′) = 23.3 GPa.

Hill's means of the two bounds are K = 44.5 GPa and G = 24.0 GPa. Young's modulus is then 9KG/(3K + G) = 61.0 GPa, and Poisson's ratio (3K − 2G)/(6K + 2G) = 0.272. The universal index of anisotropy comes from the ratios of the bounds, as 5 × 24.691/23.261 + 44.908/44.117 − 6 = 0.33, where an isotropic solid has 0.

Pugh's ratio K/G is 1.86. The larger it is, the more easily the crystal shears for its resistance to compression.

### How it depends on direction

Written with four indices, C_ijkl is the entry of Voigt's matrix, and S_ijkl is that of the compliance above, halved for each of its two pairs of indices that is a shear. Along a unit vector n, Young's modulus is 1/(S_ijkl n_i n_j n_k n_l), and the linear compressibility, by which a pressure shortens that direction, is S_ijkk n_i n_j. The shear modulus and Poisson's ratio also depend on a second direction at right angles, so the table has their ranges. The squares of the three sound speeds are the eigenvalues of C_ijkl n_j n_l over the density. The directions are those of the conventional cell.

| direction | Young's modulus (GPa) | linear compressibility (1/TPa) | shear modulus (GPa) | Poisson's ratio | sound speeds (km/s) |
| --- | --- | --- | --- | --- | --- |
| [1 0 0] | 49.2 | 8.72 | 20.7 to 29.5 | 0.28 to 0.29 | 1.43, 1.71, 2.58 |
| [0 1 0] | 63.1 | 5.12 | 24.3 to 33.9 | 0.25 to 0.43 | 1.53, 1.81, 2.88 |
| [0 0 1] | 54.4 | 8.85 | 18.7 to 28.3 | 0.24 to 0.28 | 1.37, 1.68, 2.61 |
| [1 1 0] | 49.9 | 8.67 | 20.5 to 29.3 | 0.25 to 0.32 | 1.42, 1.70, 2.60 |
| [1 0 1] | 59.8 | 8.67 | 16.9 to 26.7 | 0.18 to 0.30 | 1.29, 1.63, 2.68 |
| [1 0 −1] | 43.0 | 8.79 | 25.2 to 32.2 | 0.28 to 0.34 | 1.57, 1.78, 2.48 |
| [0 1 1] | 59.2 | 8.31 | 19.6 to 25.2 | 0.23 to 0.28 | 1.41, 1.57, 2.72 |
| [1 1 1] | 60.1 | 8.62 | 17.0 to 26.6 | 0.17 to 0.31 | 1.29, 1.63, 2.69 |
| [1 1 −1] | 43.7 | 8.74 | 25.1 to 31.3 | 0.27 to 0.35 | 1.56, 1.75, 2.51 |

Over all directions, given as Cartesian unit vectors, Young's modulus runs from 42.5 GPa along (0.92, 0.00, -0.38) to 77.6 GPa along (-0.41, 0.78, 0.47), and the linear compressibility runs from 5.12 per TPa along (0.00, 1.00, 0.00) to 8.89 per TPa along (-0.54, 0.00, 0.84). The shear modulus runs from 16.6 to 33.9 GPa, and Poisson's ratio from 0.08 to 0.44.

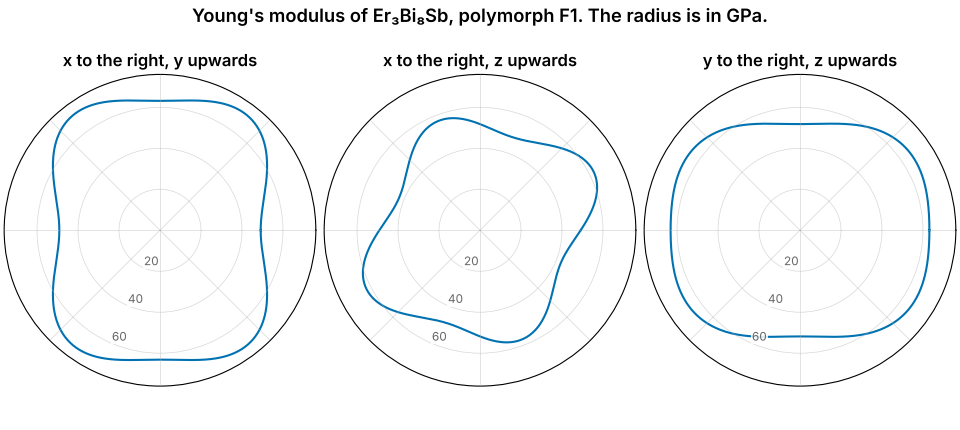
Young's modulus of polymorph F1 along each direction in the three Cartesian planes. An isotropic solid would give three equal circles. Over all directions, in these planes or not, it runs from 42.5 to 77.6 GPa.

### Sound and the Debye temperature

With the standard atomic masses, the cell's 4590.76 u in 738.48 Å³ make a density ρ of 10.323 g/cm³. In a polycrystal the longitudinal speed is √((K + 4G/3)/ρ) = 2.722 km/s and the transverse √(G/ρ) = 1.524 km/s. With these as v_l and v_t, Debye's mean speed is v = [(2/v_t³ + 1/v_l³)/3]^(−1/3) = 1.696 km/s. Averaging the single crystal's own 1/v³ over directions gives 1.686 km/s instead. With 24 atoms in the cell, Debye's wave number is k_D = (6π² N/V)^(1/3) = 1.2439 per Å, and the Debye temperature is ħ k_D v/k_B = 161 K. It governs the lattice's heat capacity at low temperatures, and ignores the optical branches.

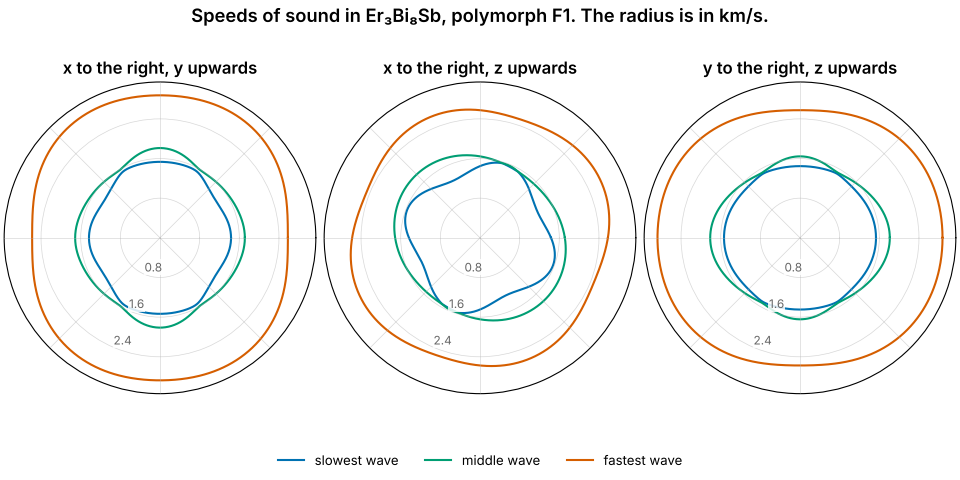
The phase speeds of the three sound waves of polymorph F1 along each direction in the three Cartesian planes. In these planes the slowest falls to 1.27 km/s, and the fastest reaches 2.91 km/s.

For error bars, the working above was repeated on 1,000 tensors. In each, every independent constant was shifted by a Gaussian draw with a standard deviation of 0.79 GPa. The noise in the pressure, 0.29 GPa, was drawn once for all the constants whose indices are both at most 3, and separately for each that has one such index. Half the range that holds the middle 68% of the results gives K = 44.5 ± 0.4 GPa, G = 24.0 ± 0.3 GPa, a Young's modulus of 61.0 ± 0.7 GPa, a Poisson's ratio of 0.272 ± 0.003, a longitudinal speed of 2.72 ± 0.01 km/s, a transverse speed of 1.52 ± 0.01 km/s and a Debye temperature of 161 ± 1 K. These leave out the uncertainty of Hill's mean itself, which the bounds put within ±0.4 GPa for K and ±0.7 GPa for G.

### Films

A film that is held to a substrate has an equal strain e in its plane and no stress on its faces. Its energy per volume is M e², where M is the plane's biaxial modulus, and its strain along the normal is proportional to e. The tensor gives these for the low-index planes:

| plane | biaxial modulus (GPa) | normal strain over e | energy at a misfit of 2% (meV/atom) |
| --- | --- | --- | --- |
| (1 0 0) | 84.0 | -0.85 | 6.4 |
| (0 1 0) | 71.2 | -0.75 | 5.5 |
| (0 0 1) | 83.7 | -0.87 | 6.4 |
| (1 1 0) | 71.7 | -0.75 | 5.5 |
| (1 0 1) | 80.4 | -0.92 | 6.2 |
| (1 0 −1) | 89.1 | -0.78 | 6.8 |
| (0 1 1) | 75.4 | -0.72 | 5.8 |
| (1 1 1) | 74.5 | -0.74 | 5.7 |
| (1 1 −1) | 77.3 | -0.69 | 5.9 |

### How far to trust it

These are the constants of a perfect crystal at 0 K without vibrations. Warming usually softens a crystal, and pores soften a polycrystal much more. No error bar here covers the functional's own error.

## Ideal strength of Er3Bi8Sb, polymorph F1

The ideal strength is the highest stress that a perfect crystal bears before it gives way. A real one fails at its flaws far sooner, but the ideal strength sets the limit, and shows which bonds go first and whether shear or tension is the easier way to fail.

This polymorph has several orderings, and the values are for one of them: F1-1, 24 atoms in Cm, standing for 81% of the weight at 300 K.

The settings and the unstrained structure are those of the elastic constants: VASP with plane waves up to 600 eV and r²SCAN+rVV10, in a cell of 24 atoms with a 10×4×3 k-mesh. In this calculation the cell at rest has no gap, so every cell's levels are filled by linear tetrahedra, whether or not its distortion opens one. There is no spin polarisation or spin–orbit coupling. The 4f electrons of Er are frozen in the core, as in the trivalent ion, so any moment of theirs, its coupling to strain and any change of valence are left out. A load is applied in steps, each to the last one's relaxed cell. One strain is imposed, and the other five and the atoms relax until those stresses match the unstrained cell's, to forces under 10 meV/Å, or 20 after eight points. A relaxation starts from a guess in the open learned potential PET-OMat, where that stays near the start. That guess could break a bond too soon, so where the stress falls by over 3% straight after its highest, the step is done again without it. A load ends once its stress has fallen by about 2% from its highest, or after twelve steps, or at a step that doesn't settle. So only the first peak is found, which may be a slip or a change of structure rather than a fracture. The first pull is across the most widely spaced planes. The shear slides the most widely spaced planes along their shortest repeat, in one sense only. The cell keeps whatever symmetry the load leaves it, so a weaker way of failing that breaks that symmetry, or needs a larger cell, would be missed. The numbers of k-points and of points in the Fourier grids stay as they were, so along a stretch the k-mesh gets finer and the grids coarser.

For each point the listings have VASP's last cycle, its energy in eV and its stress, and then the largest force. The stress is in kbar, in the order xx, yy, zz, xy, yz, zx, and is positive in compression. In the tables it is multiplied by −0.1 and resolved on the load. It is the true stress, and the strain is the engineering one. Normal stresses first have the finite basis's offset taken off, which is 0.105 GPa, with tension positive, times the unstrained volume over the cell's own. The unstrained cell keeps a stress of -0.013 -0.001 -0.019 0.000 0.006 0.000 GPa, with tension positive and in the order xx, yy, zz, yz, xz, xy. Indices are the conventional cell's, and Cartesian directions refer to the frame that has x along a and y along b. The unstrained cell's last point was:

```
DAV:  14    -0.119017882021E+04   -0.63083E-08   -0.77307E-08 17112   0.510E-03
   1 F= -.11901788E+04 E0= -.11901788E+04  d E =0.000000E+00
  in kB      -0.91322    -1.03370    -0.85780     0.00000     0.00000    -0.05562
```

### The pull across (1 0 0)

In Cartesian axes the pull is along (0.99, 0.00, 0.12). Each step adds a strain of 3% to the last cell.

Step 1:

```
point 1
DAV:  12    -0.119006212974E+04    0.75582E-06   -0.78086E-06 22188   0.208E-02
   1 F= -.11900621E+04 E0= -.11900621E+04  d E =0.000000E+00
  in kB     -15.80389     2.09970    -0.15454     0.00000     0.00000    -2.44446
  largest force 58.4 meV/Å
point 2
DAV:  12    -0.119006856103E+04   -0.59102E-06   -0.36170E-06 19570   0.177E-02
   1 F= -.11900686E+04 E0= -.11900686E+04  d E =0.000000E+00
  in kB     -16.73577    -2.05066    -1.29720     0.00000     0.00000    -2.19364
  largest force 30.9 meV/Å
point 3
DAV:  11    -0.119007023894E+04   -0.69667E-06   -0.33009E-06 21510   0.230E-02
   1 F= -.11900702E+04 E0= -.11900702E+04  d E =0.000000E+00
  in kB     -16.70141    -1.21243    -1.17371     0.00000     0.00000    -1.99767
  largest force 10.7 meV/Å
point 4
DAV:   9    -0.119007013101E+04   -0.59946E-06   -0.56824E-06 21560   0.268E-02
   1 F= -.11900701E+04 E0= -.11900701E+04  d E =0.000000E+00
  in kB     -16.56064    -0.89195    -1.09008     0.00000     0.00000    -1.98432
  largest force 15.8 meV/Å
point 5
DAV:   9    -0.119007032676E+04   -0.50345E-06   -0.43436E-06 22750   0.262E-02
   1 F= -.11900703E+04 E0= -.11900703E+04  d E =0.000000E+00
  in kB     -16.58752    -0.99810    -1.06256     0.00000     0.00000    -2.02662
  largest force 5.4 meV/Å
point 6
DAV:   8    -0.119007029427E+04   -0.48176E-06   -0.54913E-06 22300   0.316E-02
   1 F= -.11900703E+04 E0= -.11900703E+04  d E =0.000000E+00
  in kB     -16.50636    -0.91244    -1.04988     0.00000     0.00000    -2.04361
  largest force 5.0 meV/Å
```

The last point's cell, positions and forces are:

```
  volume of cell :      749.34
      direct lattice vectors                 reciprocal lattice vectors
     0.000000006  4.219996613  0.000000001     0.028798435  0.236967015  0.003726039
    -1.323261388  0.000000000 10.227443948    -0.000014381 -0.000000000  0.097774280
    17.361724634 -2.109998331  0.002553604     0.057596868 -0.000000000  0.007452078

 POSITION                                       TOTAL-FORCE (eV/Angst)
 -----------------------------------------------------------------------------------
     11.86938      2.11000      9.15506         0.000864     -0.000000     -0.000105
     11.11119     -0.00000      2.02635        -0.002373      0.000000     -0.002555
     -0.27646      2.11000     10.16146        -0.000304      0.000000      0.000152
     13.41687     -0.00000      7.50848        -0.000754      0.000000     -0.000413
     13.35594      2.11000      2.08874         0.001266     -0.000000      0.001720
      9.57350      2.11000      3.67098         0.000009     -0.000000      0.001224
      9.62121     -0.00000      9.09883        -0.002229      0.000000     -0.002505
      5.87793      2.11000      1.03897         0.000803     -0.000000     -0.001006
     12.70556      2.11000      5.15599        -0.001560      0.000000      0.001876
     15.25618     -0.00000      0.52320        -0.001689      0.000000      0.000698
      0.17387      2.11000      6.54887         0.000864     -0.000000      0.003872
      2.88341      2.11000      8.17935         0.001561     -0.000000      0.002066
     16.91133      2.11000      2.13690        -0.000209      0.000000      0.001049
     15.84986      2.11000      8.12805         0.000092     -0.000000      0.002195
     14.79497     -0.00000      4.33753        -0.004236      0.000000     -0.002745
      2.78779      2.11000      2.95037         0.001486     -0.000000      0.002121
      2.95077     -0.00000      5.85062         0.002592     -0.000000      0.001117
      5.46765      2.11000      4.65655         0.002050     -0.000000     -0.001607
      8.17897      2.11000      6.85194         0.000659     -0.000000      0.004599
      7.14607     -0.00000      3.04092         0.000384     -0.000000     -0.002575
      6.03729     -0.00000      9.04089         0.001638     -0.000000     -0.001127
      3.44374     -0.00000      0.62964        -0.001174      0.000000     -0.000872
      9.03049      2.11000      0.42490         0.000624     -0.000000     -0.004040
     10.26769     -0.00000      6.03050        -0.000365      0.000000     -0.003138
 -----------------------------------------------------------------------------------
    total drift:                               -0.009461     -0.000340     -0.000664
```

Step 2:

```
point 1
DAV:  15    -0.118973761695E+04    0.10621E-05   -0.52975E-06 18850   0.206E-02
   1 F= -.11897376E+04 E0= -.11897376E+04  d E =0.000000E+00
  in kB     -29.71638     2.73462     0.35949    -0.00000    -0.00000    -3.96421
  largest force 69.6 meV/Å
point 2
DAV:  14    -0.118974132682E+04   -0.83851E-06   -0.21733E-06 20510   0.177E-02
   1 F= -.11897413E+04 E0= -.11897413E+04  d E =0.000000E+00
  in kB     -30.75335    -3.23640    -1.81850    -0.00000    -0.00000    -4.64407
  largest force 56.7 meV/Å
point 3
DAV:  13    -0.118974775643E+04   -0.54007E-06   -0.17611E-06 19400   0.194E-02
   1 F= -.11897478E+04 E0= -.11897478E+04  d E =0.000000E+00
  in kB     -30.78677    -1.30786    -1.54562    -0.00000    -0.00000    -3.45975
  largest force 17.5 meV/Å
point 4
DAV:  10    -0.118974779220E+04   -0.25948E-06   -0.44431E-06 21200   0.221E-02
   1 F= -.11897478E+04 E0= -.11897478E+04  d E =0.000000E+00
  in kB     -30.50655    -0.78819    -1.19316    -0.00000    -0.00000    -3.86836
  largest force 10.4 meV/Å
point 5
DAV:   8    -0.118974791562E+04    0.45430E-06   -0.70073E-06 25000   0.249E-02
   1 F= -.11897479E+04 E0= -.11897479E+04  d E =0.000000E+00
  in kB     -30.50956    -0.94704    -1.24978    -0.00000    -0.00000    -3.78779
  largest force 6.2 meV/Å
```

The last point's cell, positions and forces are:

```
  volume of cell :      762.00
      direct lattice vectors                 reciprocal lattice vectors
    -0.000000006  4.190859479 -0.000000001     0.027946995  0.238614538  0.003727089
    -1.355354448  0.000000000 10.162912637    -0.000078613  0.000000000  0.098386505
    17.889104655 -2.095429715  0.014293784     0.055893991  0.000000000  0.007454179

 POSITION                                       TOTAL-FORCE (eV/Angst)
 -----------------------------------------------------------------------------------
     12.23677      2.09543      9.11078         0.001636      0.000000     -0.000095
     11.44576      0.00000      2.01481        -0.000139     -0.000000     -0.000382
      1.03878      2.09543      0.01700        -0.000342     -0.000000     -0.000162
     13.83822      0.00000      7.49560        -0.000461     -0.000000      0.000214
     13.72918      2.09543      2.09449         0.002272      0.000000      0.001317
      9.85876      2.09543      3.62864         0.000573      0.000000     -0.000021
      9.95002      0.00000      9.04223        -0.002429     -0.000000     -0.001779
      6.07095      2.09543      0.97969         0.000640      0.000000     -0.000467
     13.07058      2.09543      5.14765        -0.001824     -0.000000     -0.000049
     15.71353      0.00000      0.55836         0.000332      0.000000      0.000168
      0.19857      2.09543      6.57792         0.001694      0.000000      0.000005
      2.94732      2.09543      8.09401         0.002970      0.000000     -0.000316
     17.37366      2.09543      2.17815         0.000816      0.000000     -0.000665
     16.34735      2.09543      8.12300         0.003847      0.000000     -0.000907
     15.17927      0.00000      4.36733        -0.000294     -0.000000     -0.000029
      2.96222      2.09543      2.93186        -0.003719     -0.000000      0.000991
      3.05120      0.00000      5.77707         0.005855      0.000000      0.000489
      5.65701      2.09543      4.60118        -0.000634     -0.000000      0.000522
      8.47998      2.09543      6.77782        -0.001291     -0.000000      0.002046
      7.36141      0.00000      2.99873         0.000420      0.000000     -0.000631
      6.26533      0.00000      8.95839        -0.004912     -0.000000      0.000132
      3.55127      0.00000      0.60666         0.001206      0.000000     -0.001284
      9.30172      2.09543      0.40432        -0.006128     -0.000000      0.000986
     10.58756      0.00000      5.98576        -0.000087     -0.000000     -0.000083
 -----------------------------------------------------------------------------------
    total drift:                               -0.003987     -0.000105     -0.001392
```

Step 3:

```
point 1
DAV:  14    -0.118922143920E+04    0.51958E-06   -0.53255E-06 19080   0.165E-02
   1 F= -.11892214E+04 E0= -.11892214E+04  d E =0.000000E+00
  in kB     -41.43408     2.85729    -0.73158    -0.00000    -0.00000    -5.16871
  largest force 88.8 meV/Å
point 2
DAV:  15    -0.118923131376E+04   -0.90651E-06   -0.45820E-06 20510   0.193E-02
   1 F= -.11892313E+04 E0= -.11892313E+04  d E =0.000000E+00
  in kB     -41.93176    -3.19990    -1.71704    -0.00000    -0.00000    -5.11578
  largest force 74.5 meV/Å
point 3
DAV:  13    -0.118923725081E+04   -0.22798E-06   -0.19154E-06 19820   0.178E-02
   1 F= -.11892373E+04 E0= -.11892373E+04  d E =0.000000E+00
  in kB     -42.06028    -1.16248    -1.49194    -0.00000    -0.00000    -5.04791
  largest force 21.7 meV/Å
point 4
DAV:  12    -0.118923733073E+04   -0.33011E-06   -0.21852E-06 19240   0.200E-02
   1 F= -.11892373E+04 E0= -.11892373E+04  d E =0.000000E+00
  in kB     -41.55486    -0.76006    -1.47002    -0.00000    -0.00000    -5.23994
  largest force 21.5 meV/Å
point 5
DAV:  12    -0.118923777582E+04   -0.68583E-07   -0.13169E-06 18170   0.180E-02
   1 F= -.11892378E+04 E0= -.11892378E+04  d E =0.000000E+00
  in kB     -41.80230    -0.97239    -1.42193    -0.00000    -0.00000    -5.11336
  largest force 9.9 meV/Å
point 6
DAV:  10    -0.118923783518E+04    0.66548E-06   -0.68988E-06 28430   0.263E-02
   1 F= -.11892378E+04 E0= -.11892378E+04  d E =0.000000E+00
  in kB     -41.64243    -0.88082    -1.39502    -0.00000    -0.00000    -5.16512
  largest force 9.4 meV/Å
point 7
DAV:  10    -0.118923766317E+04    0.36358E-06   -0.45570E-06 21640   0.255E-02
   1 F= -.11892377E+04 E0= -.11892377E+04  d E =0.000000E+00
  in kB     -41.59047    -0.97796    -1.44335    -0.00000    -0.00000    -5.12260
  largest force 14.6 meV/Å
point 8
DAV:   9    -0.118923779553E+04   -0.48762E-06   -0.45301E-06 20580   0.247E-02
   1 F= -.11892378E+04 E0= -.11892378E+04  d E =0.000000E+00
  in kB     -41.58232    -0.99708    -1.43524    -0.00000    -0.00000    -5.11581
  largest force 11.5 meV/Å
point 9
DAV:  10    -0.118923783978E+04   -0.72959E-06   -0.37874E-06 20050   0.214E-02
   1 F= -.11892378E+04 E0= -.11892378E+04  d E =0.000000E+00
  in kB     -41.72606    -1.03613    -1.46398    -0.00000    -0.00000    -5.04449
  largest force 16.4 meV/Å
```

The last point's cell, positions and forces are:

```
  volume of cell :      775.82
      direct lattice vectors                 reciprocal lattice vectors
    -0.000000006  4.166929336 -0.000000001     0.027119852  0.239984871  0.003735073
    -1.390823490 -0.000000000 10.098577936    -0.000118883  0.000000000  0.099007470
    18.433630464 -2.083464643  0.022134195     0.054239704  0.000000000  0.007470146

 POSITION                                       TOTAL-FORCE (eV/Angst)
 -----------------------------------------------------------------------------------
     12.60824      2.08346      9.05937         0.005015      0.000000     -0.005000
     11.78974      0.00000      1.98961         0.001391      0.000000      0.001940
      1.04232      2.08346      0.11754         0.002554      0.000000      0.001012
     14.26672      0.00000      7.48361        -0.002823     -0.000000      0.002401
     14.09887      2.08346      2.09276        -0.000010      0.000000      0.000926
     10.14429      2.08346      3.56064        -0.000774     -0.000000     -0.001605
     10.29198      0.00000      8.97605        -0.000938     -0.000000      0.000407
      6.25253      2.08346      0.92752         0.000205      0.000000     -0.000635
     13.43172      2.08346      5.13978         0.009080      0.000000     -0.001731
     16.19433      0.00000      0.59940         0.003447      0.000000     -0.003107
      0.22884      2.08346      6.62398        -0.002461     -0.000000      0.007751
      3.02731      2.08346      8.01291         0.002744      0.000000     -0.006871
     17.85609      2.08346      2.22143        -0.008047     -0.000000      0.002365
     16.87889      2.08346      8.12200        -0.001556     -0.000000     -0.001105
     15.55587      0.00000      4.39628        -0.007035     -0.000000     -0.014836
      3.13821      2.08346      2.92048         0.003297      0.000000      0.001702
      3.25327      0.00000      5.72490        -0.009720     -0.000000     -0.001458
      5.86963      2.08346      4.54836        -0.003112     -0.000000      0.000726
      8.77011      2.08346      6.69276         0.007298      0.000000      0.010009
      7.59037      0.00000      2.93753         0.000675      0.000000     -0.002065
      6.46123      0.00000      8.86647         0.007533      0.000000      0.004770
      3.65905      0.00000      0.59604         0.000868      0.000000      0.002870
      9.55985      2.08346      0.35644        -0.002296     -0.000000     -0.002169
     10.89002      0.00000      5.92116        -0.005333     -0.000000      0.003702
 -----------------------------------------------------------------------------------
    total drift:                                0.005780      0.000315     -0.000525
```

Step 4:

```
point 1
DAV:  16    -0.118849969279E+04    0.11410E-05   -0.59973E-06 24640   0.244E-02
   1 F= -.11884997E+04 E0= -.11884997E+04  d E =0.000000E+00
  in kB     -59.76572   -10.14695   -10.46466    -0.00000    -0.00000    -5.84992
  largest force 259.8 meV/Å
point 2
DAV:  15    -0.118855299344E+04   -0.88430E-06   -0.72108E-06 21280   0.235E-02
   1 F= -.11885530E+04 E0= -.11885530E+04  d E =0.000000E+00
  in kB     -46.67754    -1.39006    -1.21036    -0.00000    -0.00000    -5.84444
  largest force 189.2 meV/Å
point 3
DAV:  17    -0.118857014822E+04    0.14606E-06   -0.10237E-06 18950   0.114E-02
   1 F= -.11885701E+04 E0= -.11885701E+04  d E =0.000000E+00
  in kB     -47.71061     2.97428     1.22650    -0.00000    -0.00000    -6.77270
  largest force 108.4 meV/Å
point 4
DAV:  14    -0.118858042747E+04   -0.91752E-06   -0.32905E-06 19870   0.188E-02
   1 F= -.11885804E+04 E0= -.11885804E+04  d E =0.000000E+00
  in kB     -50.67858    -1.93113    -2.12329    -0.00000    -0.00000    -5.61459
  largest force 73.7 meV/Å
point 5
DAV:  14    -0.118858489600E+04   -0.34249E-06   -0.24067E-06 20200   0.195E-02
   1 F= -.11885849E+04 E0= -.11885849E+04  d E =0.000000E+00
  in kB     -49.10457    -2.57607    -2.37278    -0.00000    -0.00000    -5.90027
  largest force 66.9 meV/Å
point 6
DAV:  15    -0.118858847883E+04   -0.71796E-06   -0.15425E-06 19490   0.155E-02
   1 F= -.11885885E+04 E0= -.11885885E+04  d E =0.000000E+00
  in kB     -47.03670    -0.76458    -1.48671    -0.00000    -0.00000    -5.72820
  largest force 58.7 meV/Å
point 7
DAV:  14    -0.118859187881E+04   -0.73642E-06   -0.35422E-06 20750   0.185E-02
   1 F= -.11885919E+04 E0= -.11885919E+04  d E =0.000000E+00
  in kB     -46.78825    -0.16375    -0.81205    -0.00000    -0.00000    -5.34568
  largest force 31.4 meV/Å
point 8
DAV:  13    -0.118859323179E+04   -0.61424E-06   -0.16138E-06 19930   0.152E-02
   1 F= -.11885932E+04 E0= -.11885932E+04  d E =0.000000E+00
  in kB     -47.25284    -1.11048    -1.50167    -0.00000    -0.00000    -5.60563
  largest force 25.1 meV/Å
point 9
DAV:  11    -0.118859331102E+04   -0.15843E-06   -0.17806E-06 19220   0.151E-02
   1 F= -.11885933E+04 E0= -.11885933E+04  d E =0.000000E+00
  in kB     -47.32059    -1.12931    -1.52095    -0.00000    -0.00000    -5.57145
  largest force 21.1 meV/Å
point 10
DAV:  11    -0.118859333269E+04   -0.93962E-06   -0.59057E-06 21950   0.227E-02
   1 F= -.11885933E+04 E0= -.11885933E+04  d E =0.000000E+00
  in kB     -46.68397    -0.97201    -1.47674    -0.00000    -0.00000    -5.39524
  largest force 25.4 meV/Å
point 11
DAV:  12    -0.118859362087E+04   -0.42260E-06   -0.11294E-06 18860   0.146E-02
   1 F= -.11885936E+04 E0= -.11885936E+04  d E =0.000000E+00
  in kB     -46.58093    -0.83793    -1.32947    -0.00000    -0.00000    -5.39589
  largest force 10.7 meV/Å
```

The last point's cell, positions and forces are:

```
  volume of cell :      786.95
      direct lattice vectors                 reciprocal lattice vectors
    -0.000000005  4.149257425 -0.000000001     0.026294265  0.241006980  0.003988795
    -1.513041168 -0.000000000  9.974016457     0.000662532  0.000000000  0.100361017
    19.034615146 -2.074628687 -0.125656683     0.052588530  0.000000000  0.007977590

 POSITION                                       TOTAL-FORCE (eV/Angst)
 -----------------------------------------------------------------------------------
     12.89450      2.07463      8.86973         0.005326      0.000000     -0.003824
     12.18727      0.00000      1.83940        -0.003123     -0.000000      0.008575
      1.12022      2.07463      0.30844        -0.001663     -0.000000     -0.002617
     14.60328      0.00000      7.37632         0.001257      0.000000     -0.003147
     14.48202      2.07463      1.98169         0.005876      0.000000      0.003682
     10.46174      2.07463      3.30101        -0.001799     -0.000000      0.001403
     10.59865      0.00000      8.75893        -0.004361     -0.000000     -0.002630
      6.35897      2.07463      0.72928         0.000634      0.000000      0.000131
     13.77494      2.07463      5.02230        -0.004976     -0.000000     -0.003239
     16.80714      0.00000      0.60660        -0.003343     -0.000000     -0.004103
      0.00533      2.07463      6.65810        -0.006765     -0.000000      0.008223
      2.95689      2.07463      7.76000         0.001660      0.000000      0.005234
     18.44033      2.07463      2.22589         0.001422      0.000000     -0.009865
     17.33294      2.07463      8.04435         0.001465      0.000000     -0.007889
     15.91640      0.00000      4.33137         0.005732      0.000000     -0.007434
      3.34873      2.07463      2.90250         0.003635      0.000000      0.001990
      3.73136      0.00000      5.59787         0.008840      0.000000      0.003055
      6.25845      2.07463      4.37971        -0.000957      0.000000      0.010047
      9.02361      2.07463      6.45233        -0.008610     -0.000000      0.000674
      7.87570      0.00000      2.65800        -0.004606     -0.000000      0.008042
      6.48721      0.00000      8.52776        -0.006131     -0.000000     -0.003923
      3.75986      0.00000      0.53374        -0.003786     -0.000000     -0.004725
      9.73334      2.07463      0.10762         0.005115      0.000000      0.002190
     11.14734      0.00000      5.68127         0.009160      0.000000      0.000149
 -----------------------------------------------------------------------------------
    total drift:                                0.005398      0.000003      0.003362
```

Step 5:

```
point 1
DAV:  14    -0.118778439852E+04    0.31265E-06   -0.72837E-06 18990   0.200E-02
   1 F= -.11877844E+04 E0= -.11877844E+04  d E =0.000000E+00
  in kB     -63.21730   -10.00195   -10.45178     0.00000     0.00000    -6.08865
  largest force 256.7 meV/Å
point 2
DAV:  17    -0.118787310390E+04   -0.53053E-06   -0.39390E-06 20200   0.183E-02
   1 F= -.11878731E+04 E0= -.11878731E+04  d E =0.000000E+00
  in kB     -48.39906    -0.85591    -1.11129     0.00000     0.00000    -6.63223
  largest force 138.8 meV/Å
point 3
DAV:  17    -0.118789382651E+04   -0.62442E-06   -0.19990E-06 19180   0.158E-02
   1 F= -.11878938E+04 E0= -.11878938E+04  d E =0.000000E+00
  in kB     -46.47780     1.65442     0.45278     0.00000    -0.00000    -5.33842
  largest force 124.6 meV/Å
point 4
DAV:  17    -0.118791726945E+04   -0.35205E-06   -0.11207E-06 19230   0.134E-02
   1 F= -.11879173E+04 E0= -.11879173E+04  d E =0.000000E+00
  in kB     -45.52859    -0.19541    -1.02581     0.00000     0.00000    -4.28510
  largest force 115.0 meV/Å
point 5
DAV:  16    -0.118792060223E+04   -0.11712E-05   -0.36059E-06 20220   0.188E-02
   1 F= -.11879206E+04 E0= -.11879206E+04  d E =0.000000E+00
  in kB     -45.50520    -3.83098    -3.84921     0.00000     0.00000    -5.92906
  largest force 153.0 meV/Å
point 6
DAV:  15    -0.118794682137E+04   -0.22609E-06   -0.20569E-06 19910   0.163E-02
   1 F= -.11879468E+04 E0= -.11879468E+04  d E =0.000000E+00
  in kB     -42.92917    -2.18552    -2.49557     0.00000     0.00000    -4.20367
  largest force 112.4 meV/Å
point 7
DAV:  14    -0.118794734187E+04   -0.11089E-05   -0.43318E-06 19710   0.227E-02
   1 F= -.11879473E+04 E0= -.11879473E+04  d E =0.000000E+00
  in kB     -41.73855     0.54424    -0.64686     0.00000     0.00000    -5.28733
  largest force 109.2 meV/Å
point 8
DAV:  14    -0.118795820967E+04   -0.10964E-05   -0.33808E-06 20060   0.190E-02
   1 F= -.11879582E+04 E0= -.11879582E+04  d E =0.000000E+00
  in kB     -41.23121    -0.01527    -0.34134     0.00000     0.00000    -5.12863
  largest force 52.0 meV/Å
point 9
DAV:  14    -0.118795643051E+04   -0.87294E-06   -0.30091E-06 20070   0.210E-02
   1 F= -.11879564E+04 E0= -.11879564E+04  d E =0.000000E+00
  in kB     -40.39000    -1.71068    -1.34441     0.00000     0.00000    -4.96791
  largest force 79.3 meV/Å
point 10
DAV:  14    -0.118796186173E+04   -0.82685E-06   -0.23839E-06 19440   0.198E-02
   1 F= -.11879619E+04 E0= -.11879619E+04  d E =0.000000E+00
  in kB     -41.77675    -1.06105    -1.72303     0.00000     0.00000    -5.11403
  largest force 19.7 meV/Å
point 11
DAV:  12    -0.118796300130E+04   -0.20125E-06   -0.28992E-06 19890   0.226E-02
   1 F= -.11879630E+04 E0= -.11879630E+04  d E =0.000000E+00
  in kB     -40.87027    -0.99236    -1.05728     0.00000     0.00000    -5.03141
  largest force 37.0 meV/Å
point 12
DAV:  12    -0.118796478403E+04   -0.97691E-06   -0.10849E-05 30770   0.302E-02
   1 F= -.11879648E+04 E0= -.11879648E+04  d E =0.000000E+00
  in kB     -40.44337    -0.69447    -0.59172     0.00000     0.00000    -5.10299
  largest force 38.8 meV/Å
point 13
DAV:  11    -0.118796622781E+04   -0.19230E-07   -0.47265E-06 22740   0.189E-02
   1 F= -.11879662E+04 E0= -.11879662E+04  d E =0.000000E+00
  in kB     -41.04646    -0.93969    -1.43876     0.00000     0.00000    -5.12258
  largest force 21.3 meV/Å
point 14
DAV:  13    -0.118796787851E+04   -0.10057E-05   -0.44069E-06 21550   0.268E-02
   1 F= -.11879679E+04 E0= -.11879679E+04  d E =0.000000E+00
  in kB     -40.45213    -1.20054    -2.05176     0.00000     0.00000    -4.96178
  largest force 46.1 meV/Å
point 15
DAV:  16    -0.118796947087E+04   -0.11556E-05   -0.18865E-06 20440   0.167E-02
   1 F= -.11879695E+04 E0= -.11879695E+04  d E =0.000000E+00
  in kB     -39.32527    -1.61130    -2.45881     0.00000     0.00000    -4.78287
  largest force 47.0 meV/Å
point 16
DAV:  15    -0.118796978198E+04   -0.33018E-06   -0.37492E-06 20860   0.190E-02
   1 F= -.11879698E+04 E0= -.11879698E+04  d E =0.000000E+00
  in kB     -40.19268    -1.19199    -1.63408     0.00000     0.00000    -5.00386
  largest force 16.9 meV/Å
point 17
DAV:  12    -0.118797122033E+04   -0.10422E-05   -0.96787E-06 23270   0.271E-02
   1 F= -.11879712E+04 E0= -.11879712E+04  d E =0.000000E+00
  in kB     -39.55843    -0.77086    -1.03378     0.00000     0.00000    -4.87088
  largest force 28.9 meV/Å
point 18
DAV:  13    -0.118797122246E+04   -0.43753E-06   -0.10083E-05 19780   0.223E-02
   1 F= -.11879712E+04 E0= -.11879712E+04  d E =0.000000E+00
  in kB     -39.52846    -0.73677    -1.00770    -0.00000    -0.00000    -4.88430
  largest force 28.1 meV/Å
point 19
DAV:  11    -0.118797161283E+04   -0.36115E-06   -0.20851E-06 18800   0.195E-02
   1 F= -.11879716E+04 E0= -.11879716E+04  d E =0.000000E+00
  in kB     -39.61482    -0.98897    -1.41284    -0.00000    -0.00000    -4.85691
  largest force 6.2 meV/Å
```

The last point's cell, positions and forces are:

```
  volume of cell :      799.79
      direct lattice vectors                 reciprocal lattice vectors
    -0.000000000  4.177314710  0.000000000     0.025516719  0.239388236  0.003986040
    -1.526340379  0.000000000  9.770900455     0.000333847 -0.000000000  0.102396864
    19.604980383 -2.088657355 -0.063918629     0.051033439 -0.000000000  0.007972080

 POSITION                                       TOTAL-FORCE (eV/Angst)
 -----------------------------------------------------------------------------------
     13.14144      2.08866      8.78855        -0.001135      0.000000      0.001637
     12.80329     -0.00000      1.99719        -0.000493     -0.000000     -0.000162
      0.99277      2.08866      0.46747         0.001972      0.000000      0.000503
     15.06257      0.00000      7.52278        -0.001736      0.000000      0.001106
     15.02566      2.08866      2.13564         0.001704     -0.000000     -0.000986
     10.92227      2.08866      3.08921        -0.002557      0.000000      0.001991
     10.91031      0.00000      8.77794         0.001072      0.000000     -0.000009
      6.43687      2.08866      0.54186        -0.001869      0.000000      0.002174
     14.10924      2.08866      5.14628        -0.001145     -0.000000     -0.000206
     17.32793      0.00000      0.87491        -0.004596      0.000000      0.002790
     -0.01758      2.08866      7.01744        -0.000655     -0.000000     -0.000449
      3.51588      2.08866      7.35606         0.001070     -0.000000     -0.000669
     18.81428      2.08866      2.52712        -0.005988      0.000000      0.001511
     17.67270      2.08866      8.15117        -0.000394      0.000000      0.002496
     16.26967      0.00000      4.55424         0.001132     -0.000000     -0.000194
      3.65680      2.08866      2.47808         0.001465     -0.000000     -0.003509
      4.40430      0.00000      5.33195         0.000674     -0.000000     -0.005156
      6.84819      2.08866      4.11683        -0.000903      0.000000      0.001939
      9.16920      2.08866      6.31044         0.002816     -0.000000     -0.004251
      8.28839     -0.00000      2.29549         0.003252      0.000000      0.001146
      6.34723      0.00000      8.07577         0.002297     -0.000000     -0.003232
      3.71518      0.00000      0.21463         0.002160     -0.000000     -0.002055
      8.27964      2.08866      9.68451         0.000560      0.000000      0.001234
     11.29609      0.00000      5.60138         0.001297      0.000000      0.002351
 -----------------------------------------------------------------------------------
    total drift:                               -0.004570     -0.000045      0.002834
```

The table follows the longest of each kind of bond that the unstrained crystal has, which are the contacts within 1.2 times an atom's nearest distance and under 1 Å longer than the sum of the covalent radii. Together, the steps are:

| strain (%) | stress (GPa) | energy (meV/atom) | volume (Å³/atom) | space group | longest Bi–Bi (Å) | longest Bi–Er (Å) | longest Bi–Sb (Å) | longest Er–Sb (Å) |
| --- | --- | --- | --- | --- | --- | --- | --- | --- |
| 0.00 | -0.012 | 0.00 | 30.770 | Cm | 3.791 | 3.647 | 3.335 | 3.186 |
| 3.00 | 1.574 | 4.52 | 31.223 | Cm | 3.950 | 3.730 | 3.368 | 3.165 |
| 6.09 | 2.998 | 17.95 | 31.750 | Cm | 4.132 | 3.874 | 3.403 | 3.150 |
| 9.28 | 4.135 | 39.21 | 32.326 | Cm | 4.321 | 4.031 | 3.461 | 3.134 |
| 12.57 | 4.623 | 66.05 | 32.790 | Cm | 4.489 | 4.193 | 3.650 | 3.097 |
| 15.96 | 3.926 | 91.97 | 33.325 | Cm | 5.173 | 4.970 | 4.206 | 3.138 |

In the relaxed steps the other five stresses stay within 0.033 GPa of the unstrained cell's. The first step's rise in stress over its strain is 52.9 GPa, where the elastic tensor, calculated separately, gives 53.5 for a very small one. The work of a step is the mean of stress times volume at its two ends, times its logarithmic strain, summed over the components. Up to step 4 that comes to 65.4 meV per atom, against a rise in energy of 66.0.

The highest stress is 4.62 GPa, at step 4, so the peak lies at a strain between 9.3 and 16.0%. If the curve bends downwards, no step rises by more than the one before it, so the peak is at most 2 × 4.135 − 2.998 = 5.27 GPa. The strength is then 4.62 to 5.27 GPa. At step 5 the bond that has stretched most in proportion, which need not be the longest, is Bi–Bi, from 3.49 Å at rest to 5.17. By the last relaxed step a new bond has formed, Bi–Bi, from 4.37 Å at rest to 3.36, so the structure is rearranging and not only stretching. A contact that was no bond at rest counts as a new one once it comes from beyond 1.25 to within 1.15 times its atom's nearest distance at rest, or from beyond 1.5 to within 1.2, if it is then under 1 Å longer than the sum of the covalent radii.

### The pull along [0 0 1]

In Cartesian axes the pull is along (-0.12, 0.00, 0.99). Each step adds a strain of 3% to the last cell. At step 5 the stress fell when the relaxation started from the guess, so that run is set aside, and from that step on the listings are of runs without one.

Step 1:

```
point 1
DAV:  14    -0.119007435876E+04   -0.40427E-06   -0.61841E-06 18650   0.149E-02
   1 F= -.11900744E+04 E0= -.11900744E+04  d E =0.000000E+00
  in kB      -0.60956     0.34114   -14.51433     0.00000    -0.00000     2.24663
  largest force 49.5 meV/Å
point 2
DAV:  12    -0.119007780194E+04   -0.11971E-05   -0.34132E-06 20350   0.220E-02
   1 F= -.11900778E+04 E0= -.11900778E+04  d E =0.000000E+00
  in kB      -1.14858    -1.66914   -15.27017     0.00000    -0.00000     1.62013
  largest force 12.8 meV/Å
point 3
DAV:   9    -0.119007799943E+04   -0.47687E-06   -0.67084E-06 21360   0.264E-02
   1 F= -.11900780E+04 E0= -.11900780E+04  d E =0.000000E+00
  in kB      -1.26707    -1.00617   -15.04613     0.00000    -0.00000     1.65711
  largest force 9.0 meV/Å
point 4
DAV:  10    -0.119007813688E+04   -0.54622E-06   -0.29154E-06 19790   0.245E-02
   1 F= -.11900781E+04 E0= -.11900781E+04  d E =0.000000E+00
  in kB      -1.11441    -0.72396   -14.91220     0.00000    -0.00000     1.72753
  largest force 6.7 meV/Å
point 5
DAV:   9    -0.119007814853E+04   -0.38680E-06   -0.25520E-06 19180   0.240E-02
   1 F= -.11900781E+04 E0= -.11900781E+04  d E =0.000000E+00
  in kB      -1.05462    -1.03429   -14.97413     0.00000    -0.00000     1.70525
  largest force 7.2 meV/Å
```

The last point's cell, positions and forces are:

```
  volume of cell :      749.26
      direct lattice vectors                 reciprocal lattice vectors
     0.000000000  4.223119131  0.000000000     0.029914987  0.236791805  0.003640495
    -1.291785351  0.000000000 10.614968893     0.000138652 -0.000000000  0.094223461
    16.717024090 -2.111559566 -0.024599539     0.059829974 -0.000000000  0.007280990

 POSITION                                       TOTAL-FORCE (eV/Angst)
 -----------------------------------------------------------------------------------
     11.40705      2.11156      9.46837        -0.002379      0.000000      0.002068
     10.69173      0.00000      2.09345         0.001691      0.000000      0.000405
     -0.24856      2.11156     10.44100        -0.000233      0.000000      0.000107
     12.88078      0.00000      7.73519        -0.001639      0.000000      0.002414
     12.89691      2.11156      2.13743         0.003444      0.000000      0.001886
      9.22857      2.11156      3.83163         0.000212     -0.000000     -0.000502
      9.19967      0.00000      9.42321        -0.001089      0.000000      0.001083
      5.65571      2.11156      1.16364        -0.000754     -0.000000     -0.002513
     12.26649      2.11156      5.29345        -0.005226      0.000000      0.002237
     14.66672      0.00000      0.45212         0.002026      0.000000      0.004632
      0.16609      2.11156      6.76584         0.001033      0.000000      0.004505
      2.83160      2.11156      8.49865         0.001946     -0.000000     -0.005976
     16.32882      2.11156      2.06164         0.004483      0.000000      0.003229
     15.24513      2.11156      8.37582        -0.003214      0.000000      0.003101
     14.32035      0.00000      4.38981        -0.002319      0.000000      0.006367
      2.60862      2.11156      2.99866         0.001412     -0.000000     -0.000585
      2.84991      0.00000      6.16942        -0.002101     -0.000000     -0.006901
      5.21442      2.11156      4.81967         0.005478     -0.000000     -0.003892
      7.77297      2.11156      7.16992        -0.003784      0.000000      0.000862
      6.87410     -0.00000      3.18272         0.003248     -0.000000     -0.005754
      5.75232      0.00000      9.49479         0.000282     -0.000000     -0.004617
      3.32323      0.00000      0.67207         0.001605     -0.000000     -0.003658
      8.72666      2.11156      0.48935        -0.000688     -0.000000     -0.001296
      9.83013      0.00000      6.27377        -0.003436      0.000000      0.002799
 -----------------------------------------------------------------------------------
    total drift:                               -0.003261      0.000499     -0.007453
```

Step 2:

```
point 1
DAV:  14    -0.118979553549E+04    0.20204E-06   -0.67398E-06 18820   0.148E-02
   1 F= -.11897955E+04 E0= -.11897955E+04  d E =0.000000E+00
  in kB      -1.41366     0.68682   -26.10872     0.00000    -0.00000     3.29502
  largest force 68.6 meV/Å
point 2
DAV:  12    -0.118979926019E+04   -0.11140E-05   -0.48503E-06 21650   0.233E-02
   1 F= -.11897993E+04 E0= -.11897993E+04  d E =0.000000E+00
  in kB      -1.10820    -2.15249   -25.84009    -0.00000    -0.00000     3.10153
  largest force 25.3 meV/Å
point 3
DAV:  10    -0.118980047962E+04   -0.78761E-06   -0.55150E-06 21180   0.263E-02
   1 F= -.11898005E+04 E0= -.11898005E+04  d E =0.000000E+00
  in kB      -1.36217    -1.03159   -25.72101    -0.00000     0.00000     2.97912
  largest force 10.0 meV/Å
point 4
DAV:   9    -0.118980039755E+04   -0.43481E-07   -0.86252E-06 25340   0.259E-02
   1 F= -.11898004E+04 E0= -.11898004E+04  d E =0.000000E+00
  in kB      -1.26832    -0.94847   -25.78834    -0.00000    -0.00000     3.05486
  largest force 16.0 meV/Å
point 5
DAV:   8    -0.118980053183E+04    0.85645E-07   -0.10288E-05 26170   0.315E-02
   1 F= -.11898005E+04 E0= -.11898005E+04  d E =0.000000E+00
  in kB      -1.23412    -1.00385   -25.68290    -0.00000    -0.00000     3.00273
  largest force 4.2 meV/Å
```

The last point's cell, positions and forces are:

```
  volume of cell :      760.27
      direct lattice vectors                 reciprocal lattice vectors
     0.000000006  4.194847517  0.000000001     0.030170808  0.238387688  0.003610082
    -1.308571109 -0.000000000 10.936218891     0.000383792 -0.000000000  0.091485204
    16.580633573 -2.097423783 -0.069557818     0.060341616 -0.000000000  0.007220164

 POSITION                                       TOTAL-FORCE (eV/Angst)
 -----------------------------------------------------------------------------------
     11.26949      2.09742      9.71937         0.000917     -0.000000     -0.001429
     10.60834     -0.00000      2.14910        -0.001515      0.000000      0.000127
     -0.27935      2.09742     10.74122        -0.000570      0.000000      0.002265
     12.72317     -0.00000      7.94488         0.000197     -0.000000      0.000746
     12.82018      2.09742      2.19267        -0.000096      0.000000      0.000668
      9.16558      2.09742      3.93093         0.000669     -0.000000      0.000178
      9.06031     -0.00000      9.65983         0.000115     -0.000000     -0.000228
      5.62631      2.09742      1.20755        -0.000052      0.000000     -0.000842
     12.16745      2.09742      5.41518         0.000131      0.000000     -0.001664
     14.51945     -0.00000      0.40552         0.000080     -0.000000     -0.000348
      0.15101      2.09742      7.01516         0.000672     -0.000000     -0.000291
      2.83747      2.09742      8.69866         0.000461     -0.000000      0.001035
     16.19659      2.09742      2.00652         0.000243     -0.000000     -0.001220
     15.09086      2.09742      8.60122         0.000041      0.000000     -0.001365
     14.21428     -0.00000      4.48304        -0.001108      0.000000     -0.002227
      2.59096      2.09742      3.00013        -0.000410      0.000000     -0.000473
      2.80933     -0.00000      6.37768         0.000125     -0.000000      0.001106
      5.13635      2.09742      4.89312         0.000469     -0.000000      0.001273
      7.63765      2.09742      7.37772         0.003003     -0.000000      0.001020
      6.81547     -0.00000      3.26323        -0.003093      0.000000      0.002784
      5.67830     -0.00000      9.84566        -0.001307      0.000000      0.000850
      3.31422     -0.00000      0.66210        -0.000000      0.000000     -0.000221
      8.68826      2.09742      0.51934        -0.000998      0.000000     -0.001070
      9.69349     -0.00000      6.45634         0.002028     -0.000000     -0.000673
 -----------------------------------------------------------------------------------
    total drift:                               -0.000744      0.000189      0.000429
```

Step 3:

```
point 1
DAV:  14    -0.118938547372E+04   -0.60960E-06   -0.67332E-06 18750   0.149E-02
   1 F= -.11893855E+04 E0= -.11893855E+04  d E =0.000000E+00
  in kB      -1.57402     0.38869   -33.43980     0.00000    -0.00000     3.72613
  largest force 63.4 meV/Å
point 2
DAV:  13    -0.118939094155E+04   -0.73146E-06   -0.20999E-06 19600   0.173E-02
   1 F= -.11893909E+04 E0= -.11893909E+04  d E =0.000000E+00
  in kB      -1.24450    -2.02550   -32.97653     0.00000    -0.00000     4.00755
  largest force 21.6 meV/Å
point 3
DAV:  10    -0.118939219379E+04   -0.73019E-06   -0.47381E-06 21420   0.254E-02
   1 F= -.11893922E+04 E0= -.11893922E+04  d E =0.000000E+00
  in kB      -1.46527    -1.06751   -32.66067     0.00000    -0.00000     3.94533
  largest force 9.0 meV/Å
```

The last point's cell, positions and forces are:

```
  volume of cell :      770.89
      direct lattice vectors                 reciprocal lattice vectors
    -0.000000000  4.169775446  0.000000000     0.030471710  0.239821068  0.003590320
    -1.327521526  0.000000000 11.266919601     0.000649891 -0.000000000  0.088831977
    16.422818681 -2.084887723 -0.120148657     0.060943420 -0.000000000  0.007180641

 POSITION                                       TOTAL-FORCE (eV/Angst)
 -----------------------------------------------------------------------------------
     11.10764      2.08489      9.94024         0.001723     -0.000000     -0.001184
     10.51122      0.00000      2.23938         0.000300      0.000000      0.000270
     -0.31462      2.08489     11.06343         0.000694      0.000000      0.001800
     12.56090      0.00000      8.15899         0.000799     -0.000000     -0.001660
     12.72689      2.08489      2.26407        -0.000704     -0.000000     -0.000201
      9.08353      2.08489      4.04060        -0.003076      0.000000      0.000917
      8.89408     -0.00000      9.87079        -0.000866     -0.000000     -0.000176
      5.58634      2.08489      1.25877         0.003351      0.000000      0.005553
     12.06583      2.08489      5.54205         0.004834      0.000000      0.001219
     14.33251      0.00000      0.34845        -0.005128     -0.000000     -0.001816
      0.13883      2.08489      7.27460        -0.003014      0.000000      0.001537
      2.85574      2.08489      8.90393        -0.002519     -0.000000     -0.004204
     16.03393      2.08489      1.93726         0.003615     -0.000000     -0.000873
     14.92439      2.08489      8.83776         0.006286      0.000000      0.003019
     14.10548      0.00000      4.57774        -0.004011     -0.000000     -0.000981
      2.54279      2.08489      3.01048         0.006224     -0.000000     -0.006504
      2.76545     -0.00000      6.59477         0.004991      0.000000      0.002422
      5.02854      2.08489      4.94927         0.001510     -0.000000     -0.001677
      7.49421      2.08489      7.55946         0.004641      0.000000      0.002045
      6.74296      0.00000      3.34545        -0.004223      0.000000      0.000115
      5.58846     -0.00000     10.21206        -0.001751      0.000000      0.001370
      3.30119      0.00000      0.65648        -0.006896      0.000000      0.001005
      8.64651      2.08489      0.54772        -0.000496     -0.000000     -0.003545
      9.55668      0.00000      6.63445        -0.006284      0.000000      0.001549
 -----------------------------------------------------------------------------------
    total drift:                                0.000747     -0.000196     -0.008125
```

Step 4:

```
point 1
DAV:  14    -0.118890640325E+04   -0.53213E-06   -0.63819E-06 18720   0.153E-02
   1 F= -.11889064E+04 E0= -.11889064E+04  d E =0.000000E+00
  in kB      -1.80592    -0.02507   -35.51557     0.00000    -0.00000     4.08464
  largest force 74.3 meV/Å
point 2
DAV:  14    -0.118891592066E+04   -0.10311E-05   -0.44084E-06 20290   0.240E-02
   1 F= -.11889159E+04 E0= -.11889159E+04  d E =0.000000E+00
  in kB      -1.35409    -2.26009   -34.09634    -0.00000    -0.00000     4.20248
  largest force 29.2 meV/Å
point 3
DAV:  11    -0.118891784735E+04   -0.83098E-06   -0.35430E-06 20030   0.207E-02
   1 F= -.11889178E+04 E0= -.11889178E+04  d E =0.000000E+00
  in kB      -1.34459    -0.99954   -32.94165    -0.00000    -0.00000     3.93974
  largest force 14.3 meV/Å
point 4
DAV:  11    -0.118891781217E+04   -0.10693E-05   -0.32460E-06 20860   0.197E-02
   1 F= -.11889178E+04 E0= -.11889178E+04  d E =0.000000E+00
  in kB      -1.33374    -0.61985   -33.25056     0.00000    -0.00000     3.98543
  largest force 14.7 meV/Å
point 5
DAV:   9    -0.118891804066E+04   -0.41265E-06   -0.38434E-06 20560   0.227E-02
   1 F= -.11889180E+04 E0= -.11889180E+04  d E =0.000000E+00
  in kB      -1.31914    -0.98925   -33.24823    -0.00000    -0.00000     3.97206
  largest force 6.9 meV/Å
```

The last point's cell, positions and forces are:

```
  volume of cell :      781.17
      direct lattice vectors                 reciprocal lattice vectors
     0.000000006  4.149841259  0.000000001     0.030837369  0.240973073  0.003534508
    -1.330680771  0.000000000 11.609732873     0.000810149 -0.000000000  0.086227484
    16.231573631 -2.074920654 -0.152503555     0.061674738 -0.000000000  0.007069016

 POSITION                                       TOTAL-FORCE (eV/Angst)
 -----------------------------------------------------------------------------------
     10.93194      2.07492     10.07746         0.003236     -0.000000     -0.003969
     10.39236     -0.00000      2.44345        -0.000442      0.000000      0.001038
     -0.37393      2.07492     11.41906         0.000820     -0.000000      0.001071
     12.42160     -0.00000      8.36472         0.001202     -0.000000     -0.000886
     12.60829      2.07492      2.44786        -0.000294      0.000000     -0.001021
      8.94819      2.07492      4.19872         0.000205     -0.000000      0.001115
      8.72136     -0.00000     10.01926        -0.001167      0.000000      0.000583
      5.54897      2.07492      1.28835        -0.000618      0.000000      0.001341
     11.94926      2.07492      5.71480         0.000944     -0.000000     -0.001205
     14.03914     -0.00000      0.29668        -0.002047      0.000000     -0.001545
      0.18223      2.07492      7.58263        -0.002489      0.000000     -0.006415
      2.92081      2.07492      9.15486        -0.006575      0.000000      0.001768
     15.79245      2.07492      1.85785         0.000688     -0.000000      0.000111
     14.75473      2.07492      9.11683         0.005143     -0.000000     -0.002454
     13.99277     -0.00000      4.75621         0.002054     -0.000000     -0.002725
      2.46220      2.07492      2.99221        -0.000712      0.000000      0.002981
      2.77605     -0.00000      6.86171         0.001647     -0.000000      0.001737
      4.88191      2.07492      4.96831        -0.001058      0.000000      0.002450
      7.32573      2.07492      7.70198        -0.000978      0.000000      0.000600
      6.64378     -0.00000      3.41269         0.001683     -0.000000      0.000670
      5.53953     -0.00000     10.62011        -0.003300      0.000000     -0.000188
      3.26916     -0.00000      0.64862         0.000411     -0.000000      0.001003
      8.64575      2.07492      0.59419        -0.000171     -0.000000      0.002056
      9.40251     -0.00000      6.80802         0.001816     -0.000000      0.001885
 -----------------------------------------------------------------------------------
    total drift:                                0.003026     -0.000207      0.004572
```

Step 5:

```
point 1
DAV:  14    -0.118832581713E+04   -0.74506E-06   -0.81208E-06 18960   0.160E-02
   1 F= -.11883258E+04 E0= -.11883258E+04  d E =0.000000E+00
  in kB     -12.78822   -10.08531   -47.89950     0.00000    -0.00000     5.23600
  largest force 294.1 meV/Å
point 2
DAV:  17    -0.118845561236E+04   -0.58964E-06   -0.14300E-06 18870   0.152E-02
   1 F= -.11884556E+04 E0= -.11884556E+04  d E =0.000000E+00
  in kB      -2.03502    -1.23913   -32.43441     0.00000    -0.00000     3.98736
  largest force 91.0 meV/Å
point 3
DAV:  17    -0.118848228980E+04   -0.80646E-06   -0.20435E-06 18850   0.168E-02
   1 F= -.11884823E+04 E0= -.11884823E+04  d E =0.000000E+00
  in kB       0.00897    -0.02404   -26.36559    -0.00000     0.00000     2.90952
  largest force 93.5 meV/Å
point 4
DAV:  13    -0.118849136340E+04   -0.59073E-06   -0.20511E-06 20000   0.158E-02
   1 F= -.11884914E+04 E0= -.11884914E+04  d E =0.000000E+00
  in kB      -0.81633    -1.17077   -27.24124    -0.00000    -0.00000     3.02204
  largest force 44.4 meV/Å
point 5
DAV:  13    -0.118849544197E+04   -0.65704E-06   -0.62721E-06 22940   0.206E-02
   1 F= -.11884954E+04 E0= -.11884954E+04  d E =0.000000E+00
  in kB      -1.47615    -0.83939   -27.79175     0.00000    -0.00000     3.39369
  largest force 32.7 meV/Å
point 6
DAV:  14    -0.118849929662E+04   -0.67046E-06   -0.39653E-06 19330   0.166E-02
   1 F= -.11884993E+04 E0= -.11884993E+04  d E =0.000000E+00
  in kB      -1.94609    -0.95302   -26.91067     0.00000    -0.00000     3.24776
  largest force 38.9 meV/Å
point 7
DAV:  13    -0.118850077474E+04   -0.95071E-06   -0.99208E-06 21150   0.197E-02
   1 F= -.11885008E+04 E0= -.11885008E+04  d E =0.000000E+00
  in kB      -1.43120    -1.11898   -25.84355     0.00000     0.00000     2.70623
  largest force 40.2 meV/Å
point 8
DAV:  13    -0.118850142959E+04   -0.49453E-06   -0.43101E-06 21330   0.187E-02
   1 F= -.11885014E+04 E0= -.11885014E+04  d E =0.000000E+00
  in kB      -1.12027    -1.09555   -24.47020    -0.00000     0.00000     2.49211
  largest force 23.2 meV/Å
point 9
DAV:  16    -0.118849999876E+04   -0.72588E-06   -0.11351E-06 18410   0.112E-02
   1 F= -.11885000E+04 E0= -.11885000E+04  d E =0.000000E+00
  in kB      -0.85950    -1.01184   -22.92089    -0.00000     0.00000     2.41115
  largest force 38.8 meV/Å
point 10
DAV:  12    -0.118850025109E+04   -0.11827E-05   -0.55667E-06 20080   0.203E-02
   1 F= -.11885003E+04 E0= -.11885003E+04  d E =0.000000E+00
  in kB      -0.88673    -1.05171   -22.86653    -0.00000    -0.00000     2.66024
  largest force 59.6 meV/Å
point 11
DAV:  11    -0.118850174164E+04   -0.70859E-06   -0.41893E-06 20820   0.231E-02
   1 F= -.11885017E+04 E0= -.11885017E+04  d E =0.000000E+00
  in kB      -1.25325    -0.92205   -23.33699     0.00000     0.00000     2.52659
  largest force 13.2 meV/Å
```

The last point's cell, positions and forces are:

```
  volume of cell :      786.73
      direct lattice vectors                 reciprocal lattice vectors
     0.000000006  4.158295101  0.000000001     0.031674053  0.240483173  0.003088427
    -1.168624528 -0.000000000 11.985090308    -0.000049991 -0.000000000  0.083432127
    15.784869364 -2.079147575  0.009458066     0.063348106 -0.000000000  0.006176854

 POSITION                                       TOTAL-FORCE (eV/Angst)
 -----------------------------------------------------------------------------------
     10.72058      2.07915     10.15926        -0.002657      0.000000     -0.003148
     10.12438     -0.00000      2.95512        -0.001967      0.000000      0.005451
     -0.32370      2.07915     11.66248        -0.001679      0.000000     -0.001162
     12.29067     -0.00000      8.59669         0.004016     -0.000000     -0.000079
     12.29727      2.07915      2.89470         0.004312     -0.000000     -0.012516
      8.59707      2.07915      4.55870         0.001706     -0.000000      0.004669
      8.55942     -0.00000     10.18527        -0.008782      0.000000      0.006591
      5.42509      2.07915      1.39800        -0.004362      0.000000      0.007475
     11.72671      2.07915      6.04966         0.003789     -0.000000      0.003151
     13.39673     -0.00000      0.27993         0.002232     -0.000000     -0.002755
      0.57469      2.07915      7.94221        -0.002467      0.000000     -0.002293
      3.06050      2.07915      9.85287         0.006543     -0.000000      0.001425
     15.21373      2.07915      1.78507        -0.003635      0.000000      0.001425
     14.51962      2.07915      9.48988         0.000194      0.000000     -0.001878
     13.79837     -0.00000      5.20095        -0.002818      0.000000     -0.001262
      2.17477      2.07915      2.95144        -0.002631      0.000000      0.004837
      3.22384     -0.00000      7.56618         0.001589     -0.000000     -0.003159
      4.51589      2.07915      4.97115        -0.001488      0.000000      0.001664
      7.04523      2.07915      7.84001         0.003276     -0.000000     -0.000605
      6.38679     -0.00000      3.56880         0.001568     -0.000000      0.001570
      5.65473     -0.00000     11.28934         0.006694     -0.000000     -0.006422
      3.12987     -0.00000      0.70254         0.002705     -0.000000     -0.002974
      8.63989      2.07915      0.84375        -0.003620      0.000000      0.000958
      9.15375     -0.00000      7.06571        -0.002518      0.000000     -0.000962
 -----------------------------------------------------------------------------------
    total drift:                                0.006801      0.000124      0.005616
```

The table follows the longest of each kind of bond that the unstrained crystal has, which are the contacts within 1.2 times an atom's nearest distance and under 1 Å longer than the sum of the covalent radii. Together, the steps are:

| strain (%) | stress (GPa) | energy (meV/atom) | volume (Å³/atom) | space group | longest Bi–Bi (Å) | longest Bi–Er (Å) | longest Bi–Sb (Å) | longest Er–Sb (Å) |
| --- | --- | --- | --- | --- | --- | --- | --- | --- |
| 0.00 | -0.020 | 0.00 | 30.770 | Cm | 3.791 | 3.647 | 3.335 | 3.186 |
| 3.00 | 1.415 | 4.19 | 31.219 | Cm | 3.817 | 3.698 | 3.301 | 3.291 |
| 6.09 | 2.503 | 15.76 | 31.678 | Cm | 3.982 | 3.770 | 3.286 | 3.434 |
| 9.27 | 3.215 | 32.78 | 32.120 | Cm | 4.153 | 3.900 | 3.279 | 3.647 |
| 12.56 | 3.275 | 52.53 | 32.549 | Cm | 4.402 | 3.998 | 3.287 | 4.048 |
| 15.95 | 2.264 | 69.88 | 32.780 | Cm | 5.169 | 3.838 | 3.321 | 4.771 |

In the relaxed steps the other five stresses stay within 0.021 GPa of the unstrained cell's. The first step's rise in stress over its strain is 47.8 GPa, where the elastic tensor, calculated separately, gives 54.4 for a very small one. The work of a step is the mean of stress times volume at its two ends, times its logarithmic strain, summed over the components. Up to step 4 that comes to 51.7 meV per atom, against a rise in energy of 52.5.

The highest stress is 3.27 GPa, at step 4, so the peak lies at a strain between 9.3 and 16.0%. If the curve bends downwards, no step rises by more than the one before it, so the peak is at most 2 × 3.215 − 2.503 = 3.93 GPa. The strength is then 3.27 to 3.93 GPa. At step 5 the bond that has stretched most in proportion, which need not be the longest, is Er–Sb, from 3.18 Å at rest to 4.77.

### The pull along [0 1 0]

In Cartesian axes the pull is along (0.00, 1.00, 0.00). Each step adds a strain of 3% to the last cell. At step 5 the stress fell when the relaxation started from the guess, so that run is set aside, and from that step on the listings are of runs without one.

Step 1:

```
point 1
DAV:  12    -0.119004909338E+04    0.90182E-06   -0.89962E-06 23400   0.271E-02
   1 F= -.11900491E+04 E0= -.11900491E+04  d E =0.000000E+00
  in kB       0.98562   -17.43922    -0.29296    -0.00000    -0.00000     0.27030
  largest force 63.5 meV/Å
point 2
DAV:  12    -0.119005364359E+04   -0.66057E-06   -0.36534E-06 22200   0.205E-02
   1 F= -.11900536E+04 E0= -.11900536E+04  d E =0.000000E+00
  in kB      -1.17121   -18.82646    -0.96900    -0.00000    -0.00000    -0.31049
  largest force 33.3 meV/Å
point 3
DAV:  11    -0.119005448436E+04   -0.80333E-06   -0.27000E-06 23052   0.147E-02
   1 F= -.11900545E+04 E0= -.11900545E+04  d E =0.000000E+00
  in kB      -1.03189   -18.54398    -0.99227    -0.00000    -0.00000    -0.09126
  largest force 11.1 meV/Å
point 4
DAV:  10    -0.119005462198E+04   -0.13320E-06   -0.15171E-06 19536   0.177E-02
   1 F= -.11900546E+04 E0= -.11900546E+04  d E =0.000000E+00
  in kB      -0.82389   -18.48298    -0.81547    -0.00000    -0.00000     0.00338
  largest force 10.2 meV/Å
point 5
DAV:   8    -0.119005470344E+04    0.25664E-06   -0.77716E-06 27024   0.317E-02
   1 F= -.11900547E+04 E0= -.11900547E+04  d E =0.000000E+00
  in kB      -0.87321   -18.51460    -0.81813    -0.00000    -0.00000    -0.04475
  largest force 2.8 meV/Å
```

The last point's cell, positions and forces are:

```
  volume of cell :      745.38
      direct lattice vectors                 reciprocal lattice vectors
     0.000000007  4.382578300  0.000000001     0.030003722  0.228176186  0.003657801
    -1.244221664  0.000000000 10.205935334    -0.000275476 -0.000000000  0.097948617
    16.658887617 -2.191289175  0.046852288     0.060007443 -0.000000000  0.007315602

 POSITION                                       TOTAL-FORCE (eV/Angst)
 -----------------------------------------------------------------------------------
     11.41431      2.19129      9.14075        -0.001169      0.000000     -0.000162
     10.66548     -0.00000      2.07499         0.001562     -0.000000     -0.000345
     -0.16373      2.19129     10.03582         0.000710     -0.000000     -0.001045
     12.90225     -0.00000      7.50083         0.000686     -0.000000     -0.000309
     12.82075      2.19129      2.08509        -0.001551      0.000000     -0.002275
      9.18059      2.19129      3.71272        -0.000867      0.000000      0.000817
      9.25012     -0.00000      9.13130         0.000343     -0.000000      0.001859
      5.59866      2.19129      1.15454         0.000258     -0.000000      0.000209
     12.22547      2.19129      5.17886         0.000803     -0.000000     -0.002175
     14.65813     -0.00000      0.54265        -0.000843      0.000000     -0.001861
      0.16177      2.19129      6.46604         0.000268     -0.000000      0.000088
      2.86631      2.19129      8.19742         0.001174     -0.000000      0.000659
     16.27344      2.19129      2.12884        -0.000181      0.000000     -0.000790
     15.23420      2.19129      8.13173        -0.000875      0.000000     -0.000344
     14.24230     -0.00000      4.29866         0.000524     -0.000000     -0.002039
      2.57226      2.19129      2.94172        -0.000393      0.000000     -0.001492
      2.85133     -0.00000      5.89256         0.000273     -0.000000      0.001290
      5.24228      2.19129      4.71194        -0.000230      0.000000      0.001500
      7.83507      2.19129      6.91220        -0.000108     -0.000000      0.000984
      6.85974     -0.00000      3.07914        -0.000810      0.000000      0.001659
      5.78041     -0.00000      9.08647         0.000939     -0.000000      0.001486
      3.31003     -0.00000      0.64841        -0.000191      0.000000      0.000177
      8.65969      2.19129      0.46175        -0.000552      0.000000      0.000417
      9.85332     -0.00000      6.04114         0.000230     -0.000000      0.001692
 -----------------------------------------------------------------------------------
    total drift:                               -0.000725      0.000177      0.000558
```

Step 2:

```
point 1
DAV:  14    -0.118969498083E+04   -0.62291E-06   -0.78095E-06 18930   0.161E-02
   1 F= -.11896950E+04 E0= -.11896950E+04  d E =0.000000E+00
  in kB       1.55615   -32.02944     0.42099    -0.00000     0.00000     0.42132
  largest force 100.8 meV/Å
point 2
DAV:  13    -0.118970205978E+04   -0.96331E-06   -0.52028E-06 20570   0.192E-02
   1 F= -.11897021E+04 E0= -.11897021E+04  d E =0.000000E+00
  in kB      -1.34817   -33.65119    -0.85701     0.00000     0.00000    -0.03705
  largest force 29.7 meV/Å
point 3
DAV:  10    -0.118970319373E+04   -0.56478E-06   -0.45706E-06 21460   0.239E-02
   1 F= -.11897032E+04 E0= -.11897032E+04  d E =0.000000E+00
  in kB      -0.94609   -33.66376    -0.92137     0.00000     0.00000    -0.05723
  largest force 8.3 meV/Å
```

The last point's cell, positions and forces are:

```
  volume of cell :      750.84
      direct lattice vectors                 reciprocal lattice vectors
    -0.000000000  4.514055600 -0.000000000     0.030400718  0.221530280  0.003628882
    -1.207219288 -0.000000000 10.113400285    -0.000478746  0.000000000  0.098821565
    16.437474595 -2.257027800  0.079632183     0.060801435  0.000000000  0.007257763

 POSITION                                       TOTAL-FORCE (eV/Angst)
 -----------------------------------------------------------------------------------
     11.28114      2.25703      9.06134        -0.000041      0.000000     -0.003725
     10.52866      0.00000      2.09807         0.001302     -0.000000      0.003423
     -0.09514      2.25703      9.91383        -0.005035      0.000000     -0.000909
     12.76313     -0.00000      7.45405        -0.001341     -0.000000      0.000365
     12.63370      2.25703      2.06934         0.000165      0.000000     -0.002472
      9.04799      2.25703      3.70365         0.003414      0.000000     -0.000250
      9.15990      0.00000      9.08894         0.004093     -0.000000      0.004277
      5.48788      2.25703      1.19955         0.002633     -0.000000      0.001034
     12.07533      2.25703      5.16711        -0.000942     -0.000000      0.000460
     14.48329     -0.00000      0.57750         0.007973      0.000000     -0.002376
      0.15842      2.25703      6.39498        -0.000403     -0.000000      0.000918
      2.89633      2.25703      8.12362        -0.003053      0.000000     -0.005881
     16.06677      2.25703      2.14600        -0.001395      0.000000     -0.003034
     15.05421      2.25703      8.09940         0.005868      0.000000     -0.002551
     14.05002     -0.00000      4.27385        -0.006901      0.000000     -0.000575
      2.49153      2.25703      2.93108        -0.002243      0.000000     -0.002611
      2.81906     -0.00000      5.83153         0.004225     -0.000000      0.007050
      5.17988      2.25703      4.69924         0.000373     -0.000000      0.001889
      7.76148      2.25703      6.87488        -0.000536     -0.000000     -0.000171
      6.77080      0.00000      3.06597         0.002383      0.000000     -0.000965
      5.71790     -0.00000      9.02336        -0.000389     -0.000000      0.000080
      3.27059     -0.00000      0.63705        -0.000228     -0.000000      0.007048
      8.52885      2.25703      0.46742        -0.007690      0.000000     -0.002009
      9.73893      0.00000      5.99796        -0.002234     -0.000000      0.000986
 -----------------------------------------------------------------------------------
    total drift:                               -0.005981      0.000169     -0.006426
```

Step 3:

```
point 1
DAV:  14    -0.118916556146E+04   -0.70983E-06   -0.10132E-05 18560   0.168E-02
   1 F= -.11891656E+04 E0= -.11891656E+04  d E =0.000000E+00
  in kB       0.05150   -44.23929    -0.10750     0.00000     0.00000     0.11684
  largest force 99.1 meV/Å
point 2
DAV:  13    -0.118917452553E+04   -0.20003E-06   -0.25705E-06 19930   0.197E-02
   1 F= -.11891745E+04 E0= -.11891745E+04  d E =0.000000E+00
  in kB      -1.61214   -44.12845    -0.71650     0.00000     0.00000    -0.20473
  largest force 33.1 meV/Å
point 3
DAV:  13    -0.118917858105E+04   -0.42784E-06   -0.20553E-06 20310   0.193E-02
   1 F= -.11891786E+04 E0= -.11891786E+04  d E =0.000000E+00
  in kB      -1.27613   -43.43634    -0.76287     0.00000     0.00000    -0.09930
  largest force 40.0 meV/Å
point 4
DAV:  14    -0.118917708391E+04   -0.11495E-05   -0.82838E-06 21500   0.239E-02
   1 F= -.11891771E+04 E0= -.11891771E+04  d E =0.000000E+00
  in kB      -0.26888   -41.43158     0.27498     0.00000     0.00000     0.19436
  largest force 74.4 meV/Å
point 5
DAV:  14    -0.118918071559E+04   -0.69158E-06   -0.32430E-06 20220   0.166E-02
   1 F= -.11891807E+04 E0= -.11891807E+04  d E =0.000000E+00
  in kB      -1.12865   -43.07405    -0.85470     0.00000     0.00000    -0.02277
  largest force 16.3 meV/Å
point 6
DAV:  11    -0.118918161539E+04   -0.10971E-05   -0.33179E-06 19860   0.203E-02
   1 F= -.11891816E+04 E0= -.11891816E+04  d E =0.000000E+00
  in kB      -0.73844   -42.57773    -0.79434     0.00000     0.00000    -0.03378
  largest force 14.8 meV/Å
point 7
DAV:  13    -0.118917997116E+04   -0.95270E-06   -0.71397E-06 21280   0.253E-02
   1 F= -.11891800E+04 E0= -.11891800E+04  d E =0.000000E+00
  in kB      -0.05144   -41.47363    -0.48723     0.00000     0.00000     0.00252
  largest force 41.5 meV/Å
point 8
DAV:  12    -0.118918204738E+04   -0.10780E-05   -0.68713E-06 26040   0.243E-02
   1 F= -.11891820E+04 E0= -.11891820E+04  d E =0.000000E+00
  in kB      -0.73176   -42.44360    -0.81555     0.00000     0.00000    -0.02848
  largest force 6.6 meV/Å
```

The last point's cell, positions and forces are:

```
  volume of cell :      749.05
      direct lattice vectors                 reciprocal lattice vectors
    -0.000000007  4.649477300 -0.000000001     0.031208121  0.215077940  0.003605392
    -1.161689645  0.000000000 10.055535119    -0.000634000  0.000000000  0.099374472
    16.009670875 -2.324738625  0.102140190     0.062416242  0.000000000  0.007210785

 POSITION                                       TOTAL-FORCE (eV/Angst)
 -----------------------------------------------------------------------------------
     11.01511      2.32474      9.00346        -0.001788     -0.000000      0.002112
     10.25066      0.00000      2.14929        -0.000260     -0.000000     -0.003164
      0.02703      2.32474      9.79358        -0.005786     -0.000000     -0.003165
     12.49323      0.00000      7.41934         0.001334      0.000000     -0.000218
     12.30078      2.32474      2.05226         0.001790      0.000000      0.000204
      8.77232      2.32474      3.73487         0.002789      0.000000      0.002990
      8.95740      0.00000      9.10095         0.000756      0.000000      0.001384
      5.23172      2.32474      1.28260         0.002392      0.000000     -0.000388
     11.77213      2.32474      5.16364         0.002110      0.000000      0.000308
     14.15942      0.00000      0.60679         0.005181      0.000000     -0.000853
      0.19479      2.32474      6.32613        -0.003896     -0.000000     -0.000597
      2.95280      2.32474      8.02705        -0.000671     -0.000000      0.001760
     15.76744      2.32474      2.15364        -0.005441     -0.000000     -0.002844
     14.69704      2.32474      8.08312        -0.001677     -0.000000     -0.004708
     13.69570      0.00000      4.23567        -0.001491     -0.000000      0.001392
      2.29009      2.32474      3.05304        -0.000408     -0.000000     -0.004291
      2.65287      0.00000      5.57649        -0.002086     -0.000000     -0.001453
      5.04633      2.32474      4.73388         0.006218      0.000000      0.002196
      7.57398      2.32474      6.91427        -0.000429     -0.000000      0.000938
      6.57423      0.00000      3.07856         0.002439      0.000000      0.000281
      5.49606      0.00000      9.01132         0.000862      0.000000      0.003710
      3.20318      0.00000      0.53055         0.004657      0.000000      0.001794
      8.26269      2.32474      0.49326        -0.001625     -0.000000      0.002347
      9.49826      0.00000      5.99177        -0.004968     -0.000000      0.000265
 -----------------------------------------------------------------------------------
    total drift:                               -0.003916      0.000063     -0.005289
```

Step 4:

```
point 1
DAV:  15    -0.118854753452E+04   -0.60262E-06   -0.60508E-06 18010   0.140E-02
   1 F= -.11885475E+04 E0= -.11885475E+04  d E =0.000000E+00
  in kB      -1.42670   -50.33858     0.05266     0.00000     0.00000    -0.31363
  largest force 62.7 meV/Å
point 2
DAV:  14    -0.118855865108E+04   -0.69474E-06   -0.26312E-06 19950   0.194E-02
   1 F= -.11885587E+04 E0= -.11885587E+04  d E =0.000000E+00
  in kB      -1.23489   -48.83328    -0.20481     0.00000     0.00000    -0.10409
  largest force 31.8 meV/Å
point 3
DAV:  12    -0.118856078079E+04   -0.19748E-06   -0.22009E-06 19450   0.214E-02
   1 F= -.11885608E+04 E0= -.11885608E+04  d E =0.000000E+00
  in kB      -1.04656   -48.12428    -0.67023     0.00000     0.00000    -0.15394
  largest force 12.4 meV/Å
point 4
DAV:   9    -0.118856100907E+04    0.17318E-06   -0.90533E-06 24050   0.362E-02
   1 F= -.11885610E+04 E0= -.11885610E+04  d E =0.000000E+00
  in kB      -0.84964   -47.82491    -0.82469     0.00000     0.00000    -0.03712
  largest force 10.9 meV/Å
point 5
DAV:   9    -0.118856101389E+04   -0.34710E-06   -0.44699E-06 20170   0.285E-02
   1 F= -.11885610E+04 E0= -.11885610E+04  d E =0.000000E+00
  in kB      -0.85523   -47.96485    -0.86784     0.00000     0.00000    -0.02922
  largest force 10.8 meV/Å
point 6
DAV:   8    -0.118856104037E+04   -0.18125E-06   -0.11783E-05 31200   0.342E-02
   1 F= -.11885610E+04 E0= -.11885610E+04  d E =0.000000E+00
  in kB      -0.92001   -48.01713    -0.82750     0.00000     0.00000    -0.07361
  largest force 4.6 meV/Å
```

The last point's cell, positions and forces are:

```
  volume of cell :      750.10
      direct lattice vectors                 reciprocal lattice vectors
    -0.000000000  4.788961600 -0.000000000     0.032063130  0.208813535  0.003604241
    -1.129079219 -0.000000000 10.044227346    -0.000667913  0.000000000  0.099484593
    15.582475425 -2.394480800  0.104616521     0.064126260  0.000000000  0.007208482

 POSITION                                       TOTAL-FORCE (eV/Angst)
 -----------------------------------------------------------------------------------
     10.72569      2.39448      8.96157         0.000678     -0.000000      0.001645
      9.97390      0.00000      2.19826        -0.000593     -0.000000      0.000189
      0.09392      2.39448      9.72914        -0.001612      0.000000     -0.001273
     12.20968     -0.00000      7.38790         0.000992     -0.000000      0.000000
     11.96082      2.39448      2.02934        -0.000341      0.000000     -0.000277
      8.48914      2.39448      3.77078        -0.000388     -0.000000      0.000879
      8.73941     -0.00000      9.13048         0.000983      0.000000     -0.000086
      5.02253      2.39448      1.32399        -0.000451     -0.000000      0.000261
     11.46584      2.39448      5.15905         0.000841     -0.000000      0.000781
     13.79166     -0.00000      0.58558        -0.000143      0.000000     -0.000148
      0.20915      2.39448      6.29228         0.001357     -0.000000      0.000536
      3.00167      2.39448      7.96816         0.002251      0.000000     -0.002711
     -0.17365     -0.00000      1.99428        -0.000845     -0.000000      0.001309
     14.32505      2.39448      8.08365         0.000606      0.000000     -0.000646
     13.31738      0.00000      4.19892         0.000034     -0.000000      0.000103
      2.11455      2.39448      3.08442        -0.000979     -0.000000      0.000933
      2.55917     -0.00000      5.52832        -0.002833      0.000000     -0.003596
      4.90663      2.39448      4.76086        -0.000458     -0.000000      0.001022
      7.38151      2.39448      6.95986         0.001033     -0.000000      0.000057
      6.37304     -0.00000      3.07491         0.000153      0.000000     -0.001042
      5.29481     -0.00000      9.05799        -0.002916     -0.000000      0.000797
      3.12364     -0.00000      0.50192         0.000292     -0.000000      0.000237
      8.03623      2.39448      0.52898         0.002494     -0.000000      0.000785
      9.23294      0.00000      6.00038        -0.000155     -0.000000      0.000242
 -----------------------------------------------------------------------------------
    total drift:                               -0.002438     -0.000229      0.002711
```

Step 5:

```
point 1
DAV:  15    -0.118777785167E+04   -0.56405E-06   -0.69968E-06 17980   0.161E-02
   1 F= -.11877779E+04 E0= -.11877779E+04  d E =0.000000E+00
  in kB     -15.44281   -64.71053   -11.84507    -0.00000     0.00000     0.14577
  largest force 149.7 meV/Å
point 2
DAV:  13    -0.118788545731E+04   -0.75856E-06   -0.55932E-06 22040   0.283E-02
   1 F= -.11878855E+04 E0= -.11878855E+04  d E =0.000000E+00
  in kB      -5.55751   -54.37923    -2.03716     0.00000     0.00000    -0.37175
  largest force 80.9 meV/Å
point 3
DAV:  15    -0.118791772608E+04   -0.77760E-06   -0.22777E-06 19740   0.184E-02
   1 F= -.11879177E+04 E0= -.11879177E+04  d E =0.000000E+00
  in kB      -0.66757   -46.88724     1.36583     0.00000     0.00000    -0.31954
  largest force 49.9 meV/Å
point 4
DAV:  13    -0.118792555581E+04   -0.10254E-05   -0.33018E-06 19840   0.202E-02
   1 F= -.11879256E+04 E0= -.11879256E+04  d E =0.000000E+00
  in kB      -0.13636   -45.21630     0.41747     0.00000     0.00000    -0.33409
  largest force 22.0 meV/Å
point 5
DAV:  11    -0.118792692996E+04   -0.96153E-06   -0.70827E-06 23160   0.252E-02
   1 F= -.11879269E+04 E0= -.11879269E+04  d E =0.000000E+00
  in kB      -0.76458   -45.04095    -1.04886     0.00000     0.00000    -0.00931
  largest force 16.3 meV/Å
point 6
DAV:   9    -0.118792723967E+04    0.66603E-06   -0.86527E-06 26280   0.386E-02
   1 F= -.11879272E+04 E0= -.11879272E+04  d E =0.000000E+00
  in kB      -1.03542   -45.41711    -0.97309     0.00000     0.00000    -0.11423
  largest force 5.1 meV/Å
```

The last point's cell, positions and forces are:

```
  volume of cell :      746.73
      direct lattice vectors                 reciprocal lattice vectors
    -0.000000000  4.932630400 -0.000000000     0.033273336  0.202731589  0.003622668
    -1.096847647 -0.000000000 10.074283738    -0.000603611  0.000000000  0.099196921
    15.017098446 -2.466315200  0.091378690     0.066546672  0.000000000  0.007245335

 POSITION                                       TOTAL-FORCE (eV/Angst)
 -----------------------------------------------------------------------------------
     10.35767      2.46632      8.88773        -0.001469     -0.000000      0.001130
      9.58087      0.00000      2.28252         0.001177      0.000000     -0.001781
      0.13507      2.46632      9.76360         0.004324      0.000000     -0.000837
     11.85146      0.00000      7.33138         0.002379     -0.000000     -0.000028
     11.43939      2.46632      1.97495        -0.001848     -0.000000      0.000083
      8.08717      2.46632      3.84052         0.000879     -0.000000      0.001768
      8.49888      0.00000      9.19606         0.001491     -0.000000      0.001338
      4.78732      2.46632      1.31976        -0.004545      0.000000     -0.002292
     11.07440      2.46632      5.13661        -0.000718     -0.000000      0.000870
     13.23223     -0.00000      0.51955         0.001121     -0.000000      0.001970
      0.25216      2.46632      6.31913        -0.000486     -0.000000      0.002208
      3.05034      2.46632      7.96160        -0.003226     -0.000000      0.001633
     -0.16631     -0.00000      1.93265        -0.000197     -0.000000      0.003425
     13.82604      2.46632      8.13230        -0.001081      0.000000     -0.002329
     12.83144     -0.00000      4.13321        -0.000731     -0.000000      0.000066
      1.87139      2.46632      3.12047         0.000226      0.000000     -0.000233
      2.46106     -0.00000      5.54086         0.001512      0.000000     -0.000255
      4.66878      2.46632      4.76291        -0.000028      0.000000     -0.001422
      7.10828      2.46632      7.03844        -0.000894      0.000000     -0.000637
      6.11342      0.00000      3.04057         0.001322     -0.000000      0.002346
      5.08682     -0.00000      9.15040        -0.000064      0.000000     -0.002695
      3.00959     -0.00000      0.50509        -0.000410      0.000000     -0.000115
      7.80349      2.46632      0.57873         0.000467      0.000000     -0.003016
      8.86496     -0.00000      6.03486         0.000800      0.000000     -0.001196
 -----------------------------------------------------------------------------------
    total drift:                               -0.000692     -0.000706     -0.003574
```

The table follows the longest of each kind of bond that the unstrained crystal has, which are the contacts within 1.2 times an atom's nearest distance and under 1 Å longer than the sum of the covalent radii. Together, the steps are:

| strain (%) | stress (GPa) | energy (meV/atom) | volume (Å³/atom) | space group | longest Bi–Bi (Å) | longest Bi–Er (Å) | longest Bi–Sb (Å) | longest Er–Sb (Å) |
| --- | --- | --- | --- | --- | --- | --- | --- | --- |
| 0.00 | -0.001 | 0.00 | 30.770 | Cm | 3.791 | 3.647 | 3.335 | 3.186 |
| 3.00 | 1.748 | 5.17 | 31.057 | Cm | 3.780 | 3.585 | 3.380 | 3.154 |
| 6.09 | 3.263 | 19.82 | 31.285 | Cm | 3.746 | 3.528 | 3.428 | 3.142 |
| 9.27 | 4.141 | 41.53 | 31.210 | Cm | 3.758 | 3.585 | 3.478 | 3.179 |
| 12.55 | 4.699 | 67.41 | 31.254 | C2/m | 3.810 | 3.610 | 3.504 | 3.227 |
| 15.93 | 4.438 | 93.82 | 31.114 | C2/m | 3.825 | 3.615 | 3.486 | 3.277 |

In the relaxed steps the other five stresses stay within 0.017 GPa of the unstrained cell's. The first step's rise in stress over its strain is 58.3 GPa, where the elastic tensor, calculated separately, gives 63.1 for a very small one. The work of a step is the mean of stress times volume at its two ends, times its logarithmic strain, summed over the components. Up to step 4 that comes to 66.6 meV per atom, against a rise in energy of 67.4.

The highest stress is 4.70 GPa, at step 4, so the peak lies at a strain between 9.3 and 15.9%. If the curve bends downwards, no step rises by more than the one before it, so the peak is at most 2 × 4.699 − 4.141 = 5.26 GPa. The strength is then 4.70 to 5.26 GPa. At step 5 the bond that has stretched most in proportion, which need not be the longest, is Bi–Bi, from 3.23 Å at rest to 3.77. By the last relaxed step a new bond has formed, Bi–Bi, from 4.16 Å at rest to 3.48, so the structure is rearranging and not only stretching. A contact that was no bond at rest counts as a new one once it comes from beyond 1.25 to within 1.15 times its atom's nearest distance at rest, or from beyond 1.5 to within 1.2, if it is then under 1 Å longer than the sum of the covalent radii.

### The shear on (−1 0 0) along [0 1 0]

In Cartesian axes the plane's normal is (-0.99, 0.00, -0.12), and the side that it faces slides along (0.00, 1.00, 0.00). Each step adds a strain of 4% to the last cell. Step 3, where the stress falls, started without a guess.

Step 1:

```
point 1
DAV:  13    -0.119007257661E+04    0.72415E-06   -0.22249E-06 20424   0.171E-02
   1 F= -.11900726E+04 E0= -.11900726E+04  d E =0.000000E+00
  in kB      -0.70268    -0.65914    -0.56303    11.25749     1.22230     0.08793
  largest force 48.2 meV/Å
point 2
DAV:  11    -0.119007469601E+04   -0.66140E-06   -0.29849E-06 21036   0.167E-02
   1 F= -.11900747E+04 E0= -.11900747E+04  d E =0.000000E+00
  in kB      -0.86058    -1.08690    -0.88015    11.18364     1.40794    -0.15440
  largest force 14.7 meV/Å
point 3
DAV:  10    -0.119007490461E+04   -0.56160E-06   -0.38147E-06 21096   0.197E-02
   1 F= -.11900749E+04 E0= -.11900749E+04  d E =0.000000E+00
  in kB      -0.91080    -1.06669    -0.88686    11.02052     1.36327    -0.06188
  largest force 14.3 meV/Å
point 4
DAV:   9    -0.119007495447E+04   -0.53491E-06   -0.42490E-06 22416   0.217E-02
   1 F= -.11900750E+04 E0= -.11900750E+04  d E =0.000000E+00
  in kB      -0.94740    -1.00217    -0.86597    11.07088     1.38417    -0.04018
  largest force 6.0 meV/Å
```

The last point's cell, positions and forces are:

```
  volume of cell :      740.31
      direct lattice vectors                 reciprocal lattice vectors
     0.001862788  4.255562590 -0.015004074     0.038823548  0.234989597  0.005682377
    -1.284892399 -0.036900164 10.304709001    -0.000047612  0.000342154  0.097038301
    16.879911216 -2.789234077  0.018116986     0.059234109  0.000000112  0.007385891

 POSITION                                       TOTAL-FORCE (eV/Angst)
 -----------------------------------------------------------------------------------
     11.54693      1.61269      9.20623         0.001358      0.003180     -0.001271
     10.80157     -0.45534      2.05551         0.000798     -0.000675     -0.000307
     -0.22855      2.07692     10.15048        -0.000449     -0.000365      0.000941
     13.03868     -0.54512      7.53902         0.000239     -0.000162      0.000154
     13.00284      1.63560      2.08171        -0.001445     -0.000657      0.000332
      9.31427      1.70491      3.72326         0.000435     -0.000114     -0.000878
      9.33817     -0.47840      9.18212         0.001211      0.000307      0.000077
      5.70106      1.87428      1.11349        -0.000319      0.000453     -0.000648
     12.38056      1.61991      5.17416         0.001153      0.000387      0.000949
     14.83692     -0.54630      0.50011        -0.001063     -0.000455      0.000298
      0.15886      2.13921      6.52686         0.000446      0.004040     -0.003142
      2.82802      1.92719      8.26497        -0.003659     -0.001333      0.004501
     16.48385     -2.67516      2.12127        -0.000870     -0.000519     -0.000728
     15.41503      1.46162      8.15738         0.000897      0.000562     -0.002850
     14.43971     -0.51654      4.30800        -0.001254     -0.000526     -0.001405
      2.64821      1.99178      2.97722        -0.000756     -0.003079      0.000792
      2.88129     -0.19606      5.93570         0.001796     -0.002656      0.003119
      5.30084      1.85652      4.72628         0.000089      0.002068     -0.000114
      7.91450      1.67470      6.95078         0.000710      0.000157      0.000427
      6.94523     -0.30021      3.10045         0.000623     -0.000346     -0.000272
      5.83716     -0.42217      9.15408        -0.000493      0.000424     -0.000482
      3.34859     -0.14290      0.65698        -0.000770     -0.000732      0.002391
      8.78541      1.73964      0.45114         0.002728      0.000504     -0.000983
      9.97410     -0.46215      6.09233        -0.001405     -0.000462     -0.000899
 -----------------------------------------------------------------------------------
    total drift:                                0.004426     -0.002249      0.004634
```

Step 2:

```
point 1
DAV:  12    -0.118977751206E+04    0.58435E-06   -0.75942E-06 22536   0.204E-02
   1 F= -.11897775E+04 E0= -.11897775E+04  d E =0.000000E+00
  in kB      -0.74824    -0.26111    -0.35471    19.59002     2.43931     0.17433
  largest force 69.5 meV/Å
point 2
DAV:  14    -0.118978025722E+04   -0.16898E-06   -0.38300E-06 20184   0.175E-02
   1 F= -.11897803E+04 E0= -.11897803E+04  d E =0.000000E+00
  in kB      -0.91473    -0.84535    -1.02386    20.04708     2.72551    -0.31579
  largest force 52.6 meV/Å
point 3
DAV:  11    -0.118978255187E+04   -0.10627E-05   -0.66529E-06 23064   0.256E-02
   1 F= -.11897826E+04 E0= -.11897826E+04  d E =0.000000E+00
  in kB      -0.88697    -1.21321    -0.88660    19.90202     2.39177    -0.03984
  largest force 9.8 meV/Å
point 4
DAV:   9    -0.118978257611E+04   -0.26019E-06   -0.45742E-06 22848   0.237E-02
   1 F= -.11897826E+04 E0= -.11897826E+04  d E =0.000000E+00
  in kB      -0.89744    -0.96646    -0.85203    19.74434     2.45964    -0.04058
  largest force 15.0 meV/Å
point 5
DAV:   9    -0.118978267314E+04    0.49337E-06   -0.25990E-06 20172   0.206E-02
   1 F= -.11897827E+04 E0= -.11897827E+04  d E =0.000000E+00
  in kB      -0.89734    -0.99664    -0.83497    19.81962     2.47651    -0.06570
  largest force 5.8 meV/Å
```

The last point's cell, positions and forces are:

```
  volume of cell :      745.65
      direct lattice vectors                 reciprocal lattice vectors
     0.003495585  4.258409315 -0.028249580     0.047786376  0.234840070  0.007510973
    -1.280357534 -0.069328632 10.313549310    -0.000143708  0.000643244  0.096946315
    16.972419780 -3.455166689  0.048084133     0.058898435  0.000000158  0.007311844

 POSITION                                       TOTAL-FORCE (eV/Angst)
 -----------------------------------------------------------------------------------
     11.61779      1.10714      9.22528         0.002148      0.000516     -0.005347
     10.86997     -0.91527      2.06683        -0.003660      0.000902     -0.002757
     -0.24950      2.04662     10.13366         0.000179      0.000046      0.000716
     13.08723     -1.07518      7.55898        -0.000050      0.000365      0.000548
     13.07358      1.14766      2.09217        -0.000079      0.000566      0.000218
      9.40077      1.27159      3.73357         0.000199     -0.000145      0.000236
      9.40399     -0.95445      9.20472        -0.000287     -0.000074      0.000571
      5.74445      1.61487      1.11115        -0.000440     -0.000151     -0.000233
     12.45663      1.11842      5.18544         0.002166      0.001042     -0.001084
     14.91125     -1.08042      0.51519        -0.000237     -0.001660     -0.001288
      0.15113      2.17827      6.50520        -0.000391      0.001435      0.000022
      2.78599      1.72647      8.28877         0.000110      0.000556      0.000654
     16.55139     -3.20763      2.14672        -0.000698     -0.000054      0.002466
     15.50742      0.80724      8.16124         0.000720      0.000273      0.000985
     14.51474     -1.02759      4.32779         0.000355      0.000062     -0.003584
      2.70957      1.83699      3.00512        -0.000081      0.000505      0.002886
      2.95342     -0.40807      5.98955        -0.001242     -0.000937      0.001359
      5.36322      1.58244      4.72727         0.000482      0.000531      0.001667
      7.98110      1.21946      6.96234         0.001324      0.000090     -0.000324
      6.99041     -0.60133      3.10786         0.000622     -0.001379      0.000292
      5.90453     -0.85416      9.15993        -0.002080     -0.000993      0.000112
      3.35895     -0.30423      0.69728         0.000245     -0.000726      0.002032
      8.83338      1.34391      0.45463        -0.001058     -0.000699     -0.000028
     10.03780     -0.92701      6.11340         0.001753     -0.000072     -0.000120
 -----------------------------------------------------------------------------------
    total drift:                                0.003320      0.001498     -0.011127
```

Step 3:

```
point 1
DAV:  13    -0.118924959856E+04    0.41584E-06   -0.24681E-06 20544   0.177E-02
   1 F= -.11892496E+04 E0= -.11892496E+04  d E =0.000000E+00
  in kB       5.03456     2.06969     1.80276    37.30106     2.41748     0.31581
  largest force 315.5 meV/Å
point 2
DAV:  16    -0.118935796608E+04   -0.85790E-06   -0.15072E-06 19670   0.155E-02
   1 F= -.11893580E+04 E0= -.11893580E+04  d E =0.000000E+00
  in kB      -0.28051     0.28364    -0.44511    25.59834     3.35703     0.22480
  largest force 61.4 meV/Å
point 3
DAV:  14    -0.118936888631E+04   -0.68897E-06   -0.25449E-06 19930   0.173E-02
   1 F= -.11893689E+04 E0= -.11893689E+04  d E =0.000000E+00
  in kB      -0.94875    -1.26875    -0.85643    23.78761     2.77810     0.01856
  largest force 51.6 meV/Å
point 4
DAV:  17    -0.118937922985E+04   -0.65722E-06   -0.13865E-06 18690   0.113E-02
   1 F= -.11893792E+04 E0= -.11893792E+04  d E =0.000000E+00
  in kB      -1.64185    -1.97729    -1.25251    20.32221     2.27641    -0.16044
  largest force 115.8 meV/Å
point 5
DAV:  16    -0.118939583469E+04   -0.11437E-05   -0.22135E-06 19550   0.165E-02
   1 F= -.11893958E+04 E0= -.11893958E+04  d E =0.000000E+00
  in kB      -1.87694    -2.05605    -1.05612    17.44785     1.96003    -0.13354
  largest force 170.4 meV/Å
point 6
DAV:  16    -0.118941899055E+04   -0.93152E-06   -0.23693E-06 20520   0.177E-02
   1 F= -.11894190E+04 E0= -.11894190E+04  d E =0.000000E+00
  in kB      -1.41425    -1.98121    -0.50025    15.12762     2.23491     0.19858
  largest force 240.0 meV/Å
point 7
DAV:  17    -0.118945931973E+04   -0.10702E-05   -0.12290E-06 18790   0.143E-02
   1 F= -.11894593E+04 E0= -.11894593E+04  d E =0.000000E+00
  in kB      -0.78579    -1.33428     0.25247    12.82357     2.66811     1.14293
  largest force 285.4 meV/Å
point 8
DAV:  15    -0.118950220053E+04   -0.10745E-05   -0.51072E-06 21210   0.205E-02
   1 F= -.11895022E+04 E0= -.11895022E+04  d E =0.000000E+00
  in kB       2.63314     1.06289     1.70459    11.81356     3.43562     3.13048
  largest force 351.1 meV/Å
point 9
DAV:  15    -0.118959314147E+04   -0.65145E-06   -0.64367E-06 22764   0.220E-02
   1 F= -.11895931E+04 E0= -.11895931E+04  d E =0.000000E+00
  in kB       1.75906     2.49971     2.15466     8.24160     3.25427     3.83072
  largest force 300.9 meV/Å
point 10
DAV:  15    -0.118967846261E+04   -0.77672E-06   -0.68785E-06 20970   0.211E-02
   1 F= -.11896785E+04 E0= -.11896785E+04  d E =0.000000E+00
  in kB      -5.74990     1.82594    -1.53277     4.73806     1.14269     1.45123
  largest force 663.0 meV/Å
point 11
DAV:  16    -0.118985206492E+04   -0.43917E-06   -0.29949E-06 20100   0.204E-02
   1 F= -.11898521E+04 E0= -.11898521E+04  d E =0.000000E+00
  in kB      -4.45869     1.42350    -1.24375     3.50059     1.62732     1.63867
  largest force 639.3 meV/Å
point 12
DAV:  16    -0.119004569275E+04   -0.16479E-06   -0.24912E-06 20328   0.173E-02
   1 F= -.11900457E+04 E0= -.11900457E+04  d E =0.000000E+00
  in kB      -1.40589    -0.72866     0.10564     2.72645     1.39269     2.03013
  largest force 476.4 meV/Å
point 13
DAV:  14    -0.119022538774E+04   -0.10534E-05   -0.64289E-06 23508   0.250E-02
   1 F= -.11902254E+04 E0= -.11902254E+04  d E =0.000000E+00
  in kB      -1.25615    -0.10003     0.46412     1.03519     0.69760     0.57913
  largest force 426.8 meV/Å
point 14
DAV:  15    -0.119034639984E+04   -0.78916E-06   -0.38523E-06 20868   0.134E-02
   1 F= -.11903464E+04 E0= -.11903464E+04  d E =0.000000E+00
  in kB       0.17829    -1.91171    -0.24521    -0.96712     0.56163     1.52274
  largest force 308.6 meV/Å
point 15
DAV:  15    -0.119041048228E+04   -0.37929E-06   -0.35018E-06 20880   0.134E-02
   1 F= -.11904105E+04 E0= -.11904105E+04  d E =0.000000E+00
  in kB      -2.82916     0.27715    -0.19054    -1.15700     0.19821    -1.26384
  largest force 180.3 meV/Å
point 16
DAV:  16    -0.119043993193E+04   -0.65981E-06   -0.26579E-06 19752   0.168E-02
   1 F= -.11904399E+04 E0= -.11904399E+04  d E =0.000000E+00
  in kB      -0.67601    -0.67292    -0.85985    -1.34555    -0.34251    -0.29931
  largest force 192.9 meV/Å
point 17
DAV:  12    -0.119043993423E+04    0.65313E-06   -0.58493E-06 23448   0.264E-02
   1 F= -.11904399E+04 E0= -.11904399E+04  d E =0.000000E+00
  in kB      -0.61265    -0.60202    -0.79261    -1.34519    -0.34257    -0.29958
  largest force 192.2 meV/Å
point 18
DAV:  14    -0.119046230749E+04   -0.90413E-06   -0.39174E-06 21420   0.179E-02
   1 F= -.11904623E+04 E0= -.11904623E+04  d E =0.000000E+00
  in kB      -0.38898    -1.14490    -0.62106    -1.63958    -0.61913     0.33788
  largest force 40.6 meV/Å
point 19
DAV:  11    -0.119046482554E+04   -0.10770E-05   -0.76233E-06 28836   0.275E-02
   1 F= -.11904648E+04 E0= -.11904648E+04  d E =0.000000E+00
  in kB      -1.13195    -0.91029    -0.85475    -1.95668     0.08338    -0.29274
  largest force 17.1 meV/Å
```

The last point's cell, positions and forces are:

```
  volume of cell :      742.76
      direct lattice vectors                 reciprocal lattice vectors
    -0.002171714  4.275720467  0.002616465     0.058352036  0.233906292  0.003364067
    -0.628123410  0.006903363 10.415232125    -0.006066678 -0.000061611  0.095647393
    16.617582642 -4.160668473  1.051332190     0.059955538  0.000028240  0.003615789

 POSITION                                       TOTAL-FORCE (eV/Angst)
 -----------------------------------------------------------------------------------
     11.96668      0.90354      9.81177        -0.000194     -0.000822      0.001792
     10.76490     -1.24861      2.66349        -0.002152     -0.000529     -0.005162
      0.54265      2.95532      9.53243         0.008036      0.002078     -0.004726
     13.32327     -1.23109      8.03515        -0.002930     -0.001326     -0.002944
     12.95490      0.89578      2.57331         0.001439      0.002347      0.000671
      9.40672      0.88620      4.43914        -0.003536      0.001149     -0.004030
      9.77767     -1.24148      9.90058        -0.009999     -0.000881     -0.004840
      5.57044      0.85812      1.88143        -0.007238     -0.002823     -0.003910
     12.53789      0.90091      5.71005        -0.005114      0.000862     -0.000304
     14.07335     -1.22570     11.30465         0.002403      0.000230      0.001491
      0.59286      2.94732      5.89180        -0.002018     -0.009251      0.005273
      3.03248      0.84077      9.61759         0.003292     -0.000791      0.001339
     16.42804     -3.36668      2.40647         0.001603      0.000741      0.000602
     15.75506     -3.35017      8.63938        -0.002199      0.005868     -0.004614
     14.52160     -1.23552      4.70991         0.002570     -0.003766      0.006042
      2.73299      0.83965      3.96822        -0.002088      0.005766      0.015924
      3.37414      2.97292      7.42948        -0.004941     -0.005514      0.000203
      5.50830      0.86524      5.51992         0.000096      0.010772     -0.011227
      8.20414      0.89270      7.76023         0.002646     -0.002724      0.003585
      6.97374     -1.27243      3.82872         0.010143     -0.007717     -0.003015
      6.31044     -1.25649     10.05786        -0.007796      0.001481      0.005463
      3.08340      2.97203      1.78258         0.015892      0.002504      0.000331
      8.65872      0.87815      1.16802         0.001616      0.002418      0.002688
     10.19069     -1.24475      6.76472         0.000468     -0.000070     -0.000631
 -----------------------------------------------------------------------------------
    total drift:                               -0.004875     -0.006227     -0.007813
```

The table follows the longest of each kind of bond that the unstrained crystal has, which are the contacts within 1.2 times an atom's nearest distance and under 1 Å longer than the sum of the covalent radii. Together, the steps are:

| strain (%) | stress (GPa) | energy (meV/atom) | volume (Å³/atom) | space group | longest Bi–Bi (Å) | longest Bi–Er (Å) | longest Bi–Sb (Å) | longest Er–Sb (Å) |
| --- | --- | --- | --- | --- | --- | --- | --- | --- |
| 0.00 | 0.000 | 0.00 | 30.770 | Cm | 3.791 | 3.647 | 3.335 | 3.186 |
| 4.00 | 1.116 | 4.33 | 30.846 | P1 | 3.962 | 3.645 | 3.385 | 3.185 |
| 8.01 | 1.997 | 16.51 | 31.069 | P1 | 4.216 | 3.653 | 3.442 | 3.185 |
| 12.09 | -0.193 | -11.92 | 30.948 | P1 | 5.767 | 5.515 | 3.360 | 3.198 |

In the relaxed steps the other five stresses stay within 0.032 GPa of the unstrained cell's. The first step's rise in stress over its strain is 27.9 GPa, where the elastic tensor, calculated separately, gives 28.3 for a very small one. The work of a step is the mean of stress times volume at its two ends, times its logarithmic strain, summed over the components. Up to step 2 that comes to 16.3 meV per atom, against a rise in energy of 16.5.

The highest stress is 2.00 GPa, at step 2, so the peak lies at a strain between 4.0 and 12.1%. If the curve bends downwards, no step rises by more than the one before it, so the peak is at most 2 × 1.997 − 1.116 = 2.88 GPa. The strength is then 2.00 to 2.88 GPa. At step 3 the bond that has stretched most in proportion, which need not be the longest, is Bi–Er, from 3.22 Å at rest to 5.37. By the last relaxed step a new bond has formed, Er–Bi, from 5.57 Å at rest to 3.30, so the structure is rearranging and not only stretching. A contact that was no bond at rest counts as a new one once it comes from beyond 1.25 to within 1.15 times its atom's nearest distance at rest, or from beyond 1.5 to within 1.2, if it is then under 1 Å longer than the sum of the covalent radii.

### All the loads

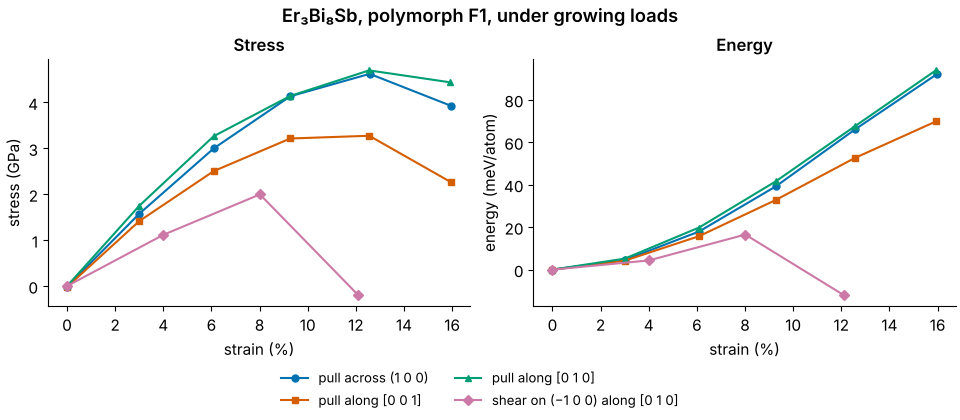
The stress (left) and the energy (right) of polymorph F1 along each load, with the other strains and the atoms relaxed at every step. A curve's peak, which lies near its highest point, is its ideal strength.

These strengths are for a perfect crystal at 0 K, with its symmetry kept, and along these loads alone. The weakest direction may be another, and vibrations and flaws would lower them all. Their ranges come from the steps' size alone, and leave out the k-mesh and the functional's error.

## The vibrations under pressure: polymorph F1 of Er3Bi8Sb

### Ordering F1-1 (P1)

It stands for 81% of the polymorph at 300 K. Its modes are its own, so what follows isn't averaged with other orderings.

The modes are from r²SCAN+rVV10, in our DFT code. The log of the vibrations tells of the 4f electrons.

Pressure shortens bonds and usually raises their frequencies, and a mode that falls instead may point to a coming distortion. The elastic constants and the atoms' shifts under strain, from strained cells, gave the cell and the atoms for a small pressure of each sign. Each of those cells then had its force constants calculated as the relaxed one had, by displacements of 0.015 Å in r²SCAN+rVV10, in our DFT code.

The relaxed cell was strained in each of the six ways, in both senses, with the atoms held at their fractional places. The stress in GPa, positive in tension, and the forces in eV/Å are from r²SCAN+rVV10 on a mesh of 9×4×3 k-points. Shears are engineering strains, and tensors are listed as xx, yy, zz, yz, xz and xy. Our DFT code returned:

```
strain xx +1%
stress 0.9706 0.4820 0.3988 -0.0079 0.0150 -0.0073
Sb1 0.02802 -0.00273 -0.00247
Sb2 -0.01661 0.00021 0.00110
Er1 0.02699 0.00045 -0.01370
Er2 0.01401 0.00023 -0.02852
Er3 0.02666 0.00078 -0.01491
Er4 -0.00662 0.00119 0.02105
Er5 -0.03833 -0.00165 0.01742
Er6 -0.03042 0.00025 0.01262
Bi1 -0.02621 0.00052 0.03282
Bi2 -0.06480 0.00509 0.00842
Bi3 -0.02842 0.00165 -0.05268
Bi4 0.06651 0.00101 -0.00482
Bi5 0.05448 -0.00200 0.04444
Bi6 -0.00867 0.00056 0.01611
Bi7 0.06298 -0.00199 -0.03132
Bi8 -0.08623 -0.00375 -0.02937
Bi9 0.00885 0.00239 0.02216
Bi10 0.02693 -0.00043 0.04711
Bi11 -0.06926 0.00228 0.03556
Bi12 0.01215 -0.00171 -0.01535
Bi13 -0.05060 -0.00002 -0.03474
Bi14 0.00948 0.00078 0.00366
Bi15 0.06331 -0.00182 -0.00562
Bi16 0.02581 -0.00127 -0.02899

strain xx -1%
stress -1.0287 -0.4195 -0.3408 -0.0098 -0.0084 -0.0100
Sb1 0.00390 -0.00242 -0.00157
Sb2 0.00975 -0.00049 0.00521
Er1 -0.03996 0.00082 0.02597
Er2 -0.00595 0.00073 0.00790
Er3 -0.02698 0.00104 -0.02308
Er4 0.01317 0.00098 -0.01838
Er5 0.01753 -0.00214 0.02210
Er6 0.02442 0.00009 -0.01443
Bi1 0.02062 0.00090 -0.00573
Bi2 0.03209 0.00475 0.01460
Bi3 0.01286 0.00189 0.05699
Bi4 -0.06249 0.00116 -0.07351
Bi5 -0.03201 -0.00130 -0.01170
Bi6 0.01148 0.00041 -0.02660
Bi7 -0.05304 -0.00226 0.03650
Bi8 0.05785 -0.00416 -0.01423
Bi9 0.00507 0.00279 0.03844
Bi10 -0.00986 -0.00075 -0.03796
Bi11 0.05002 0.00266 -0.03347
Bi12 -0.01327 -0.00166 0.02245
Bi13 0.03650 -0.00107 0.01631
Bi14 0.00011 0.00089 0.02362
Bi15 -0.03126 -0.00115 -0.01911
Bi16 -0.02054 -0.00172 0.00967

strain yy +1%
stress 0.4416 1.0242 0.4196 -0.0091 -0.0482 -0.0078
Sb1 0.02394 -0.00225 0.01009
Sb2 -0.01653 -0.00022 -0.00931
Er1 -0.02046 0.00057 0.02623
Er2 0.01203 0.00029 -0.01624
Er3 0.02102 0.00076 0.00461
Er4 -0.00498 0.00120 0.00956
Er5 -0.02594 -0.00187 -0.00568
Er6 0.01288 0.00007 -0.02714
Bi1 -0.02852 0.00094 0.00425
Bi2 -0.02877 0.00432 -0.02514
Bi3 0.01348 0.00160 -0.03312
Bi4 -0.00146 0.00110 -0.02248
Bi5 0.04650 -0.00087 0.04481
Bi6 -0.01543 0.00058 -0.00773
Bi7 0.05978 -0.00230 -0.00912
Bi8 -0.01576 -0.00361 0.01455
Bi9 0.00400 0.00243 0.00234
Bi10 -0.00383 -0.00063 0.02724
Bi11 -0.06407 0.00252 0.01248
Bi12 0.01071 -0.00162 0.01129
Bi13 -0.04177 -0.00082 -0.03849
Bi14 0.00550 0.00071 0.00503
Bi15 0.02991 -0.00130 0.02377
Bi16 0.02776 -0.00158 -0.00182

strain yy -1%
stress -0.4603 -0.9955 -0.3592 -0.0081 0.0616 -0.0091
Sb1 0.00858 -0.00300 -0.01599
Sb2 0.00898 0.00019 0.01713
Er1 0.01457 0.00059 -0.01632
Er2 -0.00365 0.00061 -0.00294
Er3 -0.02400 0.00092 -0.04358
Er4 0.01045 0.00089 -0.00813
Er5 0.00762 -0.00181 0.04627
Er6 -0.02541 0.00035 0.02858
Bi1 0.02846 0.00031 0.02524
Bi2 -0.01005 0.00562 0.05176
Bi3 -0.03338 0.00185 0.03670
Bi4 0.01085 0.00103 -0.05415
Bi5 -0.02201 -0.00260 -0.01442
Bi6 0.02204 0.00041 -0.00014
Bi7 -0.05148 -0.00171 0.01152
Bi8 -0.01739 -0.00418 -0.06014
Bi9 0.01039 0.00264 0.05868
Bi10 0.02390 -0.00052 -0.01776
Bi11 0.04656 0.00207 -0.00766
Bi12 -0.01519 -0.00171 -0.00651
Bi13 0.02598 0.00014 0.02224
Bi14 0.00437 0.00090 0.02203
Bi15 0.00767 -0.00184 -0.05207
Bi16 -0.02786 -0.00116 -0.02034

strain zz +1%
stress 0.3681 0.4241 0.9518 -0.0085 -0.0107 -0.0087
Sb1 -0.00960 -0.00244 -0.02304
Sb2 0.02453 -0.00025 0.02567
Er1 0.01976 0.00069 0.01740
Er2 0.03129 0.00062 -0.01508
Er3 -0.01151 0.00099 -0.03859
Er4 -0.02358 0.00081 0.00374
Er5 -0.00176 -0.00188 0.03863
Er6 -0.03143 0.00012 -0.02050
Bi1 -0.03291 0.00080 0.04398
Bi2 -0.03082 0.00465 -0.00102
Bi3 -0.00745 0.00175 -0.05308
Bi4 0.02696 0.00102 0.01921
Bi5 0.03346 -0.00163 0.08454
Bi6 -0.02668 0.00051 -0.01239
Bi7 0.01913 -0.00213 0.01332
Bi8 -0.05223 -0.00370 0.01229
Bi9 0.00704 0.00242 -0.02221
Bi10 0.00980 -0.00042 0.05543
Bi11 -0.02420 0.00239 -0.01028
Bi12 0.02925 -0.00164 0.01135
Bi13 -0.02482 -0.00063 -0.07385
Bi14 0.01095 0.00072 -0.01330
Bi15 0.03062 -0.00124 -0.00247
Bi16 0.03421 -0.00152 -0.03975

strain zz -1%
stress -0.3723 -0.3552 -0.9479 -0.0090 0.0223 -0.0081
Sb1 0.04570 -0.00282 0.02594
Sb2 -0.03580 0.00010 -0.02675
Er1 -0.02697 0.00056 -0.00852
Er2 -0.02082 0.00024 -0.00369
Er3 0.00783 0.00075 0.00225
Er4 0.02737 0.00143 -0.00232
Er5 -0.01590 -0.00181 -0.00060
Er6 0.02091 0.00020 0.02161
Bi1 0.03301 0.00061 -0.02025
Bi2 -0.01050 0.00533 0.02119
Bi3 -0.01244 0.00176 0.05846
Bi4 -0.01905 0.00116 -0.09604
Bi5 -0.00740 -0.00183 -0.05380
Bi6 0.03356 0.00049 0.00541
Bi7 -0.00793 -0.00211 -0.01250
Bi8 0.02131 -0.00412 -0.06034
Bi9 0.00769 0.00275 0.08442
Bi10 0.01048 -0.00076 -0.04750
Bi11 0.00369 0.00250 0.01678
Bi12 -0.03405 -0.00173 -0.00736
Bi13 0.00710 -0.00029 0.05781
Bi14 -0.00257 0.00094 0.04168
Bi15 0.00960 -0.00188 -0.01943
Bi16 -0.03481 -0.00144 0.02356

strain yz +2%
stress -0.0101 0.0092 0.0069 0.8026 0.0071 -0.1061
Sb1 0.01966 0.02883 -0.00340
Sb2 -0.00784 -0.03392 0.00464
Er1 -0.00855 0.02848 0.00332
Er2 0.00094 -0.00952 -0.01420
Er3 0.00279 0.03955 -0.01793
Er4 0.00655 0.01051 0.00556
Er5 -0.01279 -0.03870 0.01848
Er6 -0.00030 -0.04275 0.00242
Bi1 0.00093 -0.00689 0.01798
Bi2 -0.01831 -0.09491 0.01363
Bi3 -0.01301 -0.05975 0.00422
Bi4 0.00353 0.04396 -0.04128
Bi5 0.00734 0.10365 0.01138
Bi6 0.00671 0.00565 -0.00287
Bi7 0.00416 -0.03647 0.00030
Bi8 -0.01466 0.04331 -0.02309
Bi9 0.00785 -0.05810 0.03230
Bi10 0.01328 0.05086 0.00287
Bi11 -0.00882 0.03841 0.00350
Bi12 -0.00657 0.00336 0.00136
Bi13 -0.00423 -0.10674 -0.00415
Bi14 0.00453 -0.01059 0.01369
Bi15 0.01805 0.09654 -0.01467
Bi16 -0.00124 0.00523 -0.01406

strain yz -2%
stress -0.0133 0.0113 0.0063 -0.8199 0.0086 0.0889
Sb1 0.02049 -0.03400 -0.00365
Sb2 -0.00825 0.03389 0.00460
Er1 -0.00807 -0.02740 0.00383
Er2 0.00046 0.01028 -0.01321
Er3 0.00230 -0.03799 -0.01924
Er4 0.00693 -0.00826 0.00486
Er5 -0.01290 0.03513 0.01993
Er6 -0.00053 0.04308 0.00220
Bi1 0.00126 0.00853 0.01885
Bi2 -0.01895 0.10495 0.01404
Bi3 -0.01417 0.06319 0.00562
Bi4 0.00417 -0.04188 -0.04294
Bi5 0.00868 -0.10700 0.01094
Bi6 0.00783 -0.00451 -0.00356
Bi7 0.00253 0.03213 -0.00042
Bi8 -0.01493 -0.05133 -0.02553
Bi9 0.00806 0.06326 0.03448
Bi10 0.01330 -0.05190 0.00204
Bi11 -0.00725 -0.03347 0.00435
Bi12 -0.00680 -0.00685 0.00142
Bi13 -0.00540 0.10601 -0.00404
Bi14 0.00396 0.01238 0.01532
Bi15 0.01864 -0.09989 -0.01464
Bi16 -0.00138 -0.00836 -0.01525

strain xz +2%
stress 0.0009 -0.0815 -0.0131 -0.0092 0.7136 -0.0076
Sb1 0.02565 -0.00283 -0.06201
Sb2 -0.01179 0.00029 0.06684
Er1 -0.04186 0.00065 0.05638
Er2 -0.02515 0.00030 0.04394
Er3 0.03267 0.00102 -0.03872
Er4 0.03547 0.00121 -0.05617
Er5 -0.04339 -0.00240 0.03916
Er6 0.01700 0.00015 -0.05747
Bi1 0.01551 0.00109 -0.03039
Bi2 -0.06945 0.00462 0.00928
Bi3 -0.08249 0.00201 0.03913
Bi4 0.04753 0.00120 0.00676
Bi5 0.07474 -0.00119 0.08974
Bi6 0.03320 0.00030 -0.05582
Bi7 -0.05979 -0.00236 0.02586
Bi8 -0.04000 -0.00408 -0.09469
Bi9 0.00886 0.00260 0.02523
Bi10 0.06820 -0.00088 -0.02123
Bi11 0.05587 0.00255 -0.02652
Bi12 -0.02331 -0.00167 0.05505
Bi13 -0.06949 -0.00041 -0.06876
Bi14 -0.00140 0.00106 0.02796
Bi15 0.06916 -0.00141 -0.00893
Bi16 -0.01575 -0.00180 0.03537

strain xz -2%
stress -0.0453 0.1372 0.0528 -0.0078 -0.7134 -0.0097
Sb1 0.01393 -0.00239 0.05736
Sb2 -0.00283 -0.00043 -0.05945
Er1 0.03338 0.00049 -0.04870
Er2 0.03008 0.00064 -0.06408
Er3 -0.03189 0.00074 0.00312
Er4 -0.02528 0.00087 0.05842
Er5 0.01920 -0.00142 -0.00102
Er6 -0.02584 0.00029 0.05936
Bi1 -0.01434 0.00018 0.05636
Bi2 0.02883 0.00530 0.01487
Bi3 0.06192 0.00129 -0.03037
Bi4 -0.04752 0.00105 -0.08865
Bi5 -0.05583 -0.00230 -0.06345
Bi6 -0.02422 0.00078 0.04522
Bi7 0.07051 -0.00162 -0.01937
Bi8 0.01696 -0.00376 0.05310
Bi9 0.00877 0.00256 0.03570
Bi10 -0.04919 -0.00025 0.02592
Bi11 -0.07624 0.00203 0.02733
Bi12 0.01559 -0.00176 -0.04735
Bi13 0.05725 -0.00035 0.05679
Bi14 0.00985 0.00058 0.00044
Bi15 -0.02729 -0.00154 -0.01756
Bi16 0.01420 -0.00098 -0.05398

strain xy +2%
stress -0.0330 0.0034 0.0183 -0.1061 0.0095 0.9601
Sb1 0.01291 0.00910 -0.00199
Sb2 -0.00052 -0.01614 0.00312
Er1 -0.00007 -0.00211 0.00740
Er2 0.00839 0.03685 -0.00396
Er3 -0.00507 0.03440 -0.02021
Er4 -0.00091 -0.03542 -0.00503
Er5 -0.00528 -0.03467 0.02096
Er6 -0.00929 0.01733 -0.00097
Bi1 0.00295 -0.06732 0.01191
Bi2 -0.02114 -0.02477 0.01488
Bi3 -0.00866 0.06771 0.00595
Bi4 0.00402 0.00576 -0.03839
Bi5 0.00864 0.13408 0.01338
Bi6 0.00143 -0.08651 -0.00865
Bi7 -0.00419 0.13449 0.00261
Bi8 -0.01572 -0.02165 -0.02503
Bi9 0.00689 -0.00560 0.02978
Bi10 0.00904 -0.04310 0.00307
Bi11 -0.00094 -0.13733 0.00091
Bi12 -0.00080 0.07215 0.00575
Bi13 -0.00467 -0.12970 -0.00605
Bi14 0.00582 -0.00354 0.01428
Bi15 0.02008 0.02950 -0.01580
Bi16 -0.00291 0.06648 -0.00792

strain xy -2%
stress -0.0377 0.0012 0.0197 0.0895 0.0075 -0.9756
Sb1 0.01283 -0.01452 -0.00053
Sb2 -0.00076 0.01641 0.00134
Er1 -0.00015 0.00345 0.00721
Er2 0.00859 -0.03607 -0.00501
Er3 -0.00508 -0.03290 -0.02048
Er4 -0.00099 0.03766 -0.00336
Er5 -0.00582 0.03121 0.02182
Er6 -0.00978 -0.01703 -0.00115
Bi1 0.00190 0.06876 0.01233
Bi2 -0.02014 0.03476 0.01473
Bi3 -0.00711 -0.06435 0.00432
Bi4 0.00471 -0.00363 -0.03747
Bi5 0.00905 -0.13778 0.01379
Bi6 0.00090 0.08767 -0.00718
Bi7 -0.00325 -0.13858 0.00323
Bi8 -0.01666 0.01410 -0.02421
Bi9 0.00696 0.01054 0.02862
Bi10 0.00809 0.04189 0.00482
Bi11 -0.00143 0.14209 0.00060
Bi12 -0.00033 -0.07559 0.00475
Bi13 -0.00515 0.12914 -0.00650
Bi14 0.00581 0.00500 0.01307
Bi15 0.02004 -0.03276 -0.01580
Bi16 -0.00223 -0.06949 -0.00893
```

### The squeezed cell

Its vectors, as rows in Å, are:

```
-0.0003   4.2334  -0.0001
-1.2808  -0.0002  10.2335
16.7636  -2.1180   0.0003
```

It returned this stress in GPa, positive in tension:

```
-0.5572   0.0020   0.0067
 0.0020  -0.5559   0.0026
 0.0067   0.0026  -0.5661
```

So its pressure is +0.5594 GPa from the relaxed cell's 0.0003, at a volume -1.20% from it. The largest force left on an atom is 3.6 meV/Å. Its displaced cells returned these forces in eV/Å, with the shifts in Å:

```
at rest
Sb1 -0.00101 0.00004 0.00078
Sb2 0.00118 -0.00008 -0.00065
Er1 0.00153 -0.00030 0.00079
Er2 0.00067 -0.00010 0.00002
Er3 0.00015 -0.00010 0.00062
Er4 -0.00106 0.00007 -0.00056
Er5 -0.00047 0.00013 -0.00076
Er6 0.00000 -0.00005 -0.00035
Bi1 0.00117 0.00007 0.00015
Bi2 0.00210 -0.00011 -0.00078
Bi3 0.00131 -0.00006 -0.00116
Bi4 -0.00117 0.00013 -0.00121
Bi5 -0.00059 0.00032 0.00085
Bi6 -0.00152 0.00015 -0.00094
Bi7 0.00181 -0.00014 -0.00036
Bi8 0.00061 -0.00049 0.00171
Bi9 0.00039 0.00043 -0.00014
Bi10 -0.00355 -0.00003 0.00076
Bi11 -0.00029 0.00011 0.00036
Bi12 0.00099 -0.00003 -0.00051
Bi13 0.00062 -0.00017 -0.00083
Bi14 -0.00071 0.00011 0.00093
Bi15 -0.00164 0.00020 0.00081
Bi16 -0.00050 -0.00008 0.00046

Sb1 moved by 0.00000 0.01500 0.00000
Sb1 -0.00123 -0.09768 0.00024
Sb2 0.00117 0.00277 -0.00061
Er1 0.00149 -0.00117 0.00082
Er2 -0.00006 0.03509 0.00078
Er3 0.00009 0.00257 0.00057
Er4 -0.00093 0.00085 -0.00057
Er5 0.00065 0.03926 -0.00068
Er6 -0.00002 0.00058 -0.00037
Bi1 0.00120 0.00060 0.00012
Bi2 0.00190 0.00003 -0.00094
Bi3 0.00136 -0.00039 -0.00114
Bi4 -0.00118 0.00022 -0.00115
Bi5 -0.00070 0.01222 0.00086
Bi6 -0.00156 0.00095 -0.00093
Bi7 0.00182 -0.00137 -0.00036
Bi8 0.00072 -0.00065 0.00159
Bi9 0.00041 0.00042 -0.00017
Bi10 -0.00358 0.00018 0.00081
Bi11 -0.00033 0.00031 0.00024
Bi12 0.00097 0.00007 -0.00049
Bi13 0.00059 0.00019 -0.00089
Bi14 -0.00072 0.00022 0.00099
Bi15 -0.00157 0.00077 0.00076
Bi16 -0.00049 0.00393 0.00053

Sb1 moved by 0.00000 -0.01500 0.00000
Sb1 -0.00138 0.09775 0.00014
Sb2 0.00115 -0.00294 -0.00068
Er1 0.00153 0.00058 0.00079
Er2 0.00018 -0.03529 0.00057
Er3 0.00019 -0.00277 0.00071
Er4 -0.00118 -0.00073 -0.00057
Er5 0.00057 -0.03901 -0.00082
Er6 0.00003 -0.00068 -0.00033
Bi1 0.00116 -0.00047 0.00016
Bi2 0.00207 -0.00024 -0.00084
Bi3 0.00127 0.00027 -0.00118
Bi4 -0.00115 0.00003 -0.00125
Bi5 -0.00061 -0.01159 0.00076
Bi6 -0.00150 -0.00065 -0.00094
Bi7 0.00178 0.00109 -0.00032
Bi8 0.00055 -0.00033 0.00181
Bi9 0.00039 0.00044 -0.00012
Bi10 -0.00353 -0.00025 0.00070
Bi11 -0.00029 -0.00010 0.00045
Bi12 0.00100 -0.00012 -0.00054
Bi13 0.00067 -0.00054 -0.00077
Bi14 -0.00071 0.00001 0.00089
Bi15 -0.00173 -0.00037 0.00089
Bi16 -0.00046 -0.00409 0.00051

Sb1 moved by -0.00186 0.00000 0.01488
Sb1 0.02281 0.00008 -0.07704
Sb2 -0.00342 -0.00008 0.00286
Er1 0.00283 -0.00031 0.00146
Er2 -0.01966 -0.00011 0.02379
Er3 0.00117 -0.00005 0.02297
Er4 -0.00003 0.00008 -0.00099
Er5 -0.00973 0.00010 0.00170
Er6 -0.00001 -0.00008 -0.00091
Bi1 -0.00122 0.00003 0.00814
Bi2 0.00870 -0.00020 0.00764
Bi3 0.00188 -0.00010 -0.00233
Bi4 -0.00105 0.00017 -0.00080
Bi5 0.00110 0.00031 0.00191
Bi6 -0.00522 0.00022 -0.00025
Bi7 0.00222 -0.00016 0.00170
Bi8 0.00154 -0.00052 0.00167
Bi9 -0.00056 0.00040 0.00000
Bi10 -0.00324 0.00002 -0.00017
Bi11 0.00058 0.00007 0.00070
Bi12 0.00084 0.00000 -0.00004
Bi13 0.00020 -0.00008 -0.00065
Bi14 -0.00091 0.00012 0.00123
Bi15 -0.00168 0.00014 0.00203
Bi16 0.00287 -0.00005 0.00538

Sb1 moved by 0.00186 0.00000 -0.01488
Sb1 -0.02340 -0.00001 0.07958
Sb2 0.00579 -0.00009 -0.00418
Er1 0.00017 -0.00029 0.00011
Er2 0.02014 -0.00009 -0.02322
Er3 -0.00103 -0.00015 -0.02355
Er4 -0.00211 0.00005 -0.00013
Er5 0.00858 0.00016 -0.00310
Er6 0.00005 -0.00002 0.00020
Bi1 0.00352 0.00010 -0.00772
Bi2 -0.00465 -0.00001 -0.00915
Bi3 0.00071 -0.00002 0.00001
Bi4 -0.00127 0.00009 -0.00163
Bi5 -0.00235 0.00032 -0.00023
Bi6 0.00218 0.00009 -0.00163
Bi7 0.00137 -0.00011 -0.00242
Bi8 -0.00030 -0.00047 0.00173
Bi9 0.00135 0.00046 -0.00027
Bi10 -0.00386 -0.00008 0.00168
Bi11 -0.00113 0.00015 -0.00002
Bi12 0.00112 -0.00005 -0.00097
Bi13 0.00102 -0.00027 -0.00100
Bi14 -0.00050 0.00011 0.00067
Bi15 -0.00161 0.00026 -0.00040
Bi16 -0.00380 -0.00011 -0.00437

Sb1 moved by 0.01488 -0.00188 0.00000
Sb1 -0.09678 0.01243 0.01171
Sb2 0.00281 -0.00041 -0.00507
Er1 -0.00082 -0.00017 0.00109
Er2 0.02524 -0.00440 -0.02202
Er3 0.00158 -0.00042 0.00197
Er4 0.00002 -0.00005 -0.00019
Er5 0.03713 -0.00501 -0.00038
Er6 -0.00010 -0.00020 -0.00092
Bi1 -0.00010 0.00002 -0.00112
Bi2 0.01112 -0.00014 0.00550
Bi3 0.00094 -0.00004 -0.00095
Bi4 -0.00013 0.00009 -0.00191
Bi5 0.00500 -0.00120 0.00752
Bi6 0.00444 0.00006 -0.00330
Bi7 0.00333 0.00000 -0.00304
Bi8 0.00141 -0.00049 0.00368
Bi9 0.00104 0.00044 0.00063
Bi10 -0.00745 -0.00003 -0.00204
Bi11 0.00496 0.00013 0.00560
Bi12 0.00073 -0.00002 0.00021
Bi13 0.00135 -0.00018 -0.00104
Bi14 -0.00040 0.00012 0.00140
Bi15 0.00310 0.00010 -0.00173
Bi16 0.00161 -0.00063 0.00440

Sb1 moved by -0.01488 0.00188 0.00000
Sb1 0.09404 -0.01222 -0.01060
Sb2 -0.00048 0.00024 0.00377
Er1 0.00383 -0.00043 0.00047
Er2 -0.02424 0.00446 0.02270
Er3 -0.00125 0.00021 -0.00060
Er4 -0.00213 0.00018 -0.00092
Er5 -0.03651 0.00478 -0.00114
Er6 0.00015 0.00010 0.00018
Bi1 0.00245 0.00011 0.00140
Bi2 -0.00736 -0.00002 -0.00737
Bi3 0.00161 -0.00008 -0.00135
Bi4 -0.00220 0.00016 -0.00050
Bi5 -0.00627 0.00189 -0.00590
Bi6 -0.00758 0.00025 0.00149
Bi7 0.00028 -0.00028 0.00235
Bi8 -0.00013 -0.00050 -0.00022
Bi9 -0.00024 0.00042 -0.00092
Bi10 0.00029 -0.00004 0.00352
Bi11 -0.00545 0.00009 -0.00482
Bi12 0.00123 -0.00003 -0.00121
Bi13 -0.00013 -0.00017 -0.00061
Bi14 -0.00101 0.00011 0.00047
Bi15 -0.00628 0.00029 0.00328
Bi16 -0.00262 0.00046 -0.00345

Sb2 moved by 0.00000 0.01500 0.00000
Sb1 -0.00096 0.00290 0.00078
Sb2 0.00158 -0.09838 0.00006
Er1 0.00154 0.00019 0.00076
Er2 0.00076 0.00071 0.00002
Er3 -0.00093 0.04027 0.00065
Er4 -0.00057 0.03588 -0.00115
Er5 -0.00054 0.00281 -0.00089
Er6 0.00004 -0.00093 -0.00031
Bi1 0.00117 0.00405 0.00015
Bi2 0.00221 0.00040 -0.00081
Bi3 0.00131 0.00030 -0.00113
Bi4 -0.00120 -0.00019 -0.00134
Bi5 -0.00063 0.00071 0.00077
Bi6 -0.00154 0.00023 -0.00090
Bi7 0.00175 0.00003 -0.00041
Bi8 0.00060 -0.00031 0.00179
Bi9 0.00037 0.00073 -0.00013
Bi10 -0.00351 -0.00062 0.00076
Bi11 -0.00021 -0.00102 0.00038
Bi12 0.00095 0.00078 -0.00051
Bi13 0.00067 0.01119 -0.00073
Bi14 -0.00073 0.00014 0.00084
Bi15 -0.00163 -0.00023 0.00089
Bi16 -0.00052 0.00036 0.00046

Sb2 moved by 0.00000 -0.01500 0.00000
Sb1 -0.00102 -0.00282 0.00076
Sb2 0.00143 0.09822 -0.00014
Er1 0.00150 -0.00079 0.00082
Er2 0.00056 -0.00091 0.00005
Er3 -0.00098 -0.04047 0.00058
Er4 -0.00035 -0.03575 -0.00130
Er5 -0.00037 -0.00256 -0.00066
Er6 -0.00001 0.00083 -0.00040
Bi1 0.00113 -0.00392 0.00003
Bi2 0.00202 -0.00061 -0.00078
Bi3 0.00132 -0.00042 -0.00118
Bi4 -0.00120 0.00044 -0.00109
Bi5 -0.00055 -0.00007 0.00092
Bi6 -0.00151 0.00008 -0.00097
Bi7 0.00189 -0.00030 -0.00027
Bi8 0.00060 -0.00068 0.00163
Bi9 0.00042 0.00014 -0.00013
Bi10 -0.00363 0.00055 0.00076
Bi11 -0.00035 0.00124 0.00032
Bi12 0.00104 -0.00083 -0.00051
Bi13 0.00071 -0.01153 -0.00084
Bi14 -0.00069 0.00008 0.00103
Bi15 -0.00146 0.00061 0.00093
Bi16 -0.00050 -0.00052 0.00047

Sb2 moved by -0.00186 0.00000 0.01488
Sb1 -0.00564 0.00007 0.00431
Sb2 0.02396 0.00001 -0.07926
Er1 0.00148 -0.00033 0.00023
Er2 0.00160 -0.00010 -0.00088
Er3 -0.00849 -0.00016 0.00284
Er4 -0.02071 0.00000 0.02273
Er5 0.00061 0.00021 0.02376
Er6 0.00099 0.00000 0.00021
Bi1 0.00447 0.00010 0.00526
Bi2 0.00195 -0.00019 0.00063
Bi3 0.00162 -0.00006 -0.00176
Bi4 -0.00054 0.00010 -0.00108
Bi5 -0.00110 0.00043 0.00127
Bi6 -0.00163 0.00015 -0.00058
Bi7 0.00252 -0.00015 -0.00004
Bi8 0.00082 -0.00045 0.00178
Bi9 -0.00015 0.00035 0.00032
Bi10 -0.00306 -0.00002 -0.00072
Bi11 0.00009 0.00011 0.00234
Bi12 -0.00267 -0.00001 0.00024
Bi13 0.00239 -0.00014 0.00031
Bi14 -0.00103 0.00009 0.00104
Bi15 0.00531 0.00007 0.00842
Bi16 -0.00275 -0.00010 0.00861

Sb2 moved by 0.00186 0.00000 -0.01488
Sb1 0.00361 0.00000 -0.00273
Sb2 -0.02304 -0.00017 0.07696
Er1 0.00154 -0.00027 0.00135
Er2 -0.00025 -0.00010 0.00091
Er3 0.00901 -0.00004 -0.00172
Er4 0.01945 0.00013 -0.02439
Er5 -0.00138 0.00004 -0.02345
Er6 -0.00094 -0.00011 -0.00090
Bi1 -0.00218 0.00003 -0.00505
Bi2 0.00225 -0.00002 -0.00221
Bi3 0.00099 -0.00006 -0.00056
Bi4 -0.00182 0.00015 -0.00136
Bi5 -0.00006 0.00021 0.00043
Bi6 -0.00140 0.00015 -0.00130
Bi7 0.00106 -0.00013 -0.00062
Bi8 0.00039 -0.00054 0.00162
Bi9 0.00094 0.00051 -0.00058
Bi10 -0.00401 -0.00004 0.00224
Bi11 -0.00064 0.00011 -0.00161
Bi12 0.00464 -0.00005 -0.00126
Bi13 -0.00108 -0.00021 -0.00196
Bi14 -0.00039 0.00014 0.00083
Bi15 -0.00845 0.00033 -0.00685
Bi16 0.00178 -0.00006 -0.00781

Sb2 moved by 0.01488 -0.00188 0.00000
Sb1 0.00065 -0.00031 -0.00362
Sb2 -0.09434 0.01223 0.01106
Er1 0.00170 -0.00041 0.00054
Er2 0.00180 -0.00023 0.00032
Er3 0.03688 -0.00491 0.00103
Er4 0.02396 -0.00461 -0.02332
Er5 0.00093 -0.00019 0.00091
Er6 -0.00257 0.00008 -0.00002
Bi1 0.00329 -0.00043 0.00408
Bi2 0.00669 -0.00020 -0.00335
Bi3 -0.00269 -0.00011 -0.00392
Bi4 0.00000 0.00013 0.00145
Bi5 0.00044 0.00033 0.00060
Bi6 -0.00149 0.00015 -0.00035
Bi7 0.00699 -0.00012 0.00475
Bi8 0.00124 -0.00052 0.00213
Bi9 0.00136 0.00041 -0.00015
Bi10 -0.00395 0.00001 0.00128
Bi11 0.00131 0.00029 -0.00223
Bi12 0.00686 -0.00010 -0.00323
Bi13 0.00568 -0.00163 0.00511
Bi14 -0.00044 0.00010 0.00066
Bi15 0.00759 0.00019 0.00729
Bi16 -0.00188 -0.00014 -0.00104

Sb2 moved by -0.01488 0.00188 0.00000
Sb1 -0.00264 0.00039 0.00518
Sb2 0.09750 -0.01256 -0.01189
Er1 0.00131 -0.00019 0.00108
Er2 -0.00049 0.00003 -0.00028
Er3 -0.03817 0.00520 0.00020
Er4 -0.02576 0.00447 0.02156
Er5 -0.00190 0.00045 -0.00257
Er6 0.00261 -0.00018 -0.00065
Bi1 -0.00094 0.00057 -0.00381
Bi2 -0.00260 -0.00002 0.00185
Bi3 0.00536 -0.00001 0.00163
Bi4 -0.00238 0.00012 -0.00391
Bi5 -0.00159 0.00030 0.00110
Bi6 -0.00154 0.00016 -0.00154
Bi7 -0.00346 -0.00015 -0.00552
Bi8 -0.00003 -0.00046 0.00127
Bi9 -0.00060 0.00045 -0.00012
Bi10 -0.00309 -0.00007 0.00022
Bi11 -0.00188 -0.00006 0.00294
Bi12 -0.00478 0.00005 0.00213
Bi13 -0.00435 0.00123 -0.00669
Bi14 -0.00099 0.00013 0.00121
Bi15 -0.01045 0.00015 -0.00538
Bi16 0.00086 -0.00003 0.00197

Er1 moved by 0.00000 0.01500 0.00000
Sb1 -0.00097 -0.00084 0.00075
Sb2 0.00113 0.00041 -0.00069
Er1 0.00147 -0.06286 0.00046
Er2 0.00069 -0.00099 0.00004
Er3 0.00025 -0.00023 0.00058
Er4 -0.00114 -0.00019 -0.00055
Er5 -0.00046 0.00000 -0.00076
Er6 0.00006 -0.00261 -0.00034
Bi1 0.00116 -0.00127 0.00019
Bi2 0.00200 0.00229 -0.00075
Bi3 0.00131 0.00129 -0.00120
Bi4 -0.00112 0.00162 -0.00122
Bi5 -0.00042 0.00879 0.00068
Bi6 -0.00117 0.02871 -0.00028
Bi7 0.00179 0.00131 -0.00037
Bi8 0.00055 -0.00113 0.00170
Bi9 0.00037 -0.00050 -0.00014
Bi10 -0.00353 0.00167 0.00080
Bi11 -0.00027 -0.00040 0.00036
Bi12 0.00097 -0.00064 -0.00057
Bi13 0.00063 -0.00023 -0.00082
Bi14 -0.00115 0.02561 0.00076
Bi15 -0.00164 -0.00003 0.00089
Bi16 -0.00050 0.00022 0.00045

Er1 moved by 0.00000 -0.01500 0.00000
Sb1 -0.00102 0.00091 0.00076
Sb2 0.00122 -0.00057 -0.00061
Er1 0.00173 0.06227 0.00074
Er2 0.00066 0.00079 0.00001
Er3 0.00008 0.00003 0.00064
Er4 -0.00099 0.00032 -0.00057
Er5 -0.00046 0.00025 -0.00077
Er6 -0.00004 0.00251 -0.00036
Bi1 0.00115 0.00141 0.00011
Bi2 0.00216 -0.00250 -0.00072
Bi3 0.00129 -0.00141 -0.00114
Bi4 -0.00117 -0.00137 -0.00120
Bi5 -0.00046 -0.00816 0.00065
Bi6 -0.00123 -0.02841 -0.00045
Bi7 0.00184 -0.00159 -0.00039
Bi8 0.00060 0.00014 0.00168
Bi9 0.00039 0.00136 -0.00009
Bi10 -0.00353 -0.00174 0.00075
Bi11 -0.00035 0.00061 0.00034
Bi12 0.00103 0.00059 -0.00046
Bi13 0.00061 -0.00011 -0.00083
Bi14 -0.00138 -0.02538 0.00068
Bi15 -0.00163 0.00042 0.00074
Bi16 -0.00050 -0.00039 0.00047

Er1 moved by -0.00186 0.00000 0.01488
Sb1 -0.00042 0.00005 0.00135
Sb2 0.00087 -0.00012 -0.00124
Er1 0.00270 -0.00042 -0.05539
Er2 0.00319 -0.00011 -0.00001
Er3 -0.00084 -0.00012 0.00091
Er4 -0.00130 0.00003 -0.00206
Er5 -0.00116 0.00017 0.00110
Er6 0.00002 -0.00002 -0.00117
Bi1 0.00421 0.00000 -0.00148
Bi2 -0.01373 -0.00012 -0.00062
Bi3 -0.00657 -0.00004 0.01370
Bi4 -0.00564 0.00021 -0.00116
Bi5 -0.00706 0.00035 0.01471
Bi6 0.01871 0.00021 0.01791
Bi7 -0.00118 -0.00008 0.00235
Bi8 0.00346 -0.00050 0.00714
Bi9 0.00254 0.00034 0.00129
Bi10 -0.00295 0.00003 0.00281
Bi11 -0.00151 0.00005 -0.00008
Bi12 0.00250 -0.00006 -0.00094
Bi13 0.00057 -0.00019 -0.00140
Bi14 0.00698 0.00011 0.00195
Bi15 -0.00159 0.00019 0.00046
Bi16 -0.00179 0.00004 -0.00012

Er1 moved by 0.00186 0.00000 -0.01488
Sb1 -0.00163 0.00002 0.00018
Sb2 0.00147 -0.00005 -0.00005
Er1 -0.00050 -0.00018 0.05678
Er2 -0.00185 -0.00009 0.00011
Er3 0.00119 -0.00008 0.00030
Er4 -0.00084 0.00010 0.00093
Er5 0.00024 0.00008 -0.00262
Er6 -0.00004 -0.00008 0.00046
Bi1 -0.00182 0.00014 0.00176
Bi2 0.01810 -0.00009 -0.00081
Bi3 0.00912 -0.00007 -0.01547
Bi4 0.00309 0.00004 -0.00113
Bi5 0.00639 0.00029 -0.01366
Bi6 -0.02118 0.00010 -0.01942
Bi7 0.00468 -0.00019 -0.00307
Bi8 -0.00252 -0.00049 -0.00408
Bi9 -0.00174 0.00052 -0.00155
Bi10 -0.00419 -0.00010 -0.00131
Bi11 0.00094 0.00017 0.00079
Bi12 -0.00050 0.00000 -0.00009
Bi13 0.00068 -0.00016 -0.00026
Bi14 -0.00820 0.00012 -0.00004
Bi15 -0.00167 0.00021 0.00118
Bi16 0.00078 -0.00021 0.00105

Er1 moved by 0.01488 -0.00188 0.00000
Sb1 -0.00330 0.00013 0.00181
Sb2 0.00140 -0.00012 -0.00065
Er1 -0.08925 0.00740 -0.00853
Er2 -0.00023 0.00001 0.00168
Er3 0.00142 -0.00006 0.00138
Er4 -0.00117 0.00008 -0.00105
Er5 0.00042 0.00010 -0.00168
Er6 -0.00159 0.00026 -0.00174
Bi1 -0.00009 0.00026 0.00121
Bi2 0.03955 -0.00040 -0.01339
Bi3 -0.00978 -0.00021 -0.00189
Bi4 0.00573 -0.00004 -0.00448
Bi5 0.00318 -0.00077 -0.00572
Bi6 0.01758 -0.00347 0.01433
Bi7 0.00644 -0.00032 -0.00199
Bi8 -0.00225 -0.00055 0.01205
Bi9 0.00247 0.00056 -0.00209
Bi10 -0.00353 -0.00023 0.00171
Bi11 -0.00095 0.00023 -0.00016
Bi12 0.00210 0.00004 -0.00052
Bi13 0.00015 -0.00019 -0.00005
Bi14 0.03396 -0.00274 0.00781
Bi15 -0.00199 0.00024 0.00162
Bi16 -0.00027 -0.00019 0.00035

Er1 moved by -0.01488 0.00188 0.00000
Sb1 0.00135 -0.00005 -0.00027
Sb2 0.00099 -0.00004 -0.00064
Er1 0.09116 -0.00802 0.01081
Er2 0.00164 -0.00021 -0.00159
Er3 -0.00105 -0.00015 -0.00014
Er4 -0.00098 0.00005 -0.00007
Er5 -0.00140 0.00016 0.00015
Er6 0.00167 -0.00037 0.00106
Bi1 0.00245 -0.00013 -0.00092
Bi2 -0.03332 0.00021 0.01142
Bi3 0.01238 0.00009 -0.00039
Bi4 -0.00840 0.00029 0.00224
Bi5 -0.00428 0.00133 0.00714
Bi6 -0.02057 0.00357 -0.01596
Bi7 -0.00287 0.00005 0.00131
Bi8 0.00349 -0.00044 -0.00878
Bi9 -0.00164 0.00031 0.00186
Bi10 -0.00357 0.00016 -0.00015
Bi11 0.00035 -0.00001 0.00090
Bi12 -0.00012 -0.00009 -0.00052
Bi13 0.00117 -0.00015 -0.00161
Bi14 -0.03644 0.00327 -0.00639
Bi15 -0.00126 0.00016 -0.00002
Bi16 -0.00074 0.00004 0.00055

Er2 moved by 0.00000 0.01500 0.00000
Sb1 -0.00051 0.03523 0.00022
Sb2 0.00115 0.00073 -0.00063
Er1 0.00151 -0.00119 0.00078
Er2 0.00065 -0.08015 0.00016
Er3 0.00024 -0.00014 0.00064
Er4 -0.00112 0.00049 -0.00061
Er5 -0.00050 -0.00049 -0.00074
Er6 -0.00001 -0.00035 -0.00037
Bi1 0.00127 0.02086 0.00067
Bi2 0.00208 0.00152 -0.00079
Bi3 0.00136 0.00006 -0.00122
Bi4 -0.00121 -0.00013 -0.00115
Bi5 -0.00056 -0.00110 0.00078
Bi6 -0.00210 0.02156 -0.00102
Bi7 0.00175 0.00144 -0.00028
Bi8 0.00053 -0.00040 0.00177
Bi9 0.00042 0.00038 -0.00020
Bi10 -0.00355 -0.00013 0.00077
Bi11 -0.00027 -0.00070 0.00040
Bi12 0.00102 0.00000 -0.00051
Bi13 0.00062 0.00006 -0.00080
Bi14 -0.00070 0.00009 0.00090
Bi15 -0.00162 0.00040 0.00078
Bi16 -0.00047 0.00196 0.00044

Er2 moved by 0.00000 -0.01500 0.00000
Sb1 -0.00048 -0.03516 0.00025
Sb2 0.00121 -0.00090 -0.00064
Er1 0.00151 0.00059 0.00080
Er2 0.00039 0.07995 0.00025
Er3 0.00005 -0.00006 0.00056
Er4 -0.00102 -0.00035 -0.00054
Er5 -0.00035 0.00075 -0.00080
Er6 0.00002 0.00024 -0.00032
Bi1 0.00131 -0.02073 0.00064
Bi2 0.00199 -0.00173 -0.00080
Bi3 0.00130 -0.00018 -0.00116
Bi4 -0.00113 0.00038 -0.00128
Bi5 -0.00056 0.00173 0.00088
Bi6 -0.00203 -0.02125 -0.00107
Bi7 0.00186 -0.00171 -0.00033
Bi8 0.00067 -0.00059 0.00165
Bi9 0.00037 0.00048 -0.00007
Bi10 -0.00357 0.00006 0.00074
Bi11 -0.00032 0.00092 0.00036
Bi12 0.00096 -0.00005 -0.00050
Bi13 0.00063 -0.00040 -0.00087
Bi14 -0.00071 0.00014 0.00097
Bi15 -0.00165 0.00000 0.00084
Bi16 -0.00045 -0.00212 0.00045

Er2 moved by -0.00186 0.00000 0.01488
Sb1 -0.02600 0.00015 0.02331
Sb2 0.00132 -0.00011 -0.00165
Er1 0.00322 -0.00029 0.00063
Er2 0.00674 -0.00016 -0.10396
Er3 0.00052 -0.00016 0.00869
Er4 0.00109 0.00005 0.00021
Er5 -0.00600 0.00012 -0.00002
Er6 -0.00057 -0.00004 -0.00104
Bi1 0.01494 0.00010 0.03046
Bi2 0.00657 -0.00017 0.02694
Bi3 -0.00155 -0.00005 -0.00325
Bi4 -0.00116 0.00015 0.00016
Bi5 -0.00285 0.00043 -0.00487
Bi6 0.00663 0.00011 0.00415
Bi7 -0.00276 -0.00015 0.01210
Bi8 0.00092 -0.00044 0.00149
Bi9 -0.00167 0.00035 0.00051
Bi10 -0.00176 -0.00004 0.00002
Bi11 0.00003 0.00007 -0.00005
Bi12 0.00000 -0.00003 0.00017
Bi13 0.00078 -0.00019 -0.00039
Bi14 0.00039 0.00007 0.00099
Bi15 -0.00187 0.00023 0.00084
Bi16 0.00303 -0.00001 0.00457

Er2 moved by 0.00186 0.00000 -0.01488
Sb1 0.02490 -0.00008 -0.02230
Sb2 0.00101 -0.00005 0.00034
Er1 -0.00029 -0.00031 0.00095
Er2 -0.00637 -0.00004 0.10405
Er3 -0.00021 -0.00004 -0.00736
Er4 -0.00325 0.00008 -0.00132
Er5 0.00512 0.00013 -0.00153
Er6 0.00059 -0.00006 0.00036
Bi1 -0.01216 0.00003 -0.02915
Bi2 -0.00269 -0.00005 -0.02974
Bi3 0.00408 -0.00007 0.00085
Bi4 -0.00119 0.00011 -0.00259
Bi5 0.00168 0.00021 0.00651
Bi6 -0.00956 0.00020 -0.00587
Bi7 0.00617 -0.00013 -0.01218
Bi8 0.00033 -0.00055 0.00193
Bi9 0.00250 0.00051 -0.00079
Bi10 -0.00537 -0.00003 0.00150
Bi11 -0.00060 0.00015 0.00078
Bi12 0.00198 -0.00002 -0.00119
Bi13 0.00047 -0.00016 -0.00128
Bi14 -0.00179 0.00016 0.00090
Bi15 -0.00142 0.00017 0.00079
Bi16 -0.00393 -0.00015 -0.00367

Er2 moved by 0.01488 -0.00188 0.00000
Sb1 0.02386 -0.00463 -0.01631
Sb2 0.00233 -0.00009 0.00041
Er1 0.00055 -0.00017 0.00315
Er2 -0.07379 0.01009 -0.00245
Er3 0.00109 -0.00008 -0.00265
Er4 -0.00191 -0.00001 0.00136
Er5 0.00610 0.00015 -0.00493
Er6 -0.00014 -0.00007 -0.00027
Bi1 0.00556 -0.00256 0.01216
Bi2 -0.00299 -0.00033 -0.00086
Bi3 0.01076 -0.00006 -0.00736
Bi4 -0.00157 0.00016 -0.00187
Bi5 0.00212 0.00045 -0.00020
Bi6 0.02296 -0.00244 0.01290
Bi7 0.00084 -0.00032 -0.00225
Bi8 -0.00070 -0.00047 0.00067
Bi9 -0.00167 0.00043 0.00000
Bi10 -0.00089 -0.00005 0.00044
Bi11 0.00056 0.00014 -0.00277
Bi12 0.00023 0.00000 0.00016
Bi13 -0.00006 -0.00012 0.00009
Bi14 -0.00079 0.00012 0.00119
Bi15 -0.00209 0.00017 0.00084
Bi16 0.00963 -0.00034 0.00857

Er2 moved by -0.01488 0.00188 0.00000
Sb1 -0.02559 0.00442 0.01729
Sb2 0.00001 -0.00008 -0.00173
Er1 0.00241 -0.00043 -0.00166
Er2 0.07519 -0.01022 0.00308
Er3 -0.00073 -0.00013 0.00390
Er4 -0.00022 0.00014 -0.00248
Er5 -0.00683 0.00010 0.00333
Er6 0.00016 -0.00003 -0.00044
Bi1 -0.00339 0.00262 -0.01186
Bi2 0.00714 0.00012 -0.00063
Bi3 -0.00834 -0.00006 0.00508
Bi4 -0.00076 0.00009 -0.00053
Bi5 -0.00331 0.00019 0.00189
Bi6 -0.02703 0.00304 -0.01514
Bi7 0.00277 0.00005 0.00161
Bi8 0.00194 -0.00052 0.00279
Bi9 0.00246 0.00043 -0.00029
Bi10 -0.00626 -0.00002 0.00105
Bi11 -0.00104 0.00008 0.00353
Bi12 0.00175 -0.00005 -0.00117
Bi13 0.00130 -0.00023 -0.00174
Bi14 -0.00063 0.00010 0.00067
Bi15 -0.00119 0.00022 0.00079
Bi16 -0.00983 0.00017 -0.00733

Er3 moved by 0.00000 0.01500 0.00000
Sb1 -0.00099 0.00271 0.00080
Sb2 0.00211 0.04029 -0.00067
Er1 0.00157 -0.00042 0.00076
Er2 0.00071 -0.00014 -0.00004
Er3 -0.00004 -0.07853 0.00043
Er4 -0.00110 -0.00072 -0.00062
Er5 -0.00051 0.00018 -0.00074
Er6 0.00003 0.00001 -0.00036
Bi1 0.00112 0.00094 0.00021
Bi2 0.00168 0.02230 -0.00045
Bi3 0.00136 -0.00010 -0.00126
Bi4 -0.00120 0.00010 -0.00110
Bi5 -0.00070 0.00110 0.00083
Bi6 -0.00155 0.00096 -0.00090
Bi7 0.00162 0.01074 -0.00046
Bi8 0.00066 -0.00063 0.00175
Bi9 0.00039 0.00066 -0.00023
Bi10 -0.00364 0.00004 0.00081
Bi11 -0.00025 0.00007 0.00034
Bi12 0.00100 -0.00009 -0.00054
Bi13 0.00059 -0.00145 -0.00085
Bi14 -0.00073 0.00013 0.00094
Bi15 -0.00164 0.00184 0.00093
Bi16 -0.00050 0.00001 0.00045

Er3 moved by 0.00000 -0.01500 0.00000
Sb1 -0.00104 -0.00263 0.00069
Sb2 0.00211 -0.04045 -0.00056
Er1 0.00152 -0.00017 0.00080
Er2 0.00067 -0.00006 0.00007
Er3 -0.00025 0.07834 0.00060
Er4 -0.00096 0.00085 -0.00054
Er5 -0.00044 0.00007 -0.00072
Er6 -0.00002 -0.00011 -0.00034
Bi1 0.00118 -0.00082 0.00011
Bi2 0.00164 -0.02251 -0.00044
Bi3 0.00125 -0.00002 -0.00107
Bi4 -0.00114 0.00015 -0.00129
Bi5 -0.00058 -0.00047 0.00087
Bi6 -0.00153 -0.00065 -0.00096
Bi7 0.00170 -0.01101 -0.00070
Bi8 0.00058 -0.00036 0.00167
Bi9 0.00039 0.00020 -0.00006
Bi10 -0.00349 -0.00011 0.00071
Bi11 -0.00035 0.00015 0.00036
Bi12 0.00097 0.00004 -0.00048
Bi13 0.00066 0.00110 -0.00083
Bi14 -0.00068 0.00010 0.00094
Bi15 -0.00166 -0.00145 0.00068
Bi16 -0.00051 -0.00017 0.00049

Er3 moved by -0.00186 0.00000 0.01488
Sb1 0.00015 -0.00002 0.02492
Sb2 -0.00324 -0.00005 0.00224
Er1 0.00213 -0.00034 0.00132
Er2 -0.00271 -0.00007 0.00756
Er3 0.03162 -0.00020 -0.10359
Er4 -0.00594 0.00014 0.00038
Er5 0.00355 0.00011 0.00093
Er6 -0.00087 -0.00003 0.00119
Bi1 -0.00706 0.00007 0.03587
Bi2 -0.02517 0.00004 0.01609
Bi3 0.00515 0.00001 -0.00014
Bi4 -0.00403 0.00007 -0.00310
Bi5 -0.00096 0.00027 0.00243
Bi6 -0.00193 0.00010 -0.00024
Bi7 0.01310 -0.00008 0.01068
Bi8 0.00062 -0.00051 0.00201
Bi9 0.00090 0.00046 -0.00011
Bi10 -0.00463 -0.00005 0.00003
Bi11 0.00009 0.00010 -0.00002
Bi12 0.00098 -0.00004 -0.00059
Bi13 0.00345 -0.00017 -0.00037
Bi14 -0.00078 0.00011 0.00125
Bi15 -0.00425 0.00018 -0.00027
Bi16 -0.00018 -0.00011 0.00151

Er3 moved by 0.00186 0.00000 -0.01488
Sb1 -0.00206 0.00010 -0.02160
Sb2 0.00531 -0.00011 -0.00344
Er1 0.00092 -0.00026 0.00031
Er2 0.00407 -0.00013 -0.00754
Er3 -0.03071 0.00000 0.10558
Er4 0.00392 -0.00001 -0.00153
Er5 -0.00437 0.00014 -0.00248
Er6 0.00088 -0.00007 -0.00189
Bi1 0.00983 0.00006 -0.03787
Bi2 0.02863 -0.00025 -0.01749
Bi3 -0.00242 -0.00013 -0.00215
Bi4 0.00164 0.00019 0.00064
Bi5 -0.00023 0.00036 -0.00075
Bi6 -0.00113 0.00021 -0.00163
Bi7 -0.00988 -0.00019 -0.01178
Bi8 0.00061 -0.00048 0.00138
Bi9 -0.00013 0.00040 -0.00016
Bi10 -0.00247 -0.00002 0.00149
Bi11 -0.00071 0.00012 0.00071
Bi12 0.00100 -0.00001 -0.00042
Bi13 -0.00219 -0.00018 -0.00130
Bi14 -0.00064 0.00011 0.00063
Bi15 0.00096 0.00021 0.00187
Bi16 -0.00082 -0.00006 -0.00058

Er3 moved by 0.01488 -0.00188 0.00000
Sb1 0.00038 -0.00035 0.00197
Sb2 0.03951 -0.00537 -0.00470
Er1 0.00272 -0.00020 -0.00004
Er2 0.00157 0.00000 0.00050
Er3 -0.09282 0.00991 0.02010
Er4 0.00573 0.00011 -0.00574
Er5 0.00113 0.00008 0.00316
Er6 0.00111 -0.00005 -0.00095
Bi1 0.00047 -0.00010 -0.00747
Bi2 0.02234 -0.00287 -0.02056
Bi3 0.00234 -0.00002 -0.00087
Bi4 -0.00094 0.00012 -0.00088
Bi5 0.00530 0.00012 -0.00182
Bi6 -0.00065 0.00002 -0.00178
Bi7 0.00709 -0.00136 0.01117
Bi8 0.00199 -0.00050 0.00171
Bi9 -0.00037 0.00038 -0.00073
Bi10 -0.00283 -0.00001 0.00091
Bi11 -0.00203 0.00002 0.00104
Bi12 0.00132 -0.00006 -0.00090
Bi13 -0.00050 -0.00004 -0.00262
Bi14 -0.00017 0.00015 0.00105
Bi15 0.00627 0.00004 0.00757
Bi16 0.00104 -0.00004 -0.00009

Er3 moved by -0.01488 0.00188 0.00000
Sb1 -0.00243 0.00041 -0.00057
Sb2 -0.03554 0.00471 0.00339
Er1 0.00023 -0.00040 0.00168
Er2 -0.00028 -0.00020 -0.00048
Er3 0.09244 -0.00996 -0.01906
Er4 -0.00753 0.00002 0.00443
Er5 -0.00207 0.00017 -0.00465
Er6 -0.00112 -0.00005 0.00025
Bi1 0.00186 0.00024 0.00784
Bi2 -0.01854 0.00289 0.01963
Bi3 0.00036 -0.00010 -0.00143
Bi4 -0.00144 0.00013 -0.00159
Bi5 -0.00709 0.00052 0.00362
Bi6 -0.00239 0.00029 -0.00008
Bi7 -0.00356 0.00117 -0.01219
Bi8 -0.00077 -0.00049 0.00167
Bi9 0.00113 0.00048 0.00048
Bi10 -0.00426 -0.00006 0.00062
Bi11 0.00146 0.00021 -0.00034
Bi12 0.00063 0.00001 -0.00012
Bi13 0.00180 -0.00032 0.00100
Bi14 -0.00128 0.00007 0.00083
Bi15 -0.00957 0.00037 -0.00598
Bi16 -0.00206 -0.00013 0.00104

Er4 moved by 0.00000 0.01500 0.00000
Sb1 -0.00102 0.00083 0.00078
Sb2 0.00061 0.03574 -0.00016
Er1 0.00151 -0.00055 0.00075
Er2 0.00065 0.00032 0.00002
Er3 0.00006 -0.00088 0.00070
Er4 -0.00086 -0.08044 -0.00077
Er5 -0.00040 0.00009 -0.00070
Er6 0.00003 -0.00088 -0.00036
Bi1 0.00112 0.00210 0.00014
Bi2 0.00211 0.00010 -0.00080
Bi3 0.00133 -0.00019 -0.00116
Bi4 -0.00121 0.00027 -0.00119
Bi5 -0.00061 0.00060 0.00089
Bi6 -0.00152 0.00016 -0.00096
Bi7 0.00185 -0.00089 -0.00036
Bi8 0.00057 -0.00107 0.00164
Bi9 0.00043 0.00053 -0.00008
Bi10 -0.00353 0.00014 0.00079
Bi11 -0.00033 0.00172 0.00032
Bi12 0.00151 0.02151 -0.00039
Bi13 0.00060 -0.00148 -0.00088
Bi14 -0.00073 0.00003 0.00097
Bi15 -0.00152 0.00172 0.00083
Bi16 -0.00065 0.02052 -0.00001

Er4 moved by 0.00000 -0.01500 0.00000
Sb1 -0.00099 -0.00075 0.00075
Sb2 0.00071 -0.03590 -0.00003
Er1 0.00155 -0.00004 0.00082
Er2 0.00069 -0.00052 0.00005
Er3 0.00016 0.00068 0.00056
Er4 -0.00099 0.08057 -0.00072
Er5 -0.00052 0.00016 -0.00081
Er6 0.00001 0.00077 -0.00032
Bi1 0.00113 -0.00196 0.00018
Bi2 0.00208 -0.00031 -0.00076
Bi3 0.00130 0.00007 -0.00116
Bi4 -0.00113 -0.00002 -0.00122
Bi5 -0.00058 0.00003 0.00083
Bi6 -0.00153 0.00014 -0.00093
Bi7 0.00176 0.00061 -0.00039
Bi8 0.00063 0.00008 0.00177
Bi9 0.00037 0.00033 -0.00021
Bi10 -0.00362 -0.00021 0.00079
Bi11 -0.00025 -0.00150 0.00029
Bi12 0.00157 -0.02156 -0.00041
Bi13 0.00058 0.00114 -0.00074
Bi14 -0.00070 0.00020 0.00089
Bi15 -0.00164 -0.00133 0.00083
Bi16 -0.00058 -0.02068 -0.00008

Er4 moved by -0.00186 0.00000 0.01488
Sb1 -0.00077 0.00003 0.00025
Sb2 -0.02483 0.00000 0.02250
Er1 0.00103 -0.00028 -0.00074
Er2 0.00270 -0.00013 0.00076
Er3 -0.00579 -0.00013 0.00146
Er4 0.00616 0.00003 -0.10334
Er5 0.00007 0.00009 0.00699
Er6 0.00224 -0.00006 -0.00047
Bi1 0.00417 0.00010 0.00436
Bi2 0.00199 -0.00007 -0.00090
Bi3 0.00353 -0.00004 -0.00153
Bi4 -0.00179 0.00009 -0.00213
Bi5 -0.00059 0.00030 0.00116
Bi6 -0.00267 0.00017 -0.00025
Bi7 0.00229 -0.00017 -0.00092
Bi8 0.00077 -0.00057 0.00362
Bi9 -0.00163 0.00044 0.00085
Bi10 -0.00591 -0.00002 -0.00170
Bi11 -0.00482 0.00008 0.01206
Bi12 0.00872 -0.00006 0.00466
Bi13 -0.00143 -0.00011 -0.00619
Bi14 0.00024 0.00016 0.00113
Bi15 0.00335 0.00016 0.02899
Bi16 0.01298 -0.00003 0.02938

Er4 moved by 0.00186 0.00000 -0.01488
Sb1 -0.00123 0.00005 0.00132
Sb2 0.02627 -0.00017 -0.02325
Er1 0.00199 -0.00032 0.00231
Er2 -0.00134 -0.00007 -0.00073
Er3 0.00605 -0.00007 -0.00020
Er4 -0.00732 0.00010 0.10223
Er5 -0.00101 0.00016 -0.00863
Er6 -0.00210 -0.00005 -0.00020
Bi1 -0.00193 0.00003 -0.00403
Bi2 0.00221 -0.00015 -0.00067
Bi3 -0.00089 -0.00008 -0.00078
Bi4 -0.00057 0.00016 -0.00032
Bi5 -0.00061 0.00033 0.00056
Bi6 -0.00038 0.00014 -0.00162
Bi7 0.00133 -0.00010 0.00019
Bi8 0.00046 -0.00042 -0.00022
Bi9 0.00237 0.00042 -0.00111
Bi10 -0.00110 -0.00005 0.00330
Bi11 0.00445 0.00014 -0.01199
Bi12 -0.00688 0.00001 -0.00585
Bi13 0.00266 -0.00024 0.00459
Bi14 -0.00168 0.00007 0.00075
Bi15 -0.00633 0.00023 -0.02617
Bi16 -0.01442 -0.00014 -0.02946

Er4 moved by 0.01488 -0.00188 0.00000
Sb1 0.00009 0.00007 0.00197
Sb2 0.02589 -0.00454 -0.01731
Er1 0.00141 -0.00034 0.00056
Er2 -0.00018 -0.00020 0.00208
Er3 0.00667 -0.00006 -0.00345
Er4 -0.07611 0.01019 -0.00351
Er5 0.00063 0.00013 -0.00393
Er6 -0.00207 0.00009 0.00147
Bi1 0.01026 -0.00018 0.00754
Bi2 0.00182 -0.00013 -0.00091
Bi3 0.00391 -0.00006 -0.00085
Bi4 -0.00268 0.00010 -0.00284
Bi5 -0.00129 0.00040 0.00166
Bi6 -0.00251 0.00018 -0.00044
Bi7 0.00275 -0.00010 -0.00341
Bi8 0.00073 -0.00044 0.00063
Bi9 -0.00089 0.00042 0.00128
Bi10 0.00534 -0.00003 -0.00589
Bi11 -0.00113 -0.00008 -0.00175
Bi12 0.02723 -0.00290 0.01409
Bi13 0.00336 -0.00004 -0.00195
Bi14 -0.00093 0.00010 0.00175
Bi15 -0.00638 0.00000 0.00059
Bi16 0.00407 -0.00257 0.01262

Er4 moved by -0.01488 0.00188 0.00000
Sb1 -0.00209 0.00002 -0.00039
Sb2 -0.02381 0.00466 0.01660
Er1 0.00162 -0.00026 0.00103
Er2 0.00151 0.00000 -0.00204
Er3 -0.00658 -0.00013 0.00476
Er4 0.07393 -0.01013 0.00179
Er5 -0.00161 0.00013 0.00239
Er6 0.00216 -0.00019 -0.00206
Bi1 -0.00870 0.00031 -0.00755
Bi2 0.00238 -0.00008 -0.00066
Bi3 -0.00125 -0.00006 -0.00143
Bi4 0.00031 0.00015 0.00039
Bi5 0.00011 0.00024 0.00004
Bi6 -0.00056 0.00013 -0.00145
Bi7 0.00076 -0.00018 0.00266
Bi8 0.00048 -0.00056 0.00277
Bi9 0.00167 0.00045 -0.00156
Bi10 -0.01228 -0.00004 0.00738
Bi11 0.00056 0.00028 0.00239
Bi12 -0.02423 0.00254 -0.01475
Bi13 -0.00212 -0.00031 0.00030
Bi14 -0.00049 0.00013 0.00012
Bi15 0.00314 0.00040 0.00097
Bi16 -0.00492 0.00249 -0.01170

Er5 moved by 0.00000 0.01500 0.00000
Sb1 -0.00191 0.03917 0.00072
Sb2 0.00120 0.00261 -0.00053
Er1 0.00148 -0.00042 0.00084
Er2 0.00058 -0.00072 0.00003
Er3 0.00012 -0.00005 0.00057
Er4 -0.00109 0.00003 -0.00059
Er5 -0.00020 -0.07712 -0.00079
Er6 0.00000 -0.00016 -0.00032
Bi1 0.00120 0.00003 0.00008
Bi2 0.00218 0.00145 -0.00072
Bi3 0.00123 -0.00004 -0.00113
Bi4 -0.00119 0.00029 -0.00130
Bi5 -0.00066 -0.00102 0.00085
Bi6 -0.00149 0.00009 -0.00098
Bi7 0.00185 -0.00010 -0.00033
Bi8 0.00062 -0.00052 0.00171
Bi9 0.00041 0.00054 -0.00008
Bi10 -0.00346 0.00005 0.00064
Bi11 -0.00019 0.01097 0.00069
Bi12 0.00097 0.00081 -0.00047
Bi13 0.00065 0.00030 -0.00079
Bi14 -0.00070 0.00019 0.00096
Bi15 -0.00112 0.02261 0.00040
Bi16 -0.00048 0.00103 0.00054

Er5 moved by 0.00000 -0.01500 0.00000
Sb1 -0.00193 -0.03910 0.00077
Sb2 0.00117 -0.00277 -0.00070
Er1 0.00157 -0.00017 0.00076
Er2 0.00068 0.00052 0.00005
Er3 0.00020 -0.00015 0.00061
Er4 -0.00108 0.00010 -0.00052
Er5 -0.00019 0.07737 -0.00053
Er6 -0.00004 0.00006 -0.00034
Bi1 0.00115 0.00010 0.00020
Bi2 0.00205 -0.00166 -0.00082
Bi3 0.00141 -0.00007 -0.00118
Bi4 -0.00119 -0.00004 -0.00113
Bi5 -0.00052 0.00166 0.00087
Bi6 -0.00156 0.00021 -0.00089
Bi7 0.00178 -0.00017 -0.00038
Bi8 0.00059 -0.00047 0.00170
Bi9 0.00038 0.00032 -0.00020
Bi10 -0.00364 -0.00012 0.00088
Bi11 -0.00009 -0.01075 0.00048
Bi12 0.00103 -0.00086 -0.00057
Bi13 0.00069 -0.00064 -0.00088
Bi14 -0.00072 0.00004 0.00089
Bi15 -0.00126 -0.02222 0.00056
Bi16 -0.00048 -0.00119 0.00037

Er5 moved by -0.00186 0.00000 0.01488
Sb1 -0.00508 0.00010 0.00375
Sb2 0.00267 -0.00019 0.02213
Er1 0.00048 -0.00030 0.00261
Er2 -0.00433 -0.00006 0.00086
Er3 0.00381 -0.00010 0.00229
Er4 -0.00438 0.00011 0.00678
Er5 0.03013 0.00000 -0.10606
Er6 0.00028 -0.00002 0.00022
Bi1 0.00167 0.00004 0.00096
Bi2 -0.00042 -0.00012 -0.00192
Bi3 0.00007 -0.00006 -0.00163
Bi4 -0.00112 0.00016 -0.00102
Bi5 0.00245 0.00035 0.00131
Bi6 -0.00151 0.00012 -0.00110
Bi7 0.00218 -0.00014 -0.00064
Bi8 -0.00219 -0.00043 -0.00035
Bi9 0.00102 0.00039 -0.00010
Bi10 0.00021 -0.00003 0.00168
Bi11 0.01116 0.00020 0.01243
Bi12 0.00057 -0.00008 0.00014
Bi13 0.00013 -0.00025 0.00019
Bi14 -0.00050 0.00001 0.00162
Bi15 -0.02802 0.00033 0.01716
Bi16 -0.00927 -0.00005 0.03869

Er5 moved by 0.00186 0.00000 -0.01488
Sb1 0.00336 -0.00002 -0.00229
Sb2 -0.00043 0.00002 -0.02522
Er1 0.00254 -0.00030 -0.00103
Er2 0.00555 -0.00014 -0.00080
Er3 -0.00361 -0.00010 -0.00104
Er4 0.00221 0.00002 -0.00789
Er5 -0.03164 0.00025 0.10377
Er6 -0.00026 -0.00008 -0.00095
Bi1 0.00066 0.00010 -0.00066
Bi2 0.00463 -0.00009 0.00039
Bi3 0.00254 -0.00006 -0.00070
Bi4 -0.00123 0.00009 -0.00142
Bi5 -0.00364 0.00028 0.00041
Bi6 -0.00153 0.00018 -0.00078
Bi7 0.00146 -0.00014 -0.00005
Bi8 0.00343 -0.00056 0.00377
Bi9 -0.00022 0.00047 -0.00016
Bi10 -0.00741 -0.00003 -0.00017
Bi11 -0.01134 0.00002 -0.01132
Bi12 0.00141 0.00002 -0.00116
Bi13 0.00111 -0.00010 -0.00182
Bi14 -0.00091 0.00022 0.00027
Bi15 0.02548 0.00007 -0.01568
Bi16 0.00783 -0.00011 -0.03548

Er5 moved by 0.01488 -0.00188 0.00000
Sb1 0.03503 -0.00459 -0.00376
Sb2 0.00260 -0.00050 0.00059
Er1 0.00244 -0.00028 0.00020
Er2 0.00697 -0.00009 -0.00464
Er3 0.00174 -0.00014 0.00476
Er4 0.00008 0.00013 0.00013
Er5 -0.09068 0.00973 0.01890
Er6 0.00138 -0.00001 -0.00123
Bi1 0.00267 0.00011 -0.00077
Bi2 0.00982 -0.00028 0.00638
Bi3 0.00196 -0.00006 -0.00113
Bi4 0.00011 0.00019 -0.00039
Bi5 -0.00216 0.00046 -0.00134
Bi6 -0.00139 0.00016 -0.00142
Bi7 0.00023 -0.00018 0.00069
Bi8 0.00138 -0.00052 0.00170
Bi9 -0.00028 0.00038 -0.00060
Bi10 -0.00286 0.00000 0.00112
Bi11 0.00501 -0.00124 0.01222
Bi12 0.00210 -0.00015 -0.00149
Bi13 0.00715 -0.00032 -0.00377
Bi14 -0.00067 0.00013 0.00085
Bi15 0.01845 -0.00267 -0.01936
Bi16 -0.00109 -0.00026 -0.00766

Er5 moved by -0.01488 0.00188 0.00000
Sb1 -0.03861 0.00514 0.00533
Sb2 -0.00020 0.00034 -0.00172
Er1 0.00060 -0.00031 0.00138
Er2 -0.00596 -0.00010 0.00486
Er3 -0.00145 -0.00006 -0.00357
Er4 -0.00218 0.00000 -0.00123
Er5 0.09041 -0.00962 -0.02022
Er6 -0.00126 -0.00009 0.00049
Bi1 -0.00031 0.00002 0.00105
Bi2 -0.00561 0.00005 -0.00792
Bi3 0.00065 -0.00006 -0.00120
Bi4 -0.00246 0.00007 -0.00199
Bi5 0.00091 0.00018 0.00302
Bi6 -0.00162 0.00014 -0.00046
Bi7 0.00337 -0.00010 -0.00138
Bi8 -0.00011 -0.00047 0.00175
Bi9 0.00109 0.00047 0.00031
Bi10 -0.00434 -0.00007 0.00038
Bi11 -0.00551 0.00138 -0.01121
Bi12 -0.00013 0.00009 0.00046
Bi13 -0.00532 -0.00003 0.00201
Bi14 -0.00073 0.00009 0.00101
Bi15 -0.02131 0.00283 0.02034
Bi16 0.00010 0.00009 0.00851

Er6 moved by 0.00000 0.01500 0.00000
Sb1 -0.00108 0.00067 0.00074
Sb2 0.00119 -0.00096 -0.00057
Er1 0.00151 -0.00286 0.00082
Er2 0.00061 -0.00040 0.00002
Er3 0.00015 -0.00004 0.00064
Er4 -0.00102 -0.00076 -0.00056
Er5 -0.00045 0.00002 -0.00072
Er6 -0.00020 -0.06640 -0.00009
Bi1 0.00122 0.00046 0.00010
Bi2 0.00212 -0.00069 -0.00074
Bi3 0.00126 0.00096 -0.00109
Bi4 -0.00130 0.00104 -0.00126
Bi5 -0.00061 0.00097 0.00081
Bi6 -0.00155 -0.00018 -0.00100
Bi7 0.00182 -0.00075 -0.00033
Bi8 0.00059 0.00216 0.00167
Bi9 0.00050 -0.00205 -0.00009
Bi10 -0.00354 0.00114 0.00074
Bi11 -0.00035 0.00132 0.00038
Bi12 0.00064 0.03010 -0.00109
Bi13 0.00053 0.00797 -0.00068
Bi14 0.00008 0.02674 0.00117
Bi15 -0.00161 0.00294 0.00066
Bi16 -0.00050 -0.00142 0.00049

Er6 moved by 0.00000 -0.01500 0.00000
Sb1 -0.00093 -0.00059 0.00082
Sb2 0.00115 0.00080 -0.00069
Er1 0.00152 0.00226 0.00076
Er2 0.00071 0.00020 0.00001
Er3 0.00014 -0.00016 0.00060
Er4 -0.00109 0.00089 -0.00056
Er5 -0.00051 0.00024 -0.00079
Er6 -0.00003 0.06630 0.00000
Bi1 0.00111 -0.00033 0.00020
Bi2 0.00206 0.00047 -0.00082
Bi3 0.00130 -0.00108 -0.00124
Bi4 -0.00105 -0.00079 -0.00114
Bi5 -0.00057 -0.00033 0.00087
Bi6 -0.00151 0.00048 -0.00088
Bi7 0.00183 0.00048 -0.00037
Bi8 0.00064 -0.00316 0.00176
Bi9 0.00034 0.00291 -0.00017
Bi10 -0.00360 -0.00120 0.00080
Bi11 -0.00024 -0.00110 0.00039
Bi12 0.00062 -0.03015 -0.00117
Bi13 0.00048 -0.00832 -0.00063
Bi14 -0.00024 -0.02652 0.00096
Bi15 -0.00166 -0.00254 0.00084
Bi16 -0.00047 0.00125 0.00042

Er6 moved by -0.00186 0.00000 0.01488
Sb1 -0.00154 0.00002 0.00016
Sb2 0.00184 -0.00004 -0.00013
Er1 0.00033 -0.00029 -0.00017
Er2 0.00077 -0.00012 -0.00059
Er3 -0.00060 -0.00011 0.00217
Er4 0.00096 0.00004 -0.00074
Er5 -0.00151 0.00013 -0.00032
Er6 0.00539 -0.00008 -0.05770
Bi1 0.00015 0.00015 -0.00049
Bi2 0.00252 -0.00013 -0.00127
Bi3 0.00283 -0.00007 -0.00026
Bi4 0.00286 0.00013 0.00365
Bi5 -0.00092 0.00037 0.00016
Bi6 -0.00057 0.00017 -0.00054
Bi7 0.00069 -0.00017 -0.00073
Bi8 -0.00388 -0.00050 0.00489
Bi9 -0.00041 0.00045 -0.00155
Bi10 -0.01015 -0.00004 0.01500
Bi11 -0.00271 0.00016 0.00239
Bi12 0.02140 0.00000 0.01968
Bi13 -0.00645 -0.00015 0.01394
Bi14 0.00585 0.00009 0.00159
Bi15 -0.01872 0.00013 0.00176
Bi16 0.00186 -0.00012 -0.00090

Er6 moved by 0.00186 0.00000 -0.01488
Sb1 -0.00046 0.00006 0.00140
Sb2 0.00055 -0.00013 -0.00116
Er1 0.00272 -0.00030 0.00177
Er2 0.00057 -0.00008 0.00064
Er3 0.00089 -0.00009 -0.00094
Er4 -0.00309 0.00009 -0.00044
Er5 0.00055 0.00012 -0.00117
Er6 -0.00447 -0.00002 0.05730
Bi1 0.00220 -0.00002 0.00079
Bi2 0.00164 -0.00009 -0.00031
Bi3 -0.00019 -0.00005 -0.00203
Bi4 -0.00497 0.00013 -0.00577
Bi5 -0.00026 0.00027 0.00155
Bi6 -0.00249 0.00014 -0.00134
Bi7 0.00290 -0.00011 0.00003
Bi8 0.00533 -0.00049 -0.00161
Bi9 0.00122 0.00041 0.00130
Bi10 0.00308 -0.00003 -0.01405
Bi11 0.00225 0.00006 -0.00168
Bi12 -0.02004 -0.00005 -0.02111
Bi13 0.00723 -0.00019 -0.01495
Bi14 -0.00749 0.00013 0.00025
Bi15 0.01526 0.00027 -0.00029
Bi16 -0.00291 -0.00004 0.00184

Er6 moved by 0.01488 -0.00188 0.00000
Sb1 -0.00115 -0.00007 0.00074
Sb2 -0.00145 0.00005 -0.00001
Er1 -0.00012 0.00008 0.00061
Er2 0.00053 -0.00007 -0.00058
Er3 0.00130 -0.00008 -0.00012
Er4 -0.00323 0.00018 0.00131
Er5 0.00083 0.00017 -0.00034
Er6 -0.09475 0.00820 -0.00760
Bi1 0.00149 -0.00005 0.00028
Bi2 0.00239 -0.00005 -0.00019
Bi3 0.00037 -0.00022 -0.00137
Bi4 -0.00061 -0.00007 0.00523
Bi5 -0.00135 0.00015 0.00136
Bi6 -0.00057 0.00017 -0.00128
Bi7 0.00131 0.00000 -0.00103
Bi8 0.00735 -0.00076 -0.00748
Bi9 0.00262 0.00074 -0.00156
Bi10 -0.01302 -0.00018 0.00105
Bi11 0.00372 -0.00005 -0.00140
Bi12 0.02087 -0.00365 0.01594
Bi13 0.00366 -0.00115 -0.00712
Bi14 0.03608 -0.00329 0.01338
Bi15 0.03549 -0.00015 -0.01155
Bi16 -0.00175 0.00012 0.00173

Er6 moved by -0.01488 0.00188 0.00000
Sb1 -0.00091 0.00014 0.00082
Sb2 0.00373 -0.00021 -0.00128
Er1 0.00312 -0.00066 0.00097
Er2 0.00082 -0.00013 0.00062
Er3 -0.00094 -0.00012 0.00136
Er4 0.00101 -0.00005 -0.00249
Er5 -0.00181 0.00010 -0.00120
Er6 0.09566 -0.00825 0.00635
Bi1 0.00086 0.00018 0.00004
Bi2 0.00178 -0.00017 -0.00136
Bi3 0.00228 0.00010 -0.00095
Bi4 -0.00176 0.00032 -0.00763
Bi5 0.00007 0.00048 0.00035
Bi6 -0.00250 0.00013 -0.00060
Bi7 0.00232 -0.00027 0.00029
Bi8 -0.00574 -0.00024 0.01062
Bi9 -0.00187 0.00013 0.00133
Bi10 0.00593 0.00011 0.00042
Bi11 -0.00426 0.00027 0.00207
Bi12 -0.01895 0.00383 -0.01721
Bi13 -0.00251 0.00087 0.00572
Bi14 -0.03627 0.00318 -0.01109
Bi15 -0.04079 0.00052 0.01364
Bi16 0.00074 -0.00028 -0.00079

Bi1 moved by 0.00000 0.01500 0.00000
Sb1 -0.00098 0.00058 0.00076
Sb2 0.00121 0.00390 -0.00060
Er1 0.00155 -0.00164 0.00073
Er2 0.00051 0.02070 -0.00046
Er3 0.00006 0.00078 0.00048
Er4 -0.00105 0.00210 -0.00052
Er5 -0.00045 0.00009 -0.00079
Er6 -0.00004 0.00034 -0.00028
Bi1 0.00178 -0.08900 0.00045
Bi2 0.00205 -0.00122 -0.00079
Bi3 0.00130 -0.00111 -0.00115
Bi4 -0.00119 0.00018 -0.00122
Bi5 -0.00052 0.00529 0.00099
Bi6 -0.00151 0.00115 -0.00092
Bi7 0.00103 0.04183 0.00002
Bi8 0.00061 -0.00073 0.00176
Bi9 0.00039 0.00055 -0.00013
Bi10 -0.00353 0.00025 0.00071
Bi11 -0.00036 0.00542 0.00049
Bi12 0.00099 -0.00046 -0.00049
Bi13 0.00061 0.00010 -0.00096
Bi14 -0.00072 0.00013 0.00089
Bi15 -0.00163 -0.00065 0.00071
Bi16 -0.00009 0.01143 0.00033

Bi1 moved by 0.00000 -0.01500 0.00000
Sb1 -0.00103 -0.00050 0.00083
Sb2 0.00122 -0.00407 -0.00066
Er1 0.00149 0.00104 0.00086
Er2 0.00048 -0.02090 -0.00053
Er3 0.00018 -0.00098 0.00048
Er4 -0.00107 -0.00196 -0.00060
Er5 -0.00053 0.00017 -0.00074
Er6 0.00009 -0.00044 -0.00043
Bi1 0.00199 0.08913 0.00036
Bi2 0.00213 0.00101 -0.00080
Bi3 0.00137 0.00099 -0.00116
Bi4 -0.00116 0.00008 -0.00121
Bi5 -0.00067 -0.00466 0.00077
Bi6 -0.00152 -0.00084 -0.00093
Bi7 0.00077 -0.04210 0.00012
Bi8 0.00060 -0.00025 0.00165
Bi9 0.00039 0.00031 -0.00015
Bi10 -0.00354 -0.00032 0.00080
Bi11 -0.00016 -0.00520 0.00018
Bi12 0.00096 0.00041 -0.00053
Bi13 0.00065 -0.00045 -0.00064
Bi14 -0.00070 0.00009 0.00097
Bi15 -0.00168 0.00105 0.00089
Bi16 -0.00023 -0.01160 0.00044

Bi1 moved by -0.00186 0.00000 0.01488
Sb1 -0.00209 0.00002 0.00882
Sb2 0.00487 -0.00003 0.00456
Er1 0.00274 -0.00026 -0.00106
Er2 0.01191 -0.00009 0.02906
Er3 -0.00766 -0.00005 0.03873
Er4 0.00536 0.00005 0.00402
Er5 -0.00155 0.00007 -0.00016
Er6 0.00007 -0.00011 -0.00085
Bi1 0.02625 0.00013 -0.10238
Bi2 -0.00022 -0.00009 -0.00008
Bi3 -0.00292 -0.00007 -0.00481
Bi4 0.00100 0.00017 0.00103
Bi5 -0.00146 0.00022 0.00553
Bi6 0.00080 0.00020 0.00133
Bi7 -0.02015 -0.00019 0.00816
Bi8 0.00078 -0.00050 0.00146
Bi9 0.00021 0.00043 0.00025
Bi10 -0.00295 -0.00002 0.00156
Bi11 -0.00376 0.00020 0.00262
Bi12 0.00113 -0.00004 -0.00067
Bi13 0.00004 -0.00023 -0.00033
Bi14 -0.00104 0.00013 0.00130
Bi15 -0.00220 0.00021 0.00078
Bi16 -0.00917 -0.00015 0.00114

Bi1 moved by 0.00186 0.00000 -0.01488
Sb1 0.00012 0.00006 -0.00736
Sb2 -0.00251 -0.00014 -0.00584
Er1 0.00028 -0.00034 0.00263
Er2 -0.01101 -0.00012 -0.03002
Er3 0.00748 -0.00015 -0.03522
Er4 -0.00735 0.00008 -0.00520
Er5 0.00065 0.00019 -0.00137
Er6 -0.00006 0.00001 0.00015
Bi1 -0.02299 0.00001 0.10174
Bi2 0.00440 -0.00013 -0.00150
Bi3 0.00546 -0.00005 0.00245
Bi4 -0.00334 0.00008 -0.00342
Bi5 0.00025 0.00042 -0.00384
Bi6 -0.00385 0.00010 -0.00320
Bi7 0.02347 -0.00008 -0.00903
Bi8 0.00045 -0.00049 0.00195
Bi9 0.00058 0.00043 -0.00052
Bi10 -0.00416 -0.00005 -0.00006
Bi11 0.00317 0.00002 -0.00187
Bi12 0.00083 -0.00001 -0.00036
Bi13 0.00124 -0.00012 -0.00137
Bi14 -0.00036 0.00009 0.00058
Bi15 -0.00104 0.00019 0.00085
Bi16 0.00831 -0.00002 -0.00017

Bi1 moved by 0.01488 -0.00188 0.00000
Sb1 -0.00229 -0.00001 -0.00173
Sb2 0.00328 -0.00056 0.00291
Er1 0.00023 -0.00013 0.00366
Er2 0.00522 -0.00269 0.01413
Er3 -0.00051 -0.00024 -0.00790
Er4 0.00878 -0.00019 0.00386
Er5 0.00103 0.00015 -0.00006
Er6 0.00036 -0.00004 -0.00136
Bi1 -0.09404 0.01095 0.01241
Bi2 0.00319 -0.00003 -0.00012
Bi3 0.00200 0.00010 0.00079
Bi4 -0.00094 0.00012 -0.00079
Bi5 -0.00017 -0.00025 -0.00413
Bi6 0.00186 0.00005 -0.00020
Bi7 0.05236 -0.00510 -0.01493
Bi8 0.00092 -0.00046 0.00143
Bi9 0.00082 0.00040 0.00009
Bi10 -0.00525 -0.00009 0.00007
Bi11 0.00724 -0.00060 -0.00302
Bi12 0.00170 0.00003 -0.00018
Bi13 0.00126 -0.00029 0.00073
Bi14 -0.00028 0.00007 0.00077
Bi15 -0.00239 0.00036 -0.00025
Bi16 0.01563 -0.00154 -0.00620

Bi1 moved by -0.01488 0.00188 0.00000
Sb1 0.00026 0.00008 0.00332
Sb2 -0.00096 0.00039 -0.00427
Er1 0.00277 -0.00047 -0.00208
Er2 -0.00373 0.00256 -0.01407
Er3 0.00086 0.00004 0.00915
Er4 -0.01018 0.00033 -0.00461
Er5 -0.00194 0.00010 -0.00145
Er6 -0.00031 -0.00006 0.00063
Bi1 0.09643 -0.01117 -0.01298
Bi2 0.00100 -0.00018 -0.00145
Bi3 0.00065 -0.00021 -0.00303
Bi4 -0.00144 0.00014 -0.00167
Bi5 -0.00103 0.00091 0.00588
Bi6 -0.00496 0.00025 -0.00174
Bi7 -0.05036 0.00526 0.01505
Bi8 0.00030 -0.00053 0.00197
Bi9 -0.00003 0.00046 -0.00037
Bi10 -0.00187 0.00002 0.00145
Bi11 -0.00765 0.00080 0.00364
Bi12 0.00029 -0.00007 -0.00084
Bi13 -0.00001 -0.00004 -0.00233
Bi14 -0.00113 0.00015 0.00111
Bi15 -0.00089 0.00004 0.00187
Bi16 -0.01605 0.00121 0.00681

Bi2 moved by 0.00000 0.01500 0.00000
Sb1 -0.00097 0.00017 0.00084
Sb2 0.00115 0.00043 -0.00072
Er1 0.00160 0.00210 0.00066
Er2 0.00065 0.00153 -0.00005
Er3 0.00051 0.02230 0.00037
Er4 -0.00107 0.00027 -0.00052
Er5 -0.00041 0.00168 -0.00079
Er6 0.00000 -0.00063 -0.00037
Bi1 0.00112 -0.00105 0.00014
Bi2 0.00215 -0.05693 -0.00009
Bi3 0.00114 -0.00045 -0.00118
Bi4 -0.00108 0.00021 -0.00121
Bi5 -0.00096 0.02560 0.00046
Bi6 -0.00149 0.00358 -0.00090
Bi7 0.00185 0.00090 -0.00033
Bi8 0.00046 0.00066 0.00165
Bi9 0.00044 0.00175 -0.00009
Bi10 -0.00350 -0.00072 0.00084
Bi11 -0.00038 0.00003 0.00037
Bi12 0.00104 0.00052 -0.00058
Bi13 0.00058 -0.00041 -0.00079
Bi14 -0.00068 -0.00045 0.00097
Bi15 -0.00172 -0.00009 0.00083
Bi16 -0.00043 -0.00100 0.00048

Bi2 moved by 0.00000 -0.01500 0.00000
Sb1 -0.00087 -0.00010 0.00104
Sb2 0.00120 -0.00059 -0.00054
Er1 0.00161 -0.00269 0.00068
Er2 0.00069 -0.00172 0.00008
Er3 0.00066 -0.02250 0.00009
Er4 -0.00107 -0.00014 -0.00061
Er5 -0.00047 -0.00143 -0.00077
Er6 0.00002 0.00053 -0.00032
Bi1 0.00125 0.00118 0.00012
Bi2 0.00229 0.05673 0.00009
Bi3 0.00134 0.00033 -0.00111
Bi4 -0.00123 0.00005 -0.00122
Bi5 -0.00154 -0.02497 0.00016
Bi6 -0.00157 -0.00328 -0.00089
Bi7 0.00168 -0.00118 -0.00022
Bi8 0.00072 -0.00165 0.00174
Bi9 0.00038 -0.00089 -0.00018
Bi10 -0.00352 0.00065 0.00075
Bi11 -0.00026 0.00019 0.00029
Bi12 0.00093 -0.00057 -0.00046
Bi13 0.00067 0.00007 -0.00088
Bi14 -0.00073 0.00068 0.00092
Bi15 -0.00158 0.00048 0.00078
Bi16 -0.00061 0.00084 0.00043

Bi2 moved by -0.00186 0.00000 0.01488
Sb1 0.00433 0.00000 0.00902
Sb2 -0.00203 -0.00011 0.00042
Er1 -0.01563 -0.00030 0.00072
Er2 0.00133 -0.00010 0.02846
Er3 -0.02218 -0.00011 0.01782
Er4 -0.00115 0.00004 -0.00068
Er5 0.00575 0.00017 -0.00082
Er6 0.00055 -0.00001 -0.00082
Bi1 0.00174 0.00007 0.00119
Bi2 0.02349 -0.00018 -0.10396
Bi3 0.00058 -0.00008 -0.00018
Bi4 -0.00016 0.00008 -0.00121
Bi5 0.01912 0.00045 0.02913
Bi6 -0.00840 0.00009 0.00676
Bi7 -0.00029 -0.00008 0.01090
Bi8 0.00114 -0.00050 0.00029
Bi9 0.00008 0.00045 0.00020
Bi10 -0.00188 0.00000 0.00224
Bi11 -0.00180 0.00017 -0.00106
Bi12 0.00056 -0.00004 -0.00109
Bi13 -0.00015 -0.00024 -0.00060
Bi14 -0.00145 0.00015 0.00132
Bi15 -0.00206 0.00022 0.00133
Bi16 -0.00148 -0.00016 0.00062

Bi2 moved by 0.00186 0.00000 -0.01488
Sb1 -0.00622 0.00007 -0.00741
Sb2 0.00433 -0.00006 -0.00166
Er1 0.01830 -0.00029 0.00080
Er2 0.00030 -0.00010 -0.02718
Er3 0.02314 -0.00009 -0.01682
Er4 -0.00096 0.00009 -0.00046
Er5 -0.00663 0.00009 -0.00069
Er6 -0.00055 -0.00009 0.00011
Bi1 0.00068 0.00006 -0.00094
Bi2 -0.01941 -0.00002 0.10183
Bi3 0.00190 -0.00004 -0.00211
Bi4 -0.00212 0.00018 -0.00128
Bi5 -0.02094 0.00018 -0.02767
Bi6 0.00535 0.00021 -0.00860
Bi7 0.00382 -0.00020 -0.01186
Bi8 0.00019 -0.00049 0.00313
Bi9 0.00075 0.00041 -0.00042
Bi10 -0.00525 -0.00006 -0.00077
Bi11 0.00123 0.00005 0.00178
Bi12 0.00140 -0.00002 0.00009
Bi13 0.00138 -0.00011 -0.00107
Bi14 0.00006 0.00007 0.00058
Bi15 -0.00120 0.00018 0.00030
Bi16 0.00047 0.00000 0.00033

Bi2 moved by 0.01488 -0.00188 0.00000
Sb1 0.00847 -0.00008 0.00882
Sb2 0.00588 -0.00006 -0.00022
Er1 0.03691 -0.00069 -0.01032
Er2 -0.00436 -0.00027 0.00397
Er3 0.02082 -0.00300 -0.02404
Er4 -0.00133 0.00006 -0.00072
Er5 0.00726 0.00000 -0.00233
Er6 0.00033 0.00005 0.00013
Bi1 0.00227 0.00017 -0.00204
Bi2 -0.09205 0.00691 0.00918
Bi3 0.00229 0.00002 -0.00022
Bi4 -0.00132 0.00011 -0.00097
Bi5 0.02001 -0.00257 0.02119
Bi6 0.00002 -0.00026 -0.00627
Bi7 -0.00358 -0.00026 0.00318
Bi8 0.00280 -0.00062 0.00001
Bi9 0.00106 0.00029 -0.00069
Bi10 -0.00303 -0.00001 0.00267
Bi11 -0.00189 0.00004 -0.00127
Bi12 0.00132 -0.00010 -0.00113
Bi13 0.00044 -0.00007 -0.00118
Bi14 0.00077 0.00013 0.00218
Bi15 -0.00161 0.00011 0.00039
Bi16 -0.00146 0.00011 -0.00030

Bi2 moved by -0.01488 0.00188 0.00000
Sb1 -0.01000 0.00012 -0.00687
Sb2 -0.00344 -0.00012 -0.00111
Er1 -0.03595 0.00006 0.01240
Er2 0.00575 0.00006 -0.00404
Er3 -0.02009 0.00257 0.02467
Er4 -0.00078 0.00008 -0.00041
Er5 -0.00818 0.00025 0.00079
Er6 -0.00029 -0.00015 -0.00084
Bi1 0.00007 -0.00004 0.00231
Bi2 0.09759 -0.00718 -0.01001
Bi3 0.00019 -0.00014 -0.00206
Bi4 -0.00099 0.00014 -0.00146
Bi5 -0.02155 0.00353 -0.02034
Bi6 -0.00299 0.00058 0.00437
Bi7 0.00718 -0.00001 -0.00381
Bi8 -0.00158 -0.00036 0.00341
Bi9 -0.00022 0.00057 0.00041
Bi10 -0.00406 -0.00006 -0.00112
Bi11 0.00130 0.00019 0.00198
Bi12 0.00065 0.00006 0.00011
Bi13 0.00077 -0.00027 -0.00049
Bi14 -0.00219 0.00009 -0.00034
Bi15 -0.00163 0.00029 0.00124
Bi16 0.00043 -0.00026 0.00121

Bi3 moved by 0.00000 0.01500 0.00000
Sb1 -0.00102 -0.00030 0.00072
Sb2 0.00119 0.00028 -0.00064
Er1 0.00163 0.00105 0.00086
Er2 0.00060 0.00002 -0.00002
Er3 0.00019 -0.00014 0.00070
Er4 -0.00109 -0.00006 -0.00055
Er5 -0.00050 0.00014 -0.00076
Er6 0.00002 0.00097 -0.00034
Bi1 0.00118 -0.00098 0.00015
Bi2 0.00214 -0.00049 -0.00081
Bi3 0.00079 -0.02357 -0.00059
Bi4 -0.00115 -0.00129 -0.00115
Bi5 -0.00059 -0.00048 0.00076
Bi6 -0.00110 0.02543 -0.00143
Bi7 0.00182 0.00121 -0.00039
Bi8 0.00061 -0.00105 0.00173
Bi9 0.00041 -0.00239 -0.00029
Bi10 -0.00366 0.00573 0.00087
Bi11 -0.00030 -0.00012 0.00024
Bi12 0.00106 -0.00353 -0.00053
Bi13 0.00070 -0.00002 -0.00081
Bi14 -0.00069 0.00022 0.00096
Bi15 -0.00174 -0.00094 0.00089
Bi16 -0.00049 0.00032 0.00046

Bi3 moved by 0.00000 -0.01500 0.00000
Sb1 -0.00098 0.00037 0.00080
Sb2 0.00121 -0.00044 -0.00065
Er1 0.00159 -0.00165 0.00082
Er2 0.00058 -0.00022 -0.00005
Er3 0.00011 -0.00006 0.00054
Er4 -0.00106 0.00019 -0.00058
Er5 -0.00050 0.00011 -0.00076
Er6 0.00007 -0.00107 -0.00031
Bi1 0.00112 0.00112 0.00017
Bi2 0.00208 0.00028 -0.00078
Bi3 0.00071 0.02345 -0.00052
Bi4 -0.00107 0.00155 -0.00115
Bi5 -0.00057 0.00111 0.00092
Bi6 -0.00089 -0.02512 -0.00152
Bi7 0.00181 -0.00148 -0.00042
Bi8 0.00058 0.00006 0.00171
Bi9 0.00029 0.00325 -0.00013
Bi10 -0.00360 -0.00580 0.00081
Bi11 -0.00033 0.00034 0.00049
Bi12 0.00099 0.00347 -0.00057
Bi13 0.00060 -0.00032 -0.00086
Bi14 -0.00075 0.00000 0.00091
Bi15 -0.00153 0.00133 0.00068
Bi16 -0.00046 -0.00048 0.00045

Bi3 moved by -0.00186 0.00000 0.01488
Sb1 -0.00077 0.00005 -0.00042
Sb2 -0.00110 -0.00006 -0.00158
Er1 0.00219 -0.00033 0.01618
Er2 -0.00674 -0.00013 -0.00262
Er3 0.00029 -0.00020 0.00117
Er4 -0.00109 0.00006 -0.00122
Er5 -0.00051 0.00017 -0.00108
Er6 -0.00008 0.00002 0.00036
Bi1 0.00301 0.00007 -0.00274
Bi2 0.00287 -0.00013 0.00037
Bi3 0.01926 -0.00010 -0.05145
Bi4 0.00940 0.00010 0.00113
Bi5 -0.00065 0.00038 0.00086
Bi6 -0.02461 0.00024 0.02765
Bi7 0.00256 -0.00014 0.00574
Bi8 -0.00053 -0.00043 0.00292
Bi9 0.00178 0.00033 -0.00045
Bi10 -0.00617 0.00003 0.00230
Bi11 0.00018 0.00009 -0.00007
Bi12 0.00138 -0.00001 -0.00086
Bi13 0.00203 -0.00027 -0.00080
Bi14 -0.00162 0.00007 0.00155
Bi15 -0.00003 0.00026 0.00210
Bi16 -0.00106 -0.00009 0.00097

Bi3 moved by 0.00186 0.00000 -0.01488
Sb1 -0.00126 0.00002 0.00200
Sb2 0.00344 -0.00011 0.00027
Er1 0.00093 -0.00027 -0.01511
Er2 0.00809 -0.00007 0.00264
Er3 0.00000 0.00000 0.00007
Er4 -0.00103 0.00007 0.00009
Er5 -0.00043 0.00009 -0.00045
Er6 0.00009 -0.00012 -0.00101
Bi1 -0.00063 0.00006 0.00301
Bi2 0.00130 -0.00009 -0.00193
Bi3 -0.01751 -0.00002 0.05045
Bi4 -0.01220 0.00015 -0.00378
Bi5 -0.00050 0.00026 0.00085
Bi6 0.02252 0.00006 -0.03020
Bi7 0.00120 -0.00013 -0.00632
Bi8 0.00179 -0.00057 0.00050
Bi9 -0.00095 0.00053 0.00014
Bi10 -0.00094 -0.00010 -0.00082
Bi11 -0.00076 0.00013 0.00079
Bi12 0.00058 -0.00004 -0.00015
Bi13 -0.00073 -0.00008 -0.00084
Bi14 0.00020 0.00016 0.00033
Bi15 -0.00326 0.00014 -0.00048
Bi16 0.00006 -0.00007 -0.00004

Bi3 moved by 0.01488 -0.00188 0.00000
Sb1 -0.00133 0.00012 0.00131
Sb2 -0.00288 -0.00013 -0.00085
Er1 -0.00961 -0.00046 -0.00851
Er2 0.01022 -0.00008 -0.00165
Er3 0.00119 -0.00004 0.00455
Er4 0.00151 0.00010 0.00197
Er5 0.00017 0.00004 -0.00194
Er6 -0.00094 -0.00020 0.00107
Bi1 0.00188 0.00016 -0.00394
Bi2 0.00313 -0.00016 -0.00130
Bi3 -0.06046 0.00306 0.01011
Bi4 0.01869 0.00032 0.01473
Bi5 -0.00269 0.00052 0.00265
Bi6 0.02186 -0.00325 -0.01810
Bi7 0.00731 -0.00028 0.00711
Bi8 0.00064 -0.00050 0.00110
Bi9 0.00907 0.00087 -0.00928
Bi10 0.00224 -0.00084 -0.00345
Bi11 0.00007 0.00012 -0.00124
Bi12 -0.00046 0.00039 0.00018
Bi13 0.00201 -0.00014 0.00060
Bi14 0.00115 0.00015 0.00130
Bi15 -0.00083 0.00032 0.00271
Bi16 -0.00196 -0.00009 0.00087

Bi3 moved by -0.01488 0.00188 0.00000
Sb1 -0.00067 -0.00005 0.00022
Sb2 0.00517 -0.00003 -0.00047
Er1 0.01256 -0.00014 0.00995
Er2 -0.00887 -0.00012 0.00159
Er3 -0.00079 -0.00016 -0.00325
Er4 -0.00365 0.00004 -0.00309
Er5 -0.00112 0.00022 0.00037
Er6 0.00097 0.00010 -0.00171
Bi1 0.00054 -0.00003 0.00426
Bi2 0.00106 -0.00006 -0.00024
Bi3 0.06370 -0.00290 -0.01111
Bi4 -0.02205 -0.00009 -0.01833
Bi5 0.00143 0.00010 -0.00093
Bi6 -0.02425 0.00324 0.01543
Bi7 -0.00338 0.00001 -0.00753
Bi8 0.00059 -0.00050 0.00229
Bi9 -0.00883 0.00006 0.00939
Bi10 -0.00935 0.00081 0.00498
Bi11 -0.00063 0.00010 0.00193
Bi12 0.00239 -0.00046 -0.00119
Bi13 -0.00080 -0.00021 -0.00226
Bi14 -0.00255 0.00008 0.00065
Bi15 -0.00241 0.00008 -0.00104
Bi16 0.00093 -0.00008 0.00009

Bi4 moved by 0.00000 0.01500 0.00000
Sb1 -0.00102 0.00013 0.00082
Sb2 0.00114 -0.00039 -0.00067
Er1 0.00158 0.00120 0.00089
Er2 0.00068 -0.00035 0.00004
Er3 0.00015 -0.00013 0.00056
Er4 -0.00107 0.00021 -0.00060
Er5 -0.00040 0.00029 -0.00071
Er6 -0.00012 0.00087 -0.00034
Bi1 0.00117 0.00012 0.00020
Bi2 0.00207 -0.00002 -0.00082
Bi3 0.00125 -0.00148 -0.00121
Bi4 -0.00112 -0.04023 -0.00191
Bi5 -0.00053 -0.00028 0.00089
Bi6 -0.00148 0.00219 -0.00097
Bi7 0.00178 -0.00041 -0.00039
Bi8 0.00066 0.00912 0.00154
Bi9 0.00044 0.02389 0.00077
Bi10 -0.00370 0.00125 0.00078
Bi11 -0.00031 -0.00001 0.00038
Bi12 0.00102 -0.00102 -0.00055
Bi13 0.00052 0.00309 -0.00084
Bi14 -0.00064 0.00067 0.00096
Bi15 -0.00158 0.00157 0.00076
Bi16 -0.00048 -0.00027 0.00044

Bi4 moved by 0.00000 -0.01500 0.00000
Sb1 -0.00098 -0.00006 0.00074
Sb2 0.00121 0.00023 -0.00062
Er1 0.00154 -0.00180 0.00071
Er2 0.00067 0.00015 0.00000
Er3 0.00017 -0.00007 0.00068
Er4 -0.00105 -0.00008 -0.00053
Er5 -0.00055 -0.00003 -0.00081
Er6 0.00005 -0.00097 -0.00031
Bi1 0.00117 0.00002 0.00011
Bi2 0.00208 -0.00019 -0.00072
Bi3 0.00120 0.00136 -0.00116
Bi4 -0.00118 0.04048 -0.00176
Bi5 -0.00063 0.00091 0.00080
Bi6 -0.00153 -0.00189 -0.00095
Bi7 0.00184 0.00014 -0.00033
Bi8 0.00061 -0.01011 0.00159
Bi9 0.00047 -0.02302 0.00058
Bi10 -0.00343 -0.00131 0.00074
Bi11 -0.00028 0.00023 0.00035
Bi12 0.00096 0.00097 -0.00047
Bi13 0.00057 -0.00343 -0.00086
Bi14 -0.00070 -0.00044 0.00086
Bi15 -0.00169 -0.00117 0.00085
Bi16 -0.00052 0.00010 0.00049

Bi4 moved by -0.00186 0.00000 0.01488
Sb1 -0.00185 0.00009 0.00109
Sb2 0.00367 -0.00020 -0.00028
Er1 -0.00259 -0.00032 0.00071
Er2 0.00011 -0.00003 0.00134
Er3 0.00050 0.00000 -0.00082
Er4 -0.00248 0.00008 -0.00159
Er5 0.00017 0.00004 -0.00050
Er6 0.00623 -0.00010 0.00451
Bi1 0.00157 0.00006 0.00213
Bi2 0.00234 -0.00011 -0.00084
Bi3 0.01550 -0.00005 0.00187
Bi4 -0.01120 0.00004 -0.05738
Bi5 -0.00110 0.00036 0.00175
Bi6 -0.00395 0.00019 0.00055
Bi7 0.00808 -0.00012 0.00124
Bi8 -0.00039 -0.00079 0.01899
Bi9 -0.00054 0.00067 0.02007
Bi10 -0.01136 -0.00004 0.00627
Bi11 -0.00128 0.00011 0.00096
Bi12 0.00360 -0.00008 -0.00146
Bi13 0.00057 -0.00021 -0.00139
Bi14 -0.00406 0.00022 0.00248
Bi15 -0.00167 0.00024 0.00001
Bi16 0.00013 -0.00006 0.00030

Bi4 moved by 0.00186 0.00000 -0.01488
Sb1 -0.00020 -0.00002 0.00049
Sb2 -0.00136 0.00004 -0.00102
Er1 0.00590 -0.00029 0.00071
Er2 0.00133 -0.00017 -0.00126
Er3 -0.00017 -0.00020 0.00212
Er4 0.00036 0.00004 0.00043
Er5 -0.00108 0.00021 -0.00104
Er6 -0.00648 -0.00001 -0.00552
Bi1 0.00076 0.00007 -0.00188
Bi2 0.00182 -0.00010 -0.00073
Bi3 -0.01245 -0.00006 -0.00384
Bi4 0.00839 0.00021 0.05365
Bi5 -0.00015 0.00027 -0.00006
Bi6 0.00082 0.00011 -0.00256
Bi7 -0.00452 -0.00015 -0.00198
Bi8 0.00175 -0.00021 -0.01586
Bi9 0.00146 0.00020 -0.01821
Bi10 0.00410 -0.00003 -0.00462
Bi11 0.00071 0.00012 -0.00028
Bi12 -0.00166 0.00003 0.00041
Bi13 0.00063 -0.00014 -0.00031
Bi14 0.00274 0.00000 -0.00095
Bi15 -0.00156 0.00016 0.00168
Bi16 -0.00112 -0.00011 0.00064

Bi4 moved by 0.01488 -0.00188 0.00000
Sb1 0.00003 0.00001 0.00101
Sb2 0.00239 -0.00004 0.00015
Er1 0.00877 -0.00046 -0.00282
Er2 0.00024 -0.00010 -0.00001
Er3 0.00040 -0.00013 -0.00215
Er4 -0.00254 0.00001 -0.00137
Er5 0.00081 0.00011 -0.00055
Er6 0.00059 -0.00029 0.00355
Bi1 0.00142 0.00004 0.00234
Bi2 0.00193 -0.00004 0.00019
Bi3 0.02218 0.00009 0.01265
Bi4 -0.04673 0.00521 -0.01676
Bi5 0.00028 0.00029 0.00125
Bi6 0.00137 -0.00004 -0.00063
Bi7 0.00627 -0.00013 0.00191
Bi8 0.00133 -0.00171 -0.00111
Bi9 0.00022 -0.00245 0.00326
Bi10 -0.00380 -0.00013 -0.00074
Bi11 0.00038 0.00013 -0.00008
Bi12 0.00186 0.00006 -0.00020
Bi13 0.00217 -0.00043 -0.00071
Bi14 0.00118 0.00003 -0.00190
Bi15 -0.00057 0.00002 0.00213
Bi16 -0.00018 -0.00004 0.00057

Bi4 moved by -0.01488 0.00188 0.00000
Sb1 -0.00205 0.00006 0.00054
Sb2 0.00000 -0.00013 -0.00144
Er1 -0.00536 -0.00013 0.00416
Er2 0.00107 -0.00009 0.00007
Er3 -0.00009 -0.00007 0.00344
Er4 0.00045 0.00012 0.00022
Er5 -0.00174 0.00014 -0.00097
Er6 -0.00055 0.00019 -0.00442
Bi1 0.00092 0.00009 -0.00204
Bi2 0.00223 -0.00017 -0.00175
Bi3 -0.01854 -0.00018 -0.01406
Bi4 0.04295 -0.00496 0.01404
Bi5 -0.00148 0.00035 0.00045
Bi6 -0.00432 0.00033 -0.00127
Bi7 -0.00257 -0.00015 -0.00259
Bi8 -0.00013 0.00071 0.00446
Bi9 0.00061 0.00332 -0.00365
Bi10 -0.00329 0.00005 0.00224
Bi11 -0.00100 0.00009 0.00085
Bi12 0.00009 -0.00011 -0.00082
Bi13 -0.00099 0.00011 -0.00093
Bi14 -0.00261 0.00017 0.00372
Bi15 -0.00279 0.00039 -0.00062
Bi16 -0.00081 -0.00012 0.00035

Bi5 moved by 0.00000 0.01500 0.00000
Sb1 -0.00103 0.01194 0.00082
Sb2 0.00122 0.00031 -0.00051
Er1 0.00137 0.00818 0.00105
Er2 0.00062 -0.00151 0.00009
Er3 0.00005 0.00069 0.00059
Er4 -0.00093 0.00035 -0.00057
Er5 -0.00049 -0.00121 -0.00075
Er6 -0.00008 0.00060 -0.00032
Bi1 0.00125 0.00504 0.00005
Bi2 0.00284 0.02518 -0.00008
Bi3 0.00140 -0.00086 -0.00111
Bi4 -0.00127 -0.00047 -0.00118
Bi5 -0.00120 -0.05205 -0.00004
Bi6 -0.00161 0.00061 -0.00099
Bi7 0.00183 -0.00132 -0.00035
Bi8 0.00071 0.00259 0.00165
Bi9 0.00038 0.00045 -0.00014
Bi10 -0.00354 -0.00041 0.00067
Bi11 -0.00034 0.00070 0.00038
Bi12 0.00095 -0.00026 -0.00041
Bi13 0.00065 0.00168 -0.00093
Bi14 -0.00066 -0.00019 0.00097
Bi15 -0.00153 -0.00017 0.00069
Bi16 -0.00059 0.00013 0.00042

Bi5 moved by 0.00000 -0.01500 0.00000
Sb1 -0.00092 -0.01188 0.00084
Sb2 0.00110 -0.00047 -0.00075
Er1 0.00135 -0.00877 0.00099
Er2 0.00071 0.00131 -0.00012
Er3 0.00026 -0.00088 0.00071
Er4 -0.00117 -0.00022 -0.00057
Er5 -0.00044 0.00147 -0.00081
Er6 0.00009 -0.00070 -0.00040
Bi1 0.00117 -0.00491 0.00025
Bi2 0.00260 -0.02539 -0.00038
Bi3 0.00118 0.00074 -0.00126
Bi4 -0.00106 0.00072 -0.00124
Bi5 -0.00092 0.05268 0.00032
Bi6 -0.00142 -0.00031 -0.00090
Bi7 0.00176 0.00105 -0.00041
Bi8 0.00039 -0.00358 0.00168
Bi9 0.00041 0.00041 -0.00012
Bi10 -0.00359 0.00034 0.00084
Bi11 -0.00024 -0.00048 0.00032
Bi12 0.00103 0.00021 -0.00061
Bi13 0.00059 -0.00202 -0.00071
Bi14 -0.00068 0.00042 0.00090
Bi15 -0.00175 0.00056 0.00093
Bi16 -0.00044 -0.00029 0.00053

Bi5 moved by -0.00186 0.00000 0.01488
Sb1 0.00495 0.00009 0.00238
Sb2 0.00077 -0.00015 -0.00021
Er1 -0.00559 -0.00029 0.01529
Er2 -0.00072 -0.00015 -0.00551
Er3 -0.00333 -0.00011 0.00179
Er4 -0.00017 0.00010 -0.00017
Er5 -0.00242 0.00013 -0.00095
Er6 0.00059 -0.00008 -0.00093
Bi1 -0.00378 0.00016 0.00426
Bi2 0.02058 0.00001 0.02757
Bi3 0.00334 -0.00014 -0.00089
Bi4 -0.00087 0.00017 -0.00019
Bi5 -0.00651 0.00015 -0.04829
Bi6 -0.00188 0.00021 0.00310
Bi7 0.00339 -0.00014 -0.00394
Bi8 0.00038 -0.00047 0.00320
Bi9 -0.00074 0.00045 -0.00048
Bi10 -0.00264 -0.00002 0.00041
Bi11 -0.00051 0.00020 0.00019
Bi12 0.00070 0.00000 -0.00009
Bi13 -0.00009 -0.00026 0.00100
Bi14 -0.00477 0.00014 0.00032
Bi15 -0.00163 0.00028 0.00102
Bi16 0.00095 -0.00029 0.00112

Bi5 moved by 0.00186 0.00000 -0.01488
Sb1 -0.00708 -0.00002 -0.00084
Sb2 0.00155 -0.00001 -0.00108
Er1 0.00820 -0.00031 -0.01303
Er2 0.00206 -0.00005 0.00566
Er3 0.00366 -0.00009 -0.00060
Er4 -0.00197 0.00003 -0.00099
Er5 0.00155 0.00013 -0.00059
Er6 -0.00059 -0.00002 0.00023
Bi1 0.00632 -0.00003 -0.00405
Bi2 -0.01578 -0.00022 -0.02876
Bi3 -0.00074 0.00002 -0.00143
Bi4 -0.00147 0.00008 -0.00220
Bi5 0.00509 0.00048 0.04890
Bi6 -0.00117 0.00010 -0.00488
Bi7 0.00010 -0.00013 0.00325
Bi8 0.00091 -0.00052 0.00025
Bi9 0.00155 0.00041 0.00019
Bi10 -0.00450 -0.00005 0.00110
Bi11 -0.00002 0.00002 0.00050
Bi12 0.00129 -0.00005 -0.00093
Bi13 0.00134 -0.00008 -0.00268
Bi14 0.00335 0.00008 0.00152
Bi15 -0.00163 0.00012 0.00061
Bi16 -0.00204 0.00013 -0.00015

Bi5 moved by 0.01488 -0.00188 0.00000
Sb1 0.00464 -0.00151 0.00328
Sb2 0.00219 -0.00017 -0.00104
Er1 0.00517 -0.00130 -0.00536
Er2 0.00339 0.00008 -0.00191
Er3 0.00670 -0.00025 0.00106
Er4 -0.00178 0.00001 -0.00064
Er5 -0.00199 0.00023 0.00207
Er6 -0.00067 -0.00015 -0.00079
Bi1 0.00164 -0.00049 -0.00064
Bi2 0.02312 -0.00312 0.02219
Bi3 -0.00078 0.00003 -0.00150
Bi4 -0.00026 0.00025 -0.00157
Bi5 -0.05303 0.00686 -0.01186
Bi6 -0.00175 0.00008 -0.00161
Bi7 0.00844 -0.00009 -0.00519
Bi8 0.00019 -0.00081 0.00555
Bi9 0.00111 0.00040 0.00127
Bi10 -0.00240 0.00005 0.00211
Bi11 0.00001 0.00010 0.00135
Bi12 0.00151 -0.00001 -0.00035
Bi13 0.00098 -0.00037 -0.00136
Bi14 0.00530 0.00013 -0.00520
Bi15 -0.00215 0.00020 -0.00001
Bi16 0.00042 -0.00016 0.00016

Bi5 moved by -0.01488 0.00188 0.00000
Sb1 -0.00663 0.00156 -0.00158
Sb2 0.00018 0.00000 -0.00023
Er1 -0.00229 0.00079 0.00716
Er2 -0.00204 -0.00028 0.00197
Er3 -0.00570 0.00006 0.00022
Er4 -0.00033 0.00012 -0.00049
Er5 0.00108 0.00003 -0.00362
Er6 0.00072 0.00005 0.00005
Bi1 0.00077 0.00061 0.00094
Bi2 -0.01848 0.00264 -0.02304
Bi3 0.00336 -0.00015 -0.00082
Bi4 -0.00207 0.00000 -0.00083
Bi5 0.05079 -0.00599 0.01270
Bi6 -0.00126 0.00023 -0.00031
Bi7 -0.00479 -0.00021 0.00432
Bi8 0.00104 -0.00015 -0.00227
Bi9 -0.00033 0.00046 -0.00162
Bi10 -0.00477 -0.00012 -0.00061
Bi11 -0.00057 0.00012 -0.00066
Bi12 0.00047 -0.00005 -0.00068
Bi13 0.00026 0.00002 -0.00029
Bi14 -0.00683 0.00008 0.00730
Bi15 -0.00112 0.00020 0.00159
Bi16 -0.00148 0.00000 0.00079

Bi6 moved by 0.00000 0.01500 0.00000
Sb1 -0.00103 0.00084 0.00084
Sb2 0.00119 -0.00001 -0.00065
Er1 0.00117 0.02826 0.00020
Er2 0.00121 0.02131 0.00015
Er3 0.00013 0.00070 0.00056
Er4 -0.00104 0.00007 -0.00054
Er5 -0.00047 0.00007 -0.00079
Er6 -0.00001 -0.00038 -0.00033
Bi1 0.00117 0.00106 0.00019
Bi2 0.00216 0.00332 -0.00095
Bi3 0.00067 0.02521 -0.00046
Bi4 -0.00111 0.00217 -0.00120
Bi5 -0.00061 0.00077 0.00092
Bi6 -0.00109 -0.09394 -0.00109
Bi7 0.00177 0.00138 -0.00032
Bi8 0.00060 -0.00022 0.00167
Bi9 0.00034 0.00903 -0.00012
Bi10 -0.00356 -0.00419 0.00077
Bi11 -0.00025 0.00050 0.00034
Bi12 0.00097 0.00244 -0.00050
Bi13 0.00061 -0.00031 -0.00083
Bi14 -0.00070 0.00157 0.00094
Bi15 -0.00164 0.00098 0.00080
Bi16 -0.00047 -0.00065 0.00040

Bi6 moved by 0.00000 -0.01500 0.00000
Sb1 -0.00104 -0.00076 0.00071
Sb2 0.00118 -0.00016 -0.00065
Er1 0.00106 -0.02885 0.00007
Er2 0.00132 -0.02150 0.00025
Er3 0.00020 -0.00090 0.00068
Er4 -0.00109 0.00006 -0.00058
Er5 -0.00048 0.00018 -0.00073
Er6 0.00004 0.00028 -0.00036
Bi1 0.00112 -0.00093 0.00008
Bi2 0.00214 -0.00354 -0.00083
Bi3 0.00083 -0.02533 -0.00062
Bi4 -0.00124 -0.00191 -0.00129
Bi5 -0.00057 -0.00014 0.00081
Bi6 -0.00129 0.09424 -0.00089
Bi7 0.00185 -0.00165 -0.00037
Bi8 0.00061 -0.00077 0.00172
Bi9 0.00045 -0.00817 -0.00011
Bi10 -0.00352 0.00412 0.00075
Bi11 -0.00035 -0.00029 0.00038
Bi12 0.00099 -0.00249 -0.00050
Bi13 0.00065 -0.00003 -0.00084
Bi14 -0.00071 -0.00134 0.00097
Bi15 -0.00163 -0.00059 0.00082
Bi16 -0.00050 0.00048 0.00052

Bi6 moved by -0.00186 0.00000 0.01488
Sb1 -0.00414 0.00004 0.00154
Sb2 0.00178 -0.00004 -0.00019
Er1 0.01403 -0.00021 0.01834
Er2 0.01148 -0.00007 0.00526
Er3 -0.00077 -0.00007 0.00123
Er4 -0.00044 0.00005 0.00034
Er5 -0.00097 0.00008 -0.00099
Er6 -0.00046 -0.00011 -0.00013
Bi1 0.00154 0.00007 0.00217
Bi2 -0.00335 -0.00012 0.00701
Bi3 -0.01886 -0.00001 0.02854
Bi4 -0.00120 0.00011 0.00062
Bi5 -0.00122 0.00028 0.00477
Bi6 0.00377 0.00004 -0.07508
Bi7 0.00540 -0.00013 0.00255
Bi8 0.00118 -0.00051 0.00241
Bi9 -0.00614 0.00048 -0.00052
Bi10 -0.00306 -0.00007 0.00032
Bi11 -0.00063 0.00008 0.00070
Bi12 0.00137 0.00000 -0.00076
Bi13 0.00069 -0.00007 -0.00065
Bi14 0.00204 0.00012 0.00206
Bi15 -0.00200 0.00013 0.00016
Bi16 -0.00004 -0.00006 0.00032

Bi6 moved by 0.00186 0.00000 -0.01488
Sb1 0.00216 0.00003 0.00003
Sb2 0.00058 -0.00012 -0.00109
Er1 -0.01152 -0.00038 -0.01719
Er2 -0.01030 -0.00013 -0.00546
Er3 0.00113 -0.00013 -0.00002
Er4 -0.00168 0.00008 -0.00147
Er5 0.00004 0.00018 -0.00054
Er6 0.00047 0.00001 -0.00057
Bi1 0.00086 0.00006 -0.00186
Bi2 0.00768 -0.00009 -0.00870
Bi3 0.02044 -0.00011 -0.03028
Bi4 -0.00113 0.00014 -0.00308
Bi5 0.00003 0.00035 -0.00315
Bi6 -0.00540 0.00026 0.07341
Bi7 -0.00177 -0.00015 -0.00316
Bi8 0.00004 -0.00048 0.00102
Bi9 0.00694 0.00039 0.00027
Bi10 -0.00403 0.00000 0.00119
Bi11 0.00005 0.00014 0.00002
Bi12 0.00059 -0.00005 -0.00024
Bi13 0.00056 -0.00028 -0.00099
Bi14 -0.00349 0.00011 -0.00020
Bi15 -0.00128 0.00027 0.00146
Bi16 -0.00098 -0.00011 0.00062

Bi6 moved by 0.01488 -0.00188 0.00000
Sb1 0.00504 -0.00010 -0.00221
Sb2 0.00119 -0.00011 -0.00076
Er1 0.02062 -0.00376 0.02293
Er2 0.02618 -0.00296 0.01145
Er3 0.00104 -0.00022 0.00034
Er4 -0.00203 0.00007 -0.00183
Er5 -0.00035 0.00017 -0.00073
Er6 0.00097 -0.00003 0.00074
Bi1 0.00460 -0.00005 0.00291
Bi2 0.00359 -0.00050 -0.00751
Bi3 0.02408 -0.00319 -0.02146
Bi4 0.00160 -0.00010 -0.00327
Bi5 -0.00085 0.00017 0.00046
Bi6 -0.08979 0.01196 -0.00770
Bi7 -0.00093 -0.00033 0.00030
Bi8 0.00242 -0.00046 0.00195
Bi9 0.00749 -0.00065 -0.00065
Bi10 -0.00602 0.00054 0.00157
Bi11 -0.00004 0.00006 0.00122
Bi12 0.00133 -0.00033 -0.00046
Bi13 0.00088 -0.00022 -0.00099
Bi14 0.00016 -0.00007 0.00252
Bi15 -0.00132 0.00016 0.00036
Bi16 0.00015 -0.00003 0.00083

Bi6 moved by -0.01488 0.00188 0.00000
Sb1 -0.00697 0.00017 0.00371
Sb2 0.00114 -0.00006 -0.00053
Er1 -0.01751 0.00334 -0.02170
Er2 -0.02382 0.00247 -0.01101
Er3 -0.00070 0.00001 0.00091
Er4 -0.00008 0.00006 0.00071
Er5 -0.00059 0.00009 -0.00079
Er6 -0.00096 -0.00008 -0.00143
Bi1 -0.00222 0.00019 -0.00259
Bi2 0.00058 0.00028 0.00585
Bi3 -0.02202 0.00335 0.01990
Bi4 -0.00407 0.00036 0.00079
Bi5 -0.00035 0.00047 0.00126
Bi6 0.08618 -0.01182 0.00514
Bi7 0.00452 0.00006 -0.00102
Bi8 -0.00117 -0.00053 0.00149
Bi9 -0.00665 0.00153 0.00039
Bi10 -0.00108 -0.00062 -0.00006
Bi11 -0.00055 0.00016 -0.00050
Bi12 0.00064 0.00029 -0.00056
Bi13 0.00038 -0.00012 -0.00068
Bi14 -0.00160 0.00030 -0.00067
Bi15 -0.00196 0.00024 0.00128
Bi16 -0.00114 -0.00014 0.00010

Bi7 moved by 0.00000 0.01500 0.00000
Sb1 -0.00104 -0.00119 0.00076
Sb2 0.00123 0.00008 -0.00066
Er1 0.00150 0.00115 0.00086
Er2 0.00073 0.00147 0.00007
Er3 0.00044 0.01077 0.00092
Er4 -0.00114 -0.00069 -0.00061
Er5 -0.00050 0.00016 -0.00075
Er6 0.00005 -0.00066 -0.00037
Bi1 0.00212 0.04203 -0.00039
Bi2 0.00211 0.00093 -0.00075
Bi3 0.00129 0.00129 -0.00117
Bi4 -0.00117 -0.00015 -0.00117
Bi5 -0.00075 -0.00087 0.00086
Bi6 -0.00154 0.00167 -0.00095
Bi7 0.00070 -0.05927 -0.00019
Bi8 0.00058 -0.00024 0.00170
Bi9 0.00041 0.00038 -0.00011
Bi10 -0.00359 -0.00038 0.00074
Bi11 -0.00023 -0.00257 0.00027
Bi12 0.00100 0.00047 -0.00056
Bi13 0.00067 0.00031 -0.00075
Bi14 -0.00067 0.00010 0.00090
Bi15 -0.00169 0.00006 0.00082
Bi16 -0.00051 0.00514 0.00052

Bi7 moved by 0.00000 -0.01500 0.00000
Sb1 -0.00100 0.00127 0.00081
Sb2 0.00116 -0.00025 -0.00065
Er1 0.00150 -0.00175 0.00075
Er2 0.00070 -0.00167 0.00009
Er3 0.00024 -0.01097 0.00078
Er4 -0.00104 0.00082 -0.00053
Er5 -0.00042 0.00009 -0.00074
Er6 -0.00006 0.00056 -0.00033
Bi1 0.00196 -0.04190 -0.00031
Bi2 0.00210 -0.00114 -0.00087
Bi3 0.00125 -0.00141 -0.00118
Bi4 -0.00112 0.00040 -0.00119
Bi5 -0.00058 0.00150 0.00089
Bi6 -0.00153 -0.00136 -0.00097
Bi7 0.00085 0.05900 -0.00007
Bi8 0.00064 -0.00075 0.00172
Bi9 0.00039 0.00048 -0.00017
Bi10 -0.00356 0.00031 0.00077
Bi11 -0.00035 0.00279 0.00048
Bi12 0.00100 -0.00052 -0.00046
Bi13 0.00059 -0.00065 -0.00094
Bi14 -0.00070 0.00012 0.00096
Bi15 -0.00158 0.00034 0.00079
Bi16 -0.00044 -0.00531 0.00035

Bi7 moved by -0.00186 0.00000 0.01488
Sb1 -0.00387 0.00002 0.00243
Sb2 0.00565 -0.00014 0.00010
Er1 -0.00073 -0.00028 0.00363
Er2 -0.00100 -0.00006 0.01223
Er3 0.01137 0.00002 0.01201
Er4 -0.00420 0.00007 -0.00159
Er5 0.00075 0.00015 -0.00093
Er6 -0.00059 -0.00003 -0.00068
Bi1 -0.02004 0.00000 0.00884
Bi2 0.00626 -0.00017 0.01153
Bi3 0.00780 -0.00004 0.00553
Bi4 0.00051 0.00010 -0.00015
Bi5 -0.00626 0.00034 -0.00364
Bi6 -0.00051 0.00018 0.00154
Bi7 0.01073 -0.00018 -0.05512
Bi8 0.00059 -0.00055 0.00257
Bi9 0.00101 0.00050 -0.00042
Bi10 -0.00517 -0.00010 -0.00012
Bi11 0.00195 -0.00001 0.00040
Bi12 0.00159 -0.00005 0.00003
Bi13 0.00129 -0.00010 -0.00111
Bi14 0.00055 0.00011 0.00072
Bi15 -0.00288 0.00021 -0.00045
Bi16 -0.00481 0.00003 0.00265

Bi7 moved by 0.00186 0.00000 -0.01488
Sb1 0.00190 0.00006 -0.00086
Sb2 -0.00329 -0.00002 -0.00142
Er1 0.00373 -0.00031 -0.00196
Er2 0.00261 -0.00014 -0.01271
Er3 -0.01070 -0.00022 -0.01034
Er4 0.00211 0.00006 0.00043
Er5 -0.00172 0.00011 -0.00056
Er6 0.00061 -0.00007 -0.00004
Bi1 0.02280 0.00014 -0.00844
Bi2 -0.00206 -0.00004 -0.01279
Bi3 -0.00550 -0.00007 -0.00802
Bi4 -0.00287 0.00015 -0.00222
Bi5 0.00490 0.00029 0.00537
Bi6 -0.00252 0.00012 -0.00352
Bi7 -0.00782 -0.00009 0.05422
Bi8 0.00064 -0.00044 0.00087
Bi9 -0.00019 0.00036 0.00016
Bi10 -0.00198 0.00003 0.00162
Bi11 -0.00249 0.00023 0.00035
Bi12 0.00039 0.00000 -0.00104
Bi13 0.00001 -0.00025 -0.00056
Bi14 -0.00195 0.00011 0.00115
Bi15 -0.00039 0.00018 0.00204
Bi16 0.00375 -0.00019 -0.00171

Bi7 moved by 0.01488 -0.00188 0.00000
Sb1 0.00050 0.00021 0.00139
Sb2 0.00639 -0.00017 0.00075
Er1 0.00611 -0.00050 -0.00155
Er2 -0.00029 -0.00035 -0.00456
Er3 0.00555 -0.00153 0.01290
Er4 -0.00004 0.00020 0.00004
Er5 -0.00201 0.00016 -0.00060
Er6 -0.00050 0.00002 -0.00150
Bi1 0.05338 -0.00528 -0.01567
Bi2 -0.00321 -0.00015 -0.00354
Bi3 0.00652 -0.00022 0.00008
Bi4 0.00318 0.00013 0.00557
Bi5 0.00601 0.00050 0.00330
Bi6 -0.00421 -0.00008 0.00231
Bi7 -0.07548 0.00745 -0.00016
Bi8 0.00091 -0.00055 0.00186
Bi9 -0.00004 0.00047 0.00046
Bi10 -0.00290 -0.00001 0.00143
Bi11 -0.00414 0.00055 0.00209
Bi12 0.00106 -0.00004 -0.00073
Bi13 0.00096 -0.00028 -0.00097
Bi14 -0.00122 0.00015 0.00038
Bi15 -0.00331 0.00018 -0.00088
Bi16 0.00681 -0.00086 -0.00242

Bi7 moved by -0.01488 0.00188 0.00000
Sb1 -0.00256 -0.00014 0.00016
Sb2 -0.00403 0.00001 -0.00201
Er1 -0.00319 -0.00009 0.00315
Er2 0.00165 0.00015 0.00459
Er3 -0.00506 0.00127 -0.01139
Er4 -0.00205 -0.00007 -0.00118
Er5 0.00111 0.00010 -0.00093
Er6 0.00052 -0.00012 0.00084
Bi1 -0.04935 0.00498 0.01509
Bi2 0.00753 -0.00006 0.00193
Bi3 -0.00417 0.00010 -0.00262
Bi4 -0.00566 0.00012 -0.00813
Bi5 -0.00726 0.00014 -0.00165
Bi6 0.00124 0.00039 -0.00418
Bi7 0.07749 -0.00721 0.00042
Bi8 0.00030 -0.00044 0.00155
Bi9 0.00085 0.00040 -0.00075
Bi10 -0.00425 -0.00006 0.00008
Bi11 0.00356 -0.00032 -0.00137
Bi12 0.00094 -0.00001 -0.00030
Bi13 0.00035 -0.00008 -0.00071
Bi14 -0.00018 0.00008 0.00151
Bi15 0.00005 0.00022 0.00250
Bi16 -0.00783 0.00068 0.00339

Bi8 moved by 0.00000 0.01500 0.00000
Sb1 -0.00101 -0.00012 0.00076
Sb2 0.00116 0.00010 -0.00060
Er1 0.00136 -0.00093 0.00076
Er2 0.00071 -0.00001 0.00007
Er3 0.00013 -0.00023 0.00059
Er4 -0.00107 -0.00051 -0.00063
Er5 -0.00050 0.00010 -0.00069
Er6 0.00007 0.00260 -0.00030
Bi1 0.00117 -0.00017 0.00016
Bi2 0.00210 0.00105 -0.00076
Bi3 0.00123 -0.00062 -0.00111
Bi4 -0.00117 0.00974 -0.00156
Bi5 -0.00046 0.00340 0.00089
Bi6 -0.00146 0.00042 -0.00096
Bi7 0.00180 0.00012 -0.00042
Bi8 0.00084 -0.02435 0.00122
Bi9 0.00042 -0.00261 -0.00011
Bi10 -0.00349 0.00080 0.00083
Bi11 -0.00038 -0.00060 0.00039
Bi12 0.00097 0.00041 -0.00059
Bi13 0.00055 -0.00041 -0.00074
Bi14 -0.00096 0.01174 0.00158
Bi15 -0.00156 0.00020 0.00075
Bi16 -0.00046 -0.00011 0.00048

Bi8 moved by 0.00000 -0.01500 0.00000
Sb1 -0.00098 0.00019 0.00081
Sb2 0.00117 -0.00026 -0.00069
Er1 0.00163 0.00034 0.00081
Er2 0.00063 -0.00020 -0.00004
Er3 0.00018 0.00003 0.00062
Er4 -0.00104 0.00064 -0.00048
Er5 -0.00044 0.00015 -0.00082
Er6 -0.00007 -0.00271 -0.00031
Bi1 0.00116 0.00031 0.00016
Bi2 0.00207 -0.00126 -0.00076
Bi3 0.00137 0.00050 -0.00124
Bi4 -0.00116 -0.00949 -0.00098
Bi5 -0.00058 -0.00277 0.00082
Bi6 -0.00159 -0.00012 -0.00094
Bi7 0.00183 -0.00039 -0.00031
Bi8 0.00062 0.02335 0.00143
Bi9 0.00037 0.00348 -0.00026
Bi10 -0.00360 -0.00086 0.00084
Bi11 -0.00023 0.00083 0.00032
Bi12 0.00102 -0.00046 -0.00049
Bi13 0.00063 0.00006 -0.00092
Bi14 -0.00080 -0.01150 0.00114
Bi15 -0.00169 0.00020 0.00086
Bi16 -0.00052 -0.00005 0.00043

Bi8 moved by -0.00186 0.00000 0.01488
Sb1 0.00084 -0.00008 0.00085
Sb2 0.00156 0.00000 -0.00055
Er1 0.01242 -0.00029 0.00761
Er2 -0.00024 -0.00003 -0.00033
Er3 0.00000 -0.00006 0.00092
Er4 -0.00218 0.00001 0.00120
Er5 -0.00059 0.00012 -0.00250
Er6 -0.01002 -0.00010 0.00236
Bi1 0.00087 0.00012 -0.00017
Bi2 0.00009 -0.00013 -0.00252
Bi3 0.00075 -0.00005 0.00012
Bi4 -0.00405 0.00010 0.01579
Bi5 0.00341 0.00028 0.00284
Bi6 -0.00154 0.00013 -0.00032
Bi7 0.00193 -0.00014 0.00051
Bi8 -0.00247 -0.00063 -0.04266
Bi9 -0.00019 0.00036 -0.00957
Bi10 0.00239 -0.00005 0.00221
Bi11 0.00608 0.00011 0.00179
Bi12 0.00167 -0.00006 0.00075
Bi13 -0.00033 -0.00015 -0.00035
Bi14 -0.01002 0.00039 0.01859
Bi15 -0.00103 0.00025 0.00087
Bi16 0.00066 -0.00008 0.00256

Bi8 moved by 0.00186 0.00000 -0.01488
Sb1 -0.00284 0.00016 0.00068
Sb2 0.00084 -0.00016 -0.00075
Er1 -0.00914 -0.00031 -0.00556
Er2 0.00154 -0.00017 0.00041
Er3 0.00030 -0.00014 0.00033
Er4 0.00001 0.00013 -0.00233
Er5 -0.00035 0.00012 0.00094
Er6 0.00972 -0.00001 -0.00283
Bi1 0.00148 0.00001 0.00044
Bi2 0.00404 -0.00008 0.00093
Bi3 0.00195 -0.00007 -0.00245
Bi4 0.00171 0.00016 -0.01861
Bi5 -0.00450 0.00035 -0.00116
Bi6 -0.00154 0.00018 -0.00157
Bi7 0.00169 -0.00013 -0.00123
Bi8 0.00444 -0.00040 0.04463
Bi9 0.00096 0.00051 0.00925
Bi10 -0.00999 -0.00002 -0.00095
Bi11 -0.00658 0.00011 -0.00105
Bi12 0.00041 0.00001 -0.00177
Bi13 0.00159 -0.00019 -0.00133
Bi14 0.00817 -0.00015 -0.01519
Bi15 -0.00226 0.00015 0.00079
Bi16 -0.00164 -0.00008 -0.00161

Bi8 moved by 0.01488 -0.00188 0.00000
Sb1 -0.00024 0.00015 0.00180
Sb2 0.00181 -0.00011 -0.00035
Er1 -0.00134 -0.00025 0.00348
Er2 -0.00069 -0.00018 0.00015
Er3 0.00155 -0.00004 0.00079
Er4 -0.00093 0.00011 -0.00039
Er5 0.00028 0.00015 -0.00351
Er6 0.00637 -0.00040 -0.00401
Bi1 0.00148 0.00010 0.00036
Bi2 0.00432 -0.00039 0.00002
Bi3 0.00134 0.00003 -0.00231
Bi4 -0.00046 -0.00105 -0.00214
Bi5 -0.00102 0.00008 0.00051
Bi6 0.00027 0.00012 -0.00015
Bi7 0.00212 -0.00020 -0.00036
Bi8 -0.04463 0.00257 -0.00728
Bi9 -0.00106 0.00083 0.00237
Bi10 0.01693 -0.00025 0.01250
Bi11 0.00431 0.00021 0.00301
Bi12 0.00418 -0.00002 -0.00093
Bi13 0.00165 -0.00018 -0.00053
Bi14 0.00637 -0.00138 -0.00704
Bi15 -0.00218 0.00020 0.00168
Bi16 -0.00043 -0.00008 0.00232

Bi8 moved by -0.01488 0.00188 0.00000
Sb1 -0.00180 -0.00006 -0.00023
Sb2 0.00054 -0.00006 -0.00093
Er1 0.00438 -0.00035 -0.00177
Er2 0.00198 -0.00002 -0.00009
Er3 -0.00122 -0.00015 0.00042
Er4 -0.00118 0.00002 -0.00075
Er5 -0.00122 0.00011 0.00194
Er6 -0.00669 0.00031 0.00356
Bi1 0.00087 0.00003 -0.00006
Bi2 -0.00004 0.00015 -0.00147
Bi3 0.00128 -0.00014 0.00001
Bi4 -0.00192 0.00131 -0.00026
Bi5 -0.00018 0.00054 0.00115
Bi6 -0.00330 0.00019 -0.00174
Bi7 0.00152 -0.00007 -0.00039
Bi8 0.04733 -0.00362 0.01112
Bi9 0.00189 0.00004 -0.00267
Bi10 -0.02516 0.00016 -0.01189
Bi11 -0.00495 0.00001 -0.00233
Bi12 -0.00233 -0.00002 -0.00008
Bi13 -0.00041 -0.00017 -0.00112
Bi14 -0.00775 0.00170 0.00903
Bi15 -0.00105 0.00019 -0.00006
Bi16 -0.00057 -0.00008 -0.00140

Bi9 moved by 0.00000 0.01500 0.00000
Sb1 -0.00100 0.00003 0.00075
Sb2 0.00121 0.00021 -0.00072
Er1 0.00157 -0.00123 0.00074
Er2 0.00067 -0.00015 -0.00006
Er3 0.00014 0.00013 0.00065
Er4 -0.00107 0.00017 -0.00055
Er5 -0.00051 0.00024 -0.00080
Er6 -0.00003 -0.00253 -0.00032
Bi1 0.00115 0.00019 0.00015
Bi2 0.00212 0.00121 -0.00075
Bi3 0.00153 -0.00288 -0.00126
Bi4 -0.00111 0.02358 -0.00172
Bi5 -0.00063 0.00033 0.00086
Bi6 -0.00149 0.00875 -0.00096
Bi7 0.00184 -0.00019 -0.00029
Bi8 0.00065 -0.00354 0.00171
Bi9 0.00026 -0.04495 0.00042
Bi10 -0.00372 -0.00047 0.00079
Bi11 -0.00027 0.00025 0.00036
Bi12 0.00101 0.00933 -0.00047
Bi13 0.00067 -0.00036 -0.00081
Bi14 -0.00077 0.01049 0.00091
Bi15 -0.00168 0.00135 0.00091
Bi16 -0.00053 0.00003 0.00047

Bi9 moved by 0.00000 -0.01500 0.00000
Sb1 -0.00102 0.00005 0.00081
Sb2 0.00117 -0.00038 -0.00056
Er1 0.00155 0.00063 0.00092
Er2 0.00068 -0.00005 0.00010
Er3 0.00018 -0.00033 0.00059
Er4 -0.00106 -0.00004 -0.00057
Er5 -0.00044 0.00002 -0.00072
Er6 -0.00001 0.00242 -0.00035
Bi1 0.00119 -0.00005 0.00015
Bi2 0.00206 -0.00143 -0.00081
Bi3 0.00143 0.00276 -0.00108
Bi4 -0.00122 -0.02334 -0.00221
Bi5 -0.00058 0.00030 0.00082
Bi6 -0.00146 -0.00845 -0.00104
Bi7 0.00179 -0.00008 -0.00043
Bi8 0.00063 0.00255 0.00186
Bi9 0.00062 0.04582 0.00038
Bi10 -0.00392 0.00040 0.00089
Bi11 -0.00033 -0.00003 0.00035
Bi12 0.00089 -0.00938 -0.00050
Bi13 0.00062 0.00002 -0.00083
Bi14 -0.00067 -0.01026 0.00105
Bi15 -0.00162 -0.00096 0.00072
Bi16 -0.00046 -0.00019 0.00045

Bi9 moved by -0.00186 0.00000 0.01488
Sb1 -0.00032 0.00001 0.00114
Sb2 0.00104 -0.00008 -0.00015
Er1 -0.00077 -0.00032 0.00168
Er2 0.00109 -0.00017 0.00100
Er3 -0.00036 -0.00019 0.00051
Er4 0.00052 0.00013 0.00087
Er5 -0.00082 0.00018 -0.00086
Er6 -0.00169 -0.00003 -0.00185
Bi1 0.00136 0.00008 0.00057
Bi2 0.00146 -0.00007 -0.00052
Bi3 -0.00907 -0.00015 -0.00292
Bi4 0.00232 0.00022 0.01738
Bi5 0.00075 0.00031 0.00082
Bi6 -0.00293 0.00016 -0.00071
Bi7 0.00246 -0.00011 -0.00064
Bi8 0.00339 -0.00043 -0.00729
Bi9 0.01746 0.00048 -0.03238
Bi10 -0.00746 -0.00011 -0.00127
Bi11 0.00064 0.00018 0.00037
Bi12 -0.00421 0.00004 0.00234
Bi13 0.00387 -0.00017 0.00103
Bi14 -0.00512 0.00002 0.01958
Bi15 -0.00271 0.00017 0.00052
Bi16 -0.00090 -0.00015 0.00079

Bi9 moved by 0.00186 0.00000 -0.01488
Sb1 -0.00171 0.00006 0.00045
Sb2 0.00131 -0.00008 -0.00115
Er1 0.00371 -0.00027 -0.00006
Er2 0.00030 -0.00003 -0.00093
Er3 0.00068 -0.00002 0.00072
Er4 -0.00265 0.00001 -0.00199
Er5 -0.00010 0.00007 -0.00068
Er6 0.00175 -0.00008 0.00122
Bi1 0.00100 0.00005 -0.00029
Bi2 0.00271 -0.00014 -0.00106
Bi3 0.01185 0.00002 0.00063
Bi4 -0.00466 0.00004 -0.02202
Bi5 -0.00195 0.00032 0.00087
Bi6 -0.00013 0.00015 -0.00122
Bi7 0.00113 -0.00017 -0.00007
Bi8 -0.00204 -0.00058 0.01070
Bi9 -0.01653 0.00040 0.03397
Bi10 0.00008 0.00004 0.00284
Bi11 -0.00119 0.00005 0.00034
Bi12 0.00612 -0.00008 -0.00338
Bi13 -0.00263 -0.00018 -0.00272
Bi14 0.00366 0.00020 -0.01746
Bi15 -0.00060 0.00023 0.00115
Bi16 -0.00011 -0.00001 0.00014

Bi9 moved by 0.01488 -0.00188 0.00000
Sb1 -0.00037 0.00005 -0.00010
Sb2 0.00217 -0.00014 -0.00106
Er1 0.00358 -0.00019 0.00319
Er2 -0.00138 -0.00007 -0.00229
Er3 -0.00059 -0.00013 0.00105
Er4 -0.00235 0.00008 -0.00274
Er5 -0.00115 0.00013 -0.00022
Er6 0.00227 0.00034 -0.00087
Bi1 0.00160 0.00005 0.00001
Bi2 0.00273 -0.00024 -0.00105
Bi3 0.01055 0.00032 0.00131
Bi4 -0.00141 -0.00283 -0.00231
Bi5 0.00012 0.00030 -0.00020
Bi6 0.00561 -0.00100 -0.00669
Bi7 0.00136 -0.00012 0.00019
Bi8 -0.00087 -0.00009 0.00091
Bi9 -0.03277 0.00593 0.01268
Bi10 0.00576 0.00019 0.00203
Bi11 -0.00079 0.00007 0.00133
Bi12 0.00720 -0.00119 -0.00694
Bi13 0.00180 -0.00021 -0.00133
Bi14 -0.00150 -0.00126 0.00223
Bi15 -0.00125 0.00010 0.00047
Bi16 -0.00030 -0.00010 0.00041

Bi9 moved by -0.01488 0.00188 0.00000
Sb1 -0.00165 0.00003 0.00165
Sb2 0.00022 -0.00002 -0.00023
Er1 -0.00053 -0.00041 -0.00162
Er2 0.00274 -0.00013 0.00237
Er3 0.00090 -0.00007 0.00020
Er4 0.00020 0.00005 0.00158
Er5 0.00020 0.00013 -0.00131
Er6 -0.00224 -0.00044 0.00020
Bi1 0.00075 0.00008 0.00027
Bi2 0.00145 0.00002 -0.00052
Bi3 -0.00736 -0.00050 -0.00369
Bi4 -0.00101 0.00308 -0.00020
Bi5 -0.00132 0.00033 0.00191
Bi6 -0.00853 0.00126 0.00463
Bi7 0.00226 -0.00015 -0.00088
Bi8 0.00207 -0.00090 0.00240
Bi9 0.03358 -0.00509 -0.01300
Bi10 -0.01347 -0.00017 -0.00026
Bi11 0.00022 0.00014 -0.00064
Bi12 -0.00532 0.00117 0.00604
Bi13 -0.00049 -0.00013 -0.00032
Bi14 0.00010 0.00148 -0.00027
Bi15 -0.00205 0.00029 0.00116
Bi16 -0.00071 -0.00006 0.00052

Bi10 moved by 0.00000 0.01500 0.00000
Sb1 -0.00100 0.00025 0.00084
Sb2 0.00114 -0.00066 -0.00062
Er1 0.00149 0.00140 0.00083
Er2 0.00065 -0.00020 0.00003
Er3 0.00021 -0.00003 0.00061
Er4 -0.00096 0.00025 -0.00049
Er5 -0.00042 0.00021 -0.00076
Er6 -0.00008 0.00112 -0.00037
Bi1 0.00113 0.00035 0.00017
Bi2 0.00205 -0.00079 -0.00074
Bi3 0.00129 0.00571 -0.00114
Bi4 -0.00112 0.00141 -0.00121
Bi5 -0.00058 -0.00005 0.00087
Bi6 -0.00151 -0.00400 -0.00093
Bi7 0.00181 -0.00048 -0.00043
Bi8 0.00045 0.00034 0.00163
Bi9 0.00069 0.00000 -0.00021
Bi10 -0.00328 -0.02613 0.00026
Bi11 -0.00032 0.00147 0.00049
Bi12 0.00054 0.02243 -0.00007
Bi13 0.00058 -0.00104 -0.00092
Bi14 -0.00067 -0.00054 0.00095
Bi15 -0.00166 0.00004 0.00080
Bi16 -0.00043 -0.00104 0.00043

Bi10 moved by 0.00000 -0.01500 0.00000
Sb1 -0.00106 -0.00018 0.00072
Sb2 0.00120 0.00050 -0.00063
Er1 0.00146 -0.00200 0.00069
Er2 0.00071 0.00000 0.00004
Er3 0.00014 -0.00018 0.00063
Er4 -0.00101 -0.00011 -0.00053
Er5 -0.00051 0.00005 -0.00077
Er6 -0.00008 -0.00122 -0.00036
Bi1 0.00116 -0.00022 0.00014
Bi2 0.00218 0.00058 -0.00078
Bi3 0.00149 -0.00583 -0.00125
Bi4 -0.00127 -0.00116 -0.00122
Bi5 -0.00066 0.00069 0.00084
Bi6 -0.00162 0.00431 -0.00087
Bi7 0.00185 0.00021 -0.00030
Bi8 0.00065 -0.00133 0.00169
Bi9 0.00044 0.00086 -0.00009
Bi10 -0.00303 0.02606 0.00022
Bi11 -0.00026 -0.00125 0.00034
Bi12 0.00049 -0.02248 -0.00001
Bi13 0.00063 0.00070 -0.00073
Bi14 -0.00072 0.00076 0.00093
Bi15 -0.00166 0.00035 0.00085
Bi16 -0.00054 0.00087 0.00046

Bi10 moved by -0.00186 0.00000 0.01488
Sb1 -0.00329 0.00010 -0.00046
Sb2 0.00177 -0.00008 -0.00212
Er1 0.00244 -0.00027 0.00287
Er2 0.00002 -0.00008 -0.00103
Er3 0.00022 -0.00004 0.00003
Er4 -0.00883 0.00006 -0.00372
Er5 -0.00020 0.00000 -0.00029
Er6 0.00145 -0.00009 0.01545
Bi1 0.00069 0.00002 0.00082
Bi2 0.00394 -0.00006 0.00075
Bi3 -0.00364 -0.00002 0.00012
Bi4 -0.00262 0.00016 0.00495
Bi5 0.00057 0.00023 0.00053
Bi6 -0.00039 0.00016 -0.00131
Bi7 0.00239 -0.00015 -0.00096
Bi8 0.01038 -0.00050 0.00380
Bi9 0.00040 0.00037 -0.00169
Bi10 0.01529 0.00000 -0.05300
Bi11 0.00077 0.00007 0.00626
Bi12 -0.02086 -0.00004 0.02672
Bi13 0.00126 -0.00007 -0.00054
Bi14 -0.00165 0.00009 0.00266
Bi15 -0.00115 0.00020 0.00237
Bi16 0.00102 -0.00005 -0.00221

Bi10 moved by 0.00186 0.00000 -0.01488
Sb1 0.00128 -0.00002 0.00204
Sb2 0.00060 -0.00008 0.00081
Er1 0.00059 -0.00032 -0.00133
Er2 0.00131 -0.00012 0.00107
Er3 0.00009 -0.00016 0.00120
Er4 0.00665 0.00007 0.00261
Er5 -0.00072 0.00026 -0.00125
Er6 -0.00153 -0.00002 -0.01562
Bi1 0.00166 0.00011 -0.00053
Bi2 0.00027 -0.00015 -0.00230
Bi3 0.00624 -0.00010 -0.00241
Bi4 0.00028 0.00009 -0.00751
Bi5 -0.00183 0.00040 0.00115
Bi6 -0.00264 0.00014 -0.00060
Bi7 0.00122 -0.00012 0.00024
Bi8 -0.00873 -0.00049 -0.00021
Bi9 0.00052 0.00049 0.00149
Bi10 -0.02174 -0.00007 0.05335
Bi11 -0.00151 0.00015 -0.00567
Bi12 0.02194 -0.00002 -0.02711
Bi13 -0.00004 -0.00028 -0.00114
Bi14 0.00025 0.00013 -0.00071
Bi15 -0.00210 0.00020 -0.00074
Bi16 -0.00207 -0.00011 0.00316

Bi10 moved by 0.01488 -0.00188 0.00000
Sb1 -0.00485 -0.00002 0.00060
Sb2 0.00075 0.00006 -0.00021
Er1 0.00151 -0.00051 0.00138
Er2 0.00337 -0.00008 0.00217
Er3 0.00087 -0.00018 -0.00034
Er4 0.00773 0.00008 -0.00182
Er5 0.00023 0.00020 0.00311
Er6 -0.00940 -0.00017 -0.00806
Bi1 -0.00050 0.00004 0.00053
Bi2 0.00260 -0.00001 0.00094
Bi3 0.00711 -0.00082 -0.00306
Bi4 -0.00144 -0.00018 -0.00909
Bi5 0.00061 0.00039 0.00193
Bi6 -0.00400 0.00066 -0.00076
Bi7 0.00248 -0.00011 -0.00184
Bi8 0.02219 -0.00054 0.01103
Bi9 0.01027 0.00054 -0.00282
Bi10 -0.06290 0.00301 0.01132
Bi11 0.00429 -0.00005 0.00758
Bi12 0.02103 -0.00270 -0.01486
Bi13 -0.00118 0.00004 0.00039
Bi14 -0.00036 0.00024 0.00549
Bi15 -0.00052 0.00006 0.00016
Bi16 0.00012 0.00005 -0.00376

Bi10 moved by -0.01488 0.00188 0.00000
Sb1 0.00290 0.00010 0.00096
Sb2 0.00159 -0.00021 -0.00105
Er1 0.00148 -0.00008 0.00015
Er2 -0.00201 -0.00012 -0.00212
Er3 -0.00054 -0.00002 0.00163
Er4 -0.00989 0.00004 0.00079
Er5 -0.00126 0.00004 -0.00470
Er6 0.00955 0.00007 0.00754
Bi1 0.00287 0.00010 -0.00026
Bi2 0.00155 -0.00020 -0.00255
Bi3 -0.00450 0.00068 0.00073
Bi4 -0.00087 0.00041 0.00644
Bi5 -0.00175 0.00024 -0.00022
Bi6 0.00096 -0.00034 -0.00112
Bi7 0.00112 -0.00017 0.00116
Bi8 -0.01994 -0.00044 -0.00664
Bi9 -0.00895 0.00023 0.00229
Bi10 0.05519 -0.00328 -0.01090
Bi11 -0.00516 0.00027 -0.00715
Bi12 -0.01976 0.00293 0.01455
Bi13 0.00251 -0.00038 -0.00205
Bi14 -0.00107 -0.00001 -0.00357
Bi15 -0.00278 0.00034 0.00143
Bi16 -0.00121 -0.00021 0.00467

Bi11 moved by 0.00000 0.01500 0.00000
Sb1 -0.00098 0.00024 0.00075
Sb2 0.00123 -0.00121 -0.00066
Er1 0.00159 -0.00080 0.00074
Er2 0.00062 -0.00091 -0.00002
Er3 0.00005 -0.00014 0.00058
Er4 -0.00109 0.00168 -0.00065
Er5 -0.00060 0.01099 -0.00090
Er6 0.00002 0.00116 -0.00031
Bi1 0.00110 0.00537 0.00025
Bi2 0.00201 -0.00018 -0.00072
Bi3 0.00131 -0.00029 -0.00118
Bi4 -0.00117 0.00001 -0.00122
Bi5 -0.00054 0.00091 0.00097
Bi6 -0.00154 0.00055 -0.00097
Bi7 0.00192 -0.00281 -0.00048
Bi8 0.00058 -0.00121 0.00168
Bi9 0.00037 0.00057 -0.00008
Bi10 -0.00350 0.00132 0.00073
Bi11 0.00064 -0.05977 0.00012
Bi12 0.00101 0.00143 -0.00049
Bi13 0.00063 -0.00117 -0.00088
Bi14 -0.00076 0.00061 0.00093
Bi15 -0.00163 0.00124 0.00088
Bi16 -0.00128 0.04241 0.00092

Bi11 moved by 0.00000 -0.01500 0.00000
Sb1 -0.00106 -0.00017 0.00082
Sb2 0.00116 0.00105 -0.00066
Er1 0.00148 0.00021 0.00085
Er2 0.00076 0.00071 0.00007
Er3 0.00025 -0.00006 0.00062
Er4 -0.00114 -0.00154 -0.00059
Er5 -0.00071 -0.01073 -0.00110
Er6 0.00004 -0.00126 -0.00040
Bi1 0.00118 -0.00524 0.00009
Bi2 0.00218 -0.00003 -0.00083
Bi3 0.00135 0.00017 -0.00114
Bi4 -0.00118 0.00024 -0.00120
Bi5 -0.00067 -0.00028 0.00077
Bi6 -0.00153 -0.00024 -0.00090
Bi7 0.00171 0.00254 -0.00027
Bi8 0.00057 0.00022 0.00168
Bi9 0.00041 0.00029 -0.00020
Bi10 -0.00353 -0.00139 0.00081
Bi11 0.00086 0.05999 0.00015
Bi12 0.00098 -0.00148 -0.00050
Bi13 0.00074 0.00083 -0.00082
Bi14 -0.00071 -0.00039 0.00096
Bi15 -0.00165 -0.00084 0.00081
Bi16 -0.00149 -0.04258 0.00099

Bi11 moved by -0.00186 0.00000 0.01488
Sb1 0.00354 -0.00006 0.00161
Sb2 -0.00162 -0.00006 0.00092
Er1 0.00107 -0.00029 0.00047
Er2 -0.00260 -0.00008 -0.00083
Er3 0.00107 -0.00012 0.00029
Er4 -0.00318 0.00008 0.01206
Er5 0.01042 0.00024 0.01087
Er6 -0.00220 -0.00005 0.00168
Bi1 -0.00304 0.00023 0.00230
Bi2 0.00068 -0.00006 -0.00218
Bi3 -0.00031 -0.00018 -0.00184
Bi4 -0.00173 0.00014 -0.00055
Bi5 0.00035 0.00035 0.00086
Bi6 -0.00071 0.00013 -0.00045
Bi7 0.00398 -0.00025 -0.00035
Bi8 0.00271 -0.00045 0.00255
Bi9 0.00142 0.00043 -0.00010
Bi10 0.00339 0.00005 0.00750
Bi11 0.00937 0.00011 -0.05321
Bi12 0.00190 0.00000 0.00198
Bi13 -0.00422 -0.00019 -0.00471
Bi14 -0.00023 0.00010 0.00025
Bi15 0.00214 0.00017 0.01208
Bi16 -0.02219 -0.00024 0.00879

Bi11 moved by 0.00186 0.00000 -0.01488
Sb1 -0.00557 0.00014 -0.00003
Sb2 0.00394 -0.00010 -0.00223
Er1 0.00197 -0.00030 0.00114
Er2 0.00390 -0.00012 0.00090
Er3 -0.00073 -0.00009 0.00090
Er4 0.00075 0.00005 -0.01265
Er5 -0.01173 0.00001 -0.01283
Er6 0.00227 -0.00005 -0.00245
Bi1 0.00544 -0.00010 -0.00200
Bi2 0.00352 -0.00015 0.00064
Bi3 0.00298 0.00007 -0.00046
Bi4 -0.00063 0.00011 -0.00190
Bi5 -0.00160 0.00028 0.00087
Bi6 -0.00236 0.00018 -0.00143
Bi7 -0.00041 -0.00003 -0.00039
Bi8 -0.00148 -0.00054 0.00077
Bi9 -0.00067 0.00043 -0.00017
Bi10 -0.01018 -0.00011 -0.00585
Bi11 -0.00923 0.00011 0.05410
Bi12 0.00006 -0.00005 -0.00291
Bi13 0.00563 -0.00016 0.00304
Bi14 -0.00122 0.00013 0.00164
Bi15 -0.00541 0.00023 -0.01074
Bi16 0.02075 0.00007 -0.00797

Bi11 moved by 0.01488 -0.00188 0.00000
Sb1 0.00419 -0.00001 0.00227
Sb2 0.00280 0.00013 -0.00008
Er1 0.00087 -0.00020 -0.00052
Er2 0.00146 0.00003 0.00045
Er3 -0.00159 -0.00004 0.00081
Er4 -0.00194 -0.00018 -0.00529
Er5 0.00468 -0.00125 0.01098
Er6 0.00404 -0.00026 -0.00234
Bi1 0.00862 -0.00069 -0.00242
Bi2 0.00050 -0.00016 -0.00250
Bi3 0.00168 -0.00002 -0.00065
Bi4 -0.00047 0.00012 -0.00213
Bi5 -0.00035 0.00020 0.00064
Bi6 -0.00127 0.00015 -0.00124
Bi7 -0.00205 0.00025 0.00139
Bi8 0.00529 -0.00048 0.00869
Bi9 -0.00012 0.00044 0.00072
Bi10 0.00129 -0.00023 0.00260
Bi11 -0.07610 0.00725 -0.00043
Bi12 -0.00178 -0.00022 0.00250
Bi13 0.00657 0.00003 0.00161
Bi14 -0.00049 0.00009 0.00095
Bi15 -0.00679 0.00010 -0.00173
Bi16 0.05096 -0.00507 -0.01429

Bi11 moved by -0.01488 0.00188 0.00000
Sb1 -0.00620 0.00008 -0.00075
Sb2 -0.00040 -0.00029 -0.00121
Er1 0.00217 -0.00040 0.00208
Er2 -0.00017 -0.00022 -0.00039
Er3 0.00186 -0.00015 0.00044
Er4 -0.00023 0.00031 0.00418
Er5 -0.00581 0.00157 -0.01279
Er6 -0.00393 0.00015 0.00163
Bi1 -0.00625 0.00084 0.00267
Bi2 0.00368 -0.00006 0.00094
Bi3 0.00098 -0.00010 -0.00168
Bi4 -0.00185 0.00013 -0.00032
Bi5 -0.00090 0.00044 0.00109
Bi6 -0.00179 0.00015 -0.00063
Bi7 0.00566 -0.00054 -0.00211
Bi8 -0.00394 -0.00051 -0.00513
Bi9 0.00088 0.00042 -0.00097
Bi10 -0.00815 0.00017 -0.00088
Bi11 0.07718 -0.00754 0.00015
Bi12 0.00368 0.00016 -0.00353
Bi13 -0.00527 -0.00038 -0.00318
Bi14 -0.00094 0.00014 0.00091
Bi15 0.00340 0.00029 0.00340
Bi16 -0.05366 0.00534 0.01610

Bi12 moved by 0.00000 0.01500 0.00000
Sb1 -0.00100 0.00013 0.00080
Sb2 0.00124 0.00072 -0.00062
Er1 0.00150 -0.00092 0.00075
Er2 0.00070 -0.00007 0.00002
Er3 0.00012 -0.00016 0.00060
Er4 -0.00170 0.02160 -0.00078
Er5 -0.00050 0.00096 -0.00082
Er6 0.00050 0.03007 0.00036
Bi1 0.00115 -0.00037 0.00013
Bi2 0.00209 0.00044 -0.00079
Bi3 0.00127 -0.00356 -0.00115
Bi4 -0.00121 -0.00086 -0.00127
Bi5 -0.00061 0.00008 0.00089
Bi6 -0.00152 0.00262 -0.00093
Bi7 0.00187 0.00036 -0.00038
Bi8 0.00066 -0.00005 0.00169
Bi9 0.00037 0.00979 -0.00008
Bi10 -0.00302 0.02242 0.00020
Bi11 -0.00031 0.00156 0.00037
Bi12 0.00065 -0.09253 -0.00051
Bi13 0.00066 0.00054 -0.00082
Bi14 -0.00072 0.00301 0.00093
Bi15 -0.00174 0.00335 0.00091
Bi16 -0.00046 0.00085 0.00048

Bi12 moved by 0.00000 -0.01500 0.00000
Sb1 -0.00103 -0.00006 0.00075
Sb2 0.00119 -0.00089 -0.00067
Er1 0.00152 0.00032 0.00081
Er2 0.00064 -0.00013 0.00002
Er3 0.00021 -0.00004 0.00064
Er4 -0.00166 -0.02147 -0.00071
Er5 -0.00046 -0.00071 -0.00071
Er6 0.00043 -0.03017 0.00031
Bi1 0.00116 0.00050 0.00017
Bi2 0.00211 -0.00065 -0.00077
Bi3 0.00130 0.00344 -0.00117
Bi4 -0.00113 0.00112 -0.00115
Bi5 -0.00059 0.00055 0.00083
Bi6 -0.00152 -0.00232 -0.00097
Bi7 0.00177 -0.00064 -0.00033
Bi8 0.00054 -0.00093 0.00175
Bi9 0.00039 -0.00893 -0.00020
Bi10 -0.00302 -0.02249 0.00022
Bi11 -0.00029 -0.00135 0.00032
Bi12 0.00070 0.09248 -0.00057
Bi13 0.00059 -0.00088 -0.00088
Bi14 -0.00071 -0.00278 0.00090
Bi15 -0.00166 -0.00296 0.00094
Bi16 -0.00049 -0.00102 0.00046

Bi12 moved by -0.00186 0.00000 0.01488
Sb1 -0.00026 0.00007 0.00134
Sb2 -0.00225 -0.00008 0.00013
Er1 0.00138 -0.00035 0.00017
Er2 0.00142 -0.00010 0.00092
Er3 -0.00029 -0.00013 0.00048
Er4 0.01021 0.00008 0.00525
Er5 -0.00161 0.00018 -0.00018
Er6 0.01438 -0.00002 0.01946
Bi1 0.00142 0.00009 -0.00001
Bi2 0.00143 -0.00017 -0.00140
Bi3 0.00216 -0.00005 -0.00145
Bi4 -0.00097 0.00008 -0.00247
Bi5 -0.00049 0.00042 0.00132
Bi6 -0.00151 0.00015 -0.00125
Bi7 0.00158 -0.00019 0.00008
Bi8 -0.00025 -0.00054 0.00278
Bi9 -0.00688 0.00044 0.00247
Bi10 -0.02033 -0.00006 0.02792
Bi11 0.00305 0.00011 0.00306
Bi12 0.00230 0.00001 -0.07469
Bi13 0.00016 -0.00020 0.00311
Bi14 0.00252 0.00017 0.00199
Bi15 -0.00739 0.00016 0.00857
Bi16 0.00022 -0.00007 0.00240

Bi12 moved by 0.00186 0.00000 -0.01488
Sb1 -0.00175 0.00001 0.00020
Sb2 0.00456 -0.00009 -0.00143
Er1 0.00167 -0.00025 0.00143
Er2 -0.00010 -0.00009 -0.00088
Er3 0.00060 -0.00007 0.00076
Er4 -0.01220 0.00005 -0.00612
Er5 0.00061 0.00007 -0.00131
Er6 -0.01380 -0.00009 -0.01968
Bi1 0.00093 0.00005 0.00028
Bi2 0.00277 -0.00004 -0.00016
Bi3 0.00043 -0.00007 -0.00085
Bi4 -0.00136 0.00017 0.00001
Bi5 -0.00071 0.00021 0.00038
Bi6 -0.00153 0.00015 -0.00064
Bi7 0.00204 -0.00009 -0.00078
Bi8 0.00143 -0.00045 0.00062
Bi9 0.00767 0.00042 -0.00273
Bi10 0.01420 0.00000 -0.02694
Bi11 -0.00366 0.00010 -0.00244
Bi12 -0.00170 -0.00005 0.07341
Bi13 0.00110 -0.00014 -0.00469
Bi14 -0.00391 0.00005 -0.00011
Bi15 0.00396 0.00024 -0.00682
Bi16 -0.00128 -0.00010 -0.00150

Bi12 moved by 0.01488 -0.00188 0.00000
Sb1 -0.00125 0.00001 0.00060
Sb2 0.00695 -0.00022 -0.00354
Er1 0.00263 -0.00025 0.00243
Er2 -0.00010 -0.00007 -0.00106
Er3 0.00051 -0.00008 0.00065
Er4 0.02415 -0.00251 0.01027
Er5 0.00062 0.00000 -0.00104
Er6 0.01988 -0.00391 0.02304
Bi1 0.00187 0.00013 0.00038
Bi2 0.00244 -0.00012 -0.00117
Bi3 -0.00012 0.00042 -0.00094
Bi4 -0.00027 0.00028 0.00150
Bi5 -0.00008 0.00030 0.00062
Bi6 -0.00118 -0.00017 -0.00051
Bi7 0.00187 -0.00020 0.00025
Bi8 0.00392 -0.00058 0.00276
Bi9 0.00663 -0.00069 -0.00450
Bi10 0.01713 -0.00295 -0.01844
Bi11 -0.00300 -0.00006 0.00094
Bi12 -0.08655 0.01162 -0.00921
Bi13 0.00002 -0.00037 -0.00116
Bi14 0.00125 -0.00026 0.00102
Bi15 -0.00008 -0.00011 -0.00596
Bi16 0.00276 -0.00023 0.00307

Bi12 moved by -0.01488 0.00188 0.00000
Sb1 -0.00074 0.00006 0.00095
Sb2 -0.00468 0.00006 0.00232
Er1 0.00041 -0.00034 -0.00085
Er2 0.00142 -0.00013 0.00111
Er3 -0.00020 -0.00013 0.00058
Er4 -0.02731 0.00294 -0.01178
Er5 -0.00160 0.00027 -0.00049
Er6 -0.01993 0.00362 -0.02337
Bi1 0.00046 0.00000 -0.00010
Bi2 0.00176 -0.00009 -0.00042
Bi3 0.00272 -0.00053 -0.00138
Bi4 -0.00207 -0.00003 -0.00400
Bi5 -0.00111 0.00033 0.00109
Bi6 -0.00186 0.00047 -0.00137
Bi7 0.00176 -0.00007 -0.00096
Bi8 -0.00257 -0.00042 0.00068
Bi9 -0.00590 0.00153 0.00428
Bi10 -0.02365 0.00263 0.01924
Bi11 0.00245 0.00028 -0.00021
Bi12 0.08903 -0.01152 0.00879
Bi13 0.00124 0.00002 -0.00052
Bi14 -0.00262 0.00048 0.00091
Bi15 -0.00318 0.00051 0.00768
Bi16 -0.00381 0.00006 -0.00219

Bi13 moved by 0.00000 0.01500 0.00000
Sb1 -0.00095 0.00040 0.00087
Sb2 0.00114 0.01128 -0.00066
Er1 0.00150 -0.00036 0.00078
Er2 0.00075 0.00013 0.00002
Er3 0.00013 -0.00138 0.00064
Er4 -0.00109 -0.00124 -0.00047
Er5 -0.00055 0.00060 -0.00088
Er6 0.00017 0.00810 -0.00055
Bi1 0.00109 0.00034 0.00007
Bi2 0.00217 -0.00034 -0.00084
Bi3 0.00137 0.00009 -0.00124
Bi4 -0.00098 0.00339 -0.00121
Bi5 -0.00055 0.00217 0.00076
Bi6 -0.00160 0.00001 -0.00084
Bi7 0.00177 0.00034 -0.00028
Bi8 0.00057 -0.00073 0.00171
Bi9 0.00034 0.00024 -0.00013
Bi10 -0.00344 -0.00090 0.00089
Bi11 -0.00019 -0.00089 0.00038
Bi12 0.00088 0.00069 -0.00054
Bi13 0.00106 -0.05237 -0.00020
Bi14 -0.00078 0.00009 0.00088
Bi15 -0.00227 0.02599 0.00043
Bi16 -0.00052 0.00436 0.00040

Bi13 moved by 0.00000 -0.01500 0.00000
Sb1 -0.00104 -0.00033 0.00066
Sb2 0.00116 -0.01144 -0.00073
Er1 0.00155 -0.00024 0.00081
Er2 0.00057 -0.00033 0.00003
Er3 0.00017 0.00118 0.00063
Er4 -0.00104 0.00137 -0.00060
Er5 -0.00039 -0.00034 -0.00071
Er6 0.00014 -0.00820 -0.00059
Bi1 0.00128 -0.00021 0.00020
Bi2 0.00203 0.00013 -0.00073
Bi3 0.00126 -0.00021 -0.00106
Bi4 -0.00126 -0.00313 -0.00117
Bi5 -0.00063 -0.00154 0.00093
Bi6 -0.00146 0.00029 -0.00103
Bi7 0.00185 -0.00062 -0.00041
Bi8 0.00064 -0.00026 0.00168
Bi9 0.00046 0.00062 -0.00012
Bi10 -0.00364 0.00084 0.00066
Bi11 -0.00036 0.00111 0.00039
Bi12 0.00108 -0.00074 -0.00046
Bi13 0.00111 0.05202 -0.00004
Bi14 -0.00068 0.00013 0.00101
Bi15 -0.00225 -0.02560 0.00011
Bi16 -0.00056 -0.00452 0.00053

Bi13 moved by -0.00186 0.00000 0.01488
Sb1 -0.00130 -0.00001 0.00096
Sb2 0.00652 -0.00003 0.00094
Er1 0.00237 -0.00030 0.00034
Er2 0.00168 -0.00007 0.00059
Er3 -0.00156 -0.00011 0.00052
Er4 -0.00255 0.00000 -0.00594
Er5 -0.00414 0.00017 -0.00013
Er6 -0.00661 -0.00008 0.01376
Bi1 0.00265 -0.00009 0.00090
Bi2 0.00177 -0.00006 -0.00050
Bi3 0.00258 -0.00004 -0.00116
Bi4 -0.00128 0.00014 -0.00178
Bi5 -0.00119 0.00021 0.00272
Bi6 -0.00171 0.00016 -0.00080
Bi7 0.00163 -0.00005 -0.00072
Bi8 0.00078 -0.00040 0.00232
Bi9 -0.00026 0.00044 0.00126
Bi10 -0.00211 -0.00013 0.00116
Bi11 0.00143 0.00009 -0.00271
Bi12 0.00074 0.00000 0.00338
Bi13 -0.00545 -0.00025 -0.04968
Bi14 -0.00456 0.00013 0.00127
Bi15 0.01608 0.00027 0.02895
Bi16 -0.00552 0.00000 0.00434

Bi13 moved by 0.00186 0.00000 -0.01488
Sb1 -0.00068 0.00009 0.00059
Sb2 -0.00405 -0.00014 -0.00222
Er1 0.00068 -0.00030 0.00126
Er2 -0.00034 -0.00013 -0.00051
Er3 0.00178 -0.00009 0.00072
Er4 0.00041 0.00013 0.00470
Er5 0.00318 0.00008 -0.00135
Er6 0.00702 -0.00003 -0.01513
Bi1 -0.00021 0.00022 -0.00064
Bi2 0.00241 -0.00015 -0.00108
Bi3 0.00006 -0.00007 -0.00116
Bi4 -0.00111 0.00012 -0.00069
Bi5 0.00000 0.00043 -0.00099
Bi6 -0.00134 0.00014 -0.00108
Bi7 0.00194 -0.00023 0.00003
Bi8 0.00043 -0.00059 0.00105
Bi9 0.00104 0.00042 -0.00151
Bi10 -0.00499 0.00006 0.00037
Bi11 -0.00188 0.00013 0.00339
Bi12 0.00123 -0.00005 -0.00448
Bi13 0.00689 -0.00009 0.04907
Bi14 0.00317 0.00009 0.00066
Bi15 -0.01996 0.00012 -0.02767
Bi16 0.00432 -0.00016 -0.00332

Bi13 moved by 0.01488 -0.00188 0.00000
Sb1 -0.00029 -0.00005 0.00044
Sb2 0.00618 -0.00151 0.00165
Er1 0.00101 -0.00028 0.00069
Er2 -0.00003 -0.00013 0.00009
Er3 -0.00101 0.00002 0.00331
Er4 0.00167 0.00024 -0.00228
Er5 0.00546 0.00004 -0.00049
Er6 0.00316 -0.00109 -0.00690
Bi1 0.00183 0.00001 -0.00037
Bi2 0.00192 -0.00012 -0.00154
Bi3 0.00274 -0.00003 0.00043
Bi4 0.00043 -0.00032 -0.00105
Bi5 -0.00023 0.00012 0.00019
Bi6 -0.00127 0.00015 -0.00085
Bi7 0.00211 -0.00016 0.00033
Bi8 0.00164 -0.00051 0.00083
Bi9 0.00156 0.00048 0.00334
Bi10 -0.00539 0.00005 0.00116
Bi11 0.00559 0.00019 -0.00375
Bi12 0.00037 -0.00008 -0.00103
Bi13 -0.05070 0.00623 -0.01304
Bi14 0.00266 0.00011 -0.00346
Bi15 0.02066 -0.00276 0.02258
Bi16 -0.00006 -0.00062 -0.00025

Bi13 moved by -0.01488 0.00188 0.00000
Sb1 -0.00174 0.00013 0.00110
Sb2 -0.00385 0.00138 -0.00307
Er1 0.00202 -0.00032 0.00092
Er2 0.00135 -0.00007 -0.00005
Er3 0.00130 -0.00022 -0.00204
Er4 -0.00382 -0.00011 0.00115
Er5 -0.00703 0.00020 -0.00108
Er6 -0.00301 0.00090 0.00600
Bi1 0.00055 0.00012 0.00065
Bi2 0.00228 -0.00009 0.00002
Bi3 -0.00007 -0.00009 -0.00272
Bi4 -0.00269 0.00054 -0.00138
Bi5 -0.00096 0.00052 0.00150
Bi6 -0.00178 0.00016 -0.00102
Bi7 0.00149 -0.00012 -0.00102
Bi8 -0.00042 -0.00048 0.00250
Bi9 -0.00076 0.00038 -0.00346
Bi10 -0.00167 -0.00011 0.00036
Bi11 -0.00621 0.00005 0.00462
Bi12 0.00155 0.00002 0.00005
Bi13 0.05289 -0.00681 0.01224
Bi14 -0.00404 0.00012 0.00523
Bi15 -0.02436 0.00343 -0.02167
Bi16 -0.00100 0.00047 0.00117

Bi14 moved by 0.00000 0.01500 0.00000
Sb1 -0.00098 0.00014 0.00078
Sb2 0.00116 -0.00006 -0.00067
Er1 0.00241 0.02520 0.00105
Er2 0.00067 -0.00012 -0.00004
Er3 0.00019 -0.00008 0.00064
Er4 -0.00109 -0.00002 -0.00051
Er5 -0.00043 0.00020 -0.00087
Er6 -0.00064 0.02657 -0.00053
Bi1 0.00113 0.00009 0.00017
Bi2 0.00206 -0.00067 -0.00074
Bi3 0.00139 0.00005 -0.00118
Bi4 -0.00127 0.00068 -0.00091
Bi5 -0.00064 0.00002 0.00088
Bi6 -0.00156 0.00161 -0.00095
Bi7 0.00185 -0.00015 -0.00036
Bi8 0.00070 0.01112 0.00146
Bi9 0.00034 0.01081 -0.00019
Bi10 -0.00355 -0.00069 0.00076
Bi11 -0.00027 0.00061 0.00036
Bi12 0.00101 0.00287 -0.00046
Bi13 0.00063 -0.00019 -0.00082
Bi14 -0.00092 -0.07739 0.00083
Bi15 -0.00171 -0.00058 0.00082
Bi16 -0.00050 -0.00002 0.00048

Bi14 moved by 0.00000 -0.01500 0.00000
Sb1 -0.00102 -0.00007 0.00077
Sb2 0.00119 -0.00011 -0.00062
Er1 0.00202 -0.02579 0.00102
Er2 0.00066 -0.00007 0.00006
Er3 0.00011 -0.00012 0.00062
Er4 -0.00103 0.00015 -0.00060
Er5 -0.00049 0.00005 -0.00067
Er6 -0.00084 -0.02668 -0.00052
Bi1 0.00120 0.00005 0.00014
Bi2 0.00216 0.00046 -0.00081
Bi3 0.00128 -0.00017 -0.00111
Bi4 -0.00127 -0.00043 -0.00113
Bi5 -0.00061 0.00062 0.00082
Bi6 -0.00155 -0.00131 -0.00096
Bi7 0.00178 -0.00013 -0.00037
Bi8 0.00087 -0.01212 0.00094
Bi9 0.00049 -0.00994 0.00001
Bi10 -0.00365 0.00062 0.00078
Bi11 -0.00035 -0.00039 0.00038
Bi12 0.00102 -0.00292 -0.00058
Bi13 0.00065 -0.00016 -0.00086
Bi14 -0.00054 0.07762 0.00145
Bi15 -0.00160 0.00098 0.00080
Bi16 -0.00048 -0.00014 0.00043

Bi14 moved by -0.00186 0.00000 0.01488
Sb1 -0.00058 0.00009 0.00113
Sb2 0.00086 -0.00017 -0.00055
Er1 0.00424 -0.00027 0.00119
Er2 0.00094 -0.00014 -0.00003
Er3 0.00021 -0.00010 0.00095
Er4 -0.00022 0.00011 -0.00039
Er5 -0.00054 0.00016 -0.00012
Er6 0.00771 0.00003 0.00048
Bi1 0.00094 0.00003 0.00051
Bi2 0.00316 -0.00009 -0.00018
Bi3 0.00140 -0.00004 -0.00039
Bi4 -0.00430 0.00017 0.00070
Bi5 -0.00757 0.00035 -0.00011
Bi6 -0.00005 0.00014 0.00000
Bi7 0.00132 -0.00017 -0.00080
Bi8 -0.00807 -0.00028 0.01794
Bi9 0.00175 0.00037 0.01923
Bi10 0.00091 -0.00003 0.00308
Bi11 -0.00030 0.00010 -0.00039
Bi12 0.00080 -0.00001 0.00013
Bi13 -0.00418 -0.00023 -0.00066
Bi14 0.00387 -0.00016 -0.04316
Bi15 -0.00144 0.00020 0.00089
Bi16 -0.00085 -0.00006 0.00054

Bi14 moved by 0.00186 0.00000 -0.01488
Sb1 -0.00145 -0.00001 0.00041
Sb2 0.00151 0.00001 -0.00076
Er1 -0.00116 -0.00032 0.00042
Er2 0.00040 -0.00006 0.00007
Er3 0.00012 -0.00010 0.00029
Er4 -0.00192 0.00002 -0.00074
Er5 -0.00039 0.00009 -0.00141
Er6 -0.00772 -0.00014 -0.00112
Bi1 0.00140 0.00010 -0.00022
Bi2 0.00101 -0.00013 -0.00138
Bi3 0.00121 -0.00008 -0.00186
Bi4 0.00178 0.00008 -0.00282
Bi5 0.00645 0.00028 0.00182
Bi6 -0.00302 0.00017 -0.00193
Bi7 0.00232 -0.00011 0.00007
Bi8 0.00972 -0.00073 -0.01589
Bi9 -0.00094 0.00049 -0.01925
Bi10 -0.00806 -0.00004 -0.00165
Bi11 -0.00029 0.00012 0.00112
Bi12 0.00117 -0.00004 -0.00113
Bi13 0.00537 -0.00011 -0.00103
Bi14 -0.00556 0.00040 0.04583
Bi15 -0.00182 0.00020 0.00077
Bi16 -0.00014 -0.00010 0.00038

Bi14 moved by 0.01488 -0.00188 0.00000
Sb1 -0.00070 0.00002 0.00060
Sb2 0.00145 -0.00010 -0.00092
Er1 0.03725 -0.00352 0.01304
Er2 0.00059 -0.00009 0.00112
Er3 0.00074 -0.00013 0.00063
Er4 -0.00129 0.00006 0.00036
Er5 -0.00047 0.00013 -0.00055
Er6 0.03558 -0.00307 0.01065
Bi1 0.00162 0.00005 -0.00015
Bi2 0.00360 -0.00001 -0.00134
Bi3 0.00314 -0.00004 -0.00181
Bi4 0.00075 0.00010 -0.00437
Bi5 0.00549 0.00037 -0.00251
Bi6 -0.00064 -0.00003 0.00194
Bi7 0.00127 -0.00012 0.00082
Bi8 0.00764 -0.00207 -0.00661
Bi9 -0.00039 -0.00092 -0.00459
Bi10 -0.00322 0.00008 -0.00016
Bi11 -0.00006 0.00002 0.00089
Bi12 0.00291 -0.00039 0.00291
Bi13 0.00398 -0.00022 -0.00424
Bi14 -0.09920 0.00964 -0.00665
Bi15 0.00038 0.00031 0.00036
Bi16 -0.00042 -0.00005 0.00058

Bi14 moved by -0.01488 0.00188 0.00000
Sb1 -0.00131 0.00005 0.00094
Sb2 0.00090 -0.00006 -0.00035
Er1 -0.03313 0.00264 -0.01095
Er2 0.00075 -0.00011 -0.00105
Er3 -0.00035 -0.00008 0.00062
Er4 -0.00085 0.00007 -0.00149
Er5 -0.00052 0.00013 -0.00099
Er6 -0.03679 0.00329 -0.01174
Bi1 0.00076 0.00008 0.00042
Bi2 0.00062 -0.00020 -0.00019
Bi3 -0.00054 -0.00008 -0.00047
Bi4 -0.00304 0.00019 0.00197
Bi5 -0.00665 0.00027 0.00411
Bi6 -0.00240 0.00033 -0.00381
Bi7 0.00231 -0.00015 -0.00154
Bi8 -0.00648 0.00100 0.00987
Bi9 0.00120 0.00178 0.00437
Bi10 -0.00393 -0.00014 0.00165
Bi11 -0.00048 0.00020 -0.00016
Bi12 -0.00097 0.00035 -0.00399
Bi13 -0.00271 -0.00012 0.00265
Bi14 0.09790 -0.00941 0.00853
Bi15 -0.00367 0.00008 0.00124
Bi16 -0.00062 -0.00011 0.00037

Bi15 moved by 0.00000 0.01500 0.00000
Sb1 -0.00103 0.00061 0.00070
Sb2 0.00107 -0.00050 -0.00093
Er1 0.00153 -0.00052 0.00078
Er2 0.00067 0.00010 0.00006
Er3 0.00016 0.00155 0.00063
Er4 -0.00109 0.00159 -0.00060
Er5 -0.00085 0.02254 -0.00023
Er6 -0.00008 0.00268 -0.00030
Bi1 0.00125 -0.00078 0.00017
Bi2 0.00199 -0.00039 -0.00077
Bi3 0.00124 -0.00120 -0.00113
Bi4 -0.00117 0.00150 -0.00117
Bi5 -0.00064 -0.00005 0.00094
Bi6 -0.00146 0.00094 -0.00100
Bi7 0.00180 -0.00028 -0.00031
Bi8 0.00060 -0.00049 0.00174
Bi9 0.00044 0.00159 -0.00015
Bi10 -0.00365 -0.00019 0.00071
Bi11 -0.00021 0.00115 0.00025
Bi12 0.00108 0.00313 -0.00058
Bi13 0.00142 0.02562 -0.00019
Bi14 -0.00070 -0.00067 0.00094
Bi15 -0.00186 -0.05671 -0.00001
Bi16 -0.00054 -0.00121 0.00047

Bi15 moved by 0.00000 -0.01500 0.00000
Sb1 -0.00098 -0.00054 0.00082
Sb2 0.00114 0.00034 -0.00067
Er1 0.00151 -0.00007 0.00080
Er2 0.00067 -0.00030 -0.00001
Er3 0.00008 -0.00175 0.00065
Er4 -0.00106 -0.00146 -0.00052
Er5 -0.00098 -0.02229 -0.00051
Er6 -0.00010 -0.00279 -0.00016
Bi1 0.00114 0.00092 0.00014
Bi2 0.00224 0.00018 -0.00079
Bi3 0.00129 0.00108 -0.00125
Bi4 -0.00114 -0.00124 -0.00125
Bi5 -0.00055 0.00068 0.00078
Bi6 -0.00158 -0.00064 -0.00088
Bi7 0.00187 0.00000 -0.00034
Bi8 0.00059 -0.00050 0.00164
Bi9 0.00033 -0.00073 -0.00009
Bi10 -0.00332 0.00012 0.00076
Bi11 -0.00028 -0.00093 0.00030
Bi12 0.00091 -0.00318 -0.00052
Bi13 0.00114 -0.02597 -0.00037
Bi14 -0.00073 0.00089 0.00094
Bi15 -0.00168 0.05711 0.00003
Bi16 -0.00050 0.00105 0.00050

Bi15 moved by -0.00186 0.00000 0.01488
Sb1 -0.00408 -0.00003 0.00158
Sb2 0.00633 -0.00009 0.00674
Er1 0.00239 -0.00022 0.00054
Er2 0.00075 -0.00013 0.00009
Er3 0.00592 0.00002 0.00059
Er4 -0.00081 0.00005 0.02587
Er5 -0.02315 0.00004 0.01631
Er6 -0.01714 -0.00014 0.00066
Bi1 0.00020 -0.00003 0.00006
Bi2 0.00167 -0.00007 -0.00028
Bi3 0.00310 0.00006 0.00016
Bi4 0.00003 0.00008 -0.00195
Bi5 -0.00133 0.00018 0.00098
Bi6 -0.00203 0.00014 -0.00161
Bi7 0.00032 -0.00012 -0.00162
Bi8 0.00150 -0.00056 0.00177
Bi9 -0.00002 0.00053 -0.00034
Bi10 -0.00426 -0.00006 0.00215
Bi11 -0.00216 0.00014 0.01117
Bi12 -0.00602 -0.00003 0.00700
Bi13 0.02027 -0.00001 0.02776
Bi14 -0.00142 0.00013 0.00090
Bi15 0.02005 0.00019 -0.10011
Bi16 -0.00013 -0.00007 0.00157

Bi15 moved by 0.00186 0.00000 -0.01488
Sb1 0.00212 0.00011 -0.00008
Sb2 -0.00408 -0.00007 -0.00810
Er1 0.00064 -0.00037 0.00105
Er2 0.00058 -0.00007 -0.00003
Er3 -0.00568 -0.00022 0.00063
Er4 -0.00163 0.00007 -0.02818
Er5 0.02155 0.00021 -0.01763
Er6 0.01761 0.00004 -0.00129
Bi1 0.00215 0.00016 0.00022
Bi2 0.00251 -0.00014 -0.00131
Bi3 -0.00047 -0.00017 -0.00246
Bi4 -0.00242 0.00017 -0.00060
Bi5 0.00017 0.00046 0.00075
Bi6 -0.00102 0.00016 -0.00028
Bi7 0.00327 -0.00016 0.00092
Bi8 -0.00036 -0.00044 0.00161
Bi9 0.00074 0.00033 0.00013
Bi10 -0.00270 -0.00001 -0.00065
Bi11 0.00168 0.00008 -0.01023
Bi12 0.00801 -0.00001 -0.00806
Bi13 -0.01839 -0.00034 -0.02918
Bi14 -0.00004 0.00009 0.00100
Bi15 -0.02329 0.00021 0.10235
Bi16 -0.00096 -0.00010 -0.00060

Bi15 moved by 0.01488 -0.00188 0.00000
Sb1 0.00366 0.00005 0.00135
Sb2 0.00997 -0.00010 0.00719
Er1 0.00115 -0.00028 0.00079
Er2 0.00021 -0.00011 -0.00026
Er3 0.00805 -0.00029 -0.00099
Er4 -0.00584 -0.00006 0.00373
Er5 0.01921 -0.00249 -0.02474
Er6 0.03920 -0.00035 -0.01284
Bi1 0.00044 0.00019 -0.00052
Bi2 0.00210 -0.00014 -0.00122
Bi3 0.00209 -0.00002 0.00054
Bi4 -0.00006 0.00000 -0.00114
Bi5 -0.00107 0.00047 0.00079
Bi6 -0.00122 0.00005 -0.00125
Bi7 0.00013 -0.00018 -0.00181
Bi8 0.00004 -0.00043 0.00224
Bi9 0.00077 0.00025 -0.00112
Bi10 -0.00235 -0.00002 0.00136
Bi11 -0.00538 -0.00001 0.00346
Bi12 0.00249 -0.00047 -0.00598
Bi13 0.02331 -0.00358 0.02043
Bi14 0.00131 0.00016 0.00138
Bi15 -0.09861 0.00727 0.01011
Bi16 0.00042 0.00008 -0.00152

Bi15 moved by -0.01488 0.00188 0.00000
Sb1 -0.00575 0.00003 0.00023
Sb2 -0.00805 -0.00004 -0.00887
Er1 0.00188 -0.00032 0.00080
Er2 0.00111 -0.00009 0.00031
Er3 -0.00778 0.00009 0.00224
Er4 0.00365 0.00020 -0.00476
Er5 -0.02056 0.00298 0.02382
Er6 -0.03708 0.00028 0.01159
Bi1 0.00194 -0.00007 0.00083
Bi2 0.00207 -0.00007 -0.00036
Bi3 0.00053 -0.00010 -0.00287
Bi4 -0.00229 0.00025 -0.00129
Bi5 -0.00008 0.00016 0.00094
Bi6 -0.00183 0.00025 -0.00062
Bi7 0.00350 -0.00010 0.00111
Bi8 0.00115 -0.00056 0.00116
Bi9 -0.00001 0.00060 0.00088
Bi10 -0.00465 -0.00005 0.00012
Bi11 0.00482 0.00023 -0.00282
Bi12 -0.00058 0.00041 0.00497
Bi13 -0.02168 0.00290 -0.02122
Bi14 -0.00272 0.00007 0.00050
Bi15 0.09384 -0.00681 -0.00915
Bi16 -0.00143 -0.00025 0.00247

Bi16 moved by 0.00000 0.01500 0.00000
Sb1 -0.00109 0.00405 0.00078
Sb2 0.00117 0.00036 -0.00069
Er1 0.00142 0.00001 0.00092
Er2 0.00066 0.00194 0.00009
Er3 0.00023 -0.00001 0.00060
Er4 -0.00084 0.02067 0.00000
Er5 -0.00047 0.00123 -0.00060
Er6 0.00004 -0.00138 -0.00039
Bi1 0.00091 0.01158 0.00017
Bi2 0.00219 -0.00103 -0.00084
Bi3 0.00133 0.00034 -0.00116
Bi4 -0.00116 -0.00006 -0.00118
Bi5 -0.00066 0.00053 0.00060
Bi6 -0.00153 -0.00041 -0.00092
Bi7 0.00166 0.00509 -0.00024
Bi8 0.00061 -0.00053 0.00171
Bi9 0.00039 0.00054 -0.00022
Bi10 -0.00357 -0.00099 0.00079
Bi11 0.00075 0.04260 -0.00021
Bi12 0.00095 0.00091 -0.00051
Bi13 0.00064 0.00427 -0.00077
Bi14 -0.00066 0.00017 0.00096
Bi15 -0.00161 -0.00093 0.00084
Bi16 -0.00137 -0.08895 0.00024

Bi16 moved by 0.00000 -0.01500 0.00000
Sb1 -0.00100 -0.00397 0.00073
Sb2 0.00118 -0.00052 -0.00065
Er1 0.00158 -0.00060 0.00069
Er2 0.00067 -0.00214 -0.00005
Er3 0.00012 -0.00019 0.00064
Er4 -0.00095 -0.02053 -0.00011
Er5 -0.00039 -0.00098 -0.00065
Er6 -0.00002 0.00128 -0.00032
Bi1 0.00077 -0.01145 0.00028
Bi2 0.00205 0.00081 -0.00070
Bi3 0.00124 -0.00046 -0.00116
Bi4 -0.00119 0.00031 -0.00122
Bi5 -0.00055 0.00010 0.00104
Bi6 -0.00150 0.00072 -0.00096
Bi7 0.00190 -0.00536 -0.00043
Bi8 0.00062 -0.00046 0.00171
Bi9 0.00040 0.00032 -0.00007
Bi10 -0.00359 0.00092 0.00072
Bi11 0.00050 -0.04239 0.00007
Bi12 0.00101 -0.00096 -0.00053
Bi13 0.00062 -0.00461 -0.00094
Bi14 -0.00074 0.00005 0.00090
Bi15 -0.00165 0.00133 0.00081
Bi16 -0.00108 0.08880 0.00019

Bi16 moved by -0.00186 0.00000 0.01488
Sb1 0.00266 0.00005 0.00569
Sb2 -0.00017 -0.00009 0.00773
Er1 0.00139 -0.00031 0.00035
Er2 0.00732 -0.00010 0.00459
Er3 -0.00063 -0.00012 0.00152
Er4 0.01077 0.00011 0.02910
Er5 -0.00822 0.00021 0.03526
Er6 0.00144 -0.00002 -0.00183
Bi1 -0.00740 0.00000 0.00081
Bi2 0.00144 -0.00009 -0.00060
Bi3 0.00188 -0.00006 -0.00049
Bi4 -0.00111 0.00010 -0.00146
Bi5 -0.00105 0.00027 0.00127
Bi6 -0.00124 0.00009 -0.00111
Bi7 -0.00200 -0.00005 0.00186
Bi8 0.00246 -0.00047 0.00385
Bi9 0.00031 0.00044 0.00023
Bi10 -0.00782 -0.00006 -0.00264
Bi11 -0.02188 0.00006 0.00879
Bi12 0.00321 -0.00002 0.00162
Bi13 -0.00015 -0.00024 0.00353
Bi14 -0.00062 0.00014 0.00108
Bi15 -0.00374 0.00018 0.00159
Bi16 0.02315 -0.00004 -0.10074

Bi16 moved by 0.00186 0.00000 -0.01488
Sb1 -0.00466 0.00003 -0.00414
Sb2 0.00249 -0.00008 -0.00892
Er1 0.00165 -0.00029 0.00124
Er2 -0.00613 -0.00009 -0.00446
Er3 0.00089 -0.00008 -0.00029
Er4 -0.01245 0.00002 -0.02922
Er5 0.00779 0.00004 -0.03904
Er6 -0.00140 -0.00009 0.00115
Bi1 0.00959 0.00013 -0.00056
Bi2 0.00271 -0.00012 -0.00097
Bi3 0.00074 -0.00006 -0.00180
Bi4 -0.00123 0.00015 -0.00098
Bi5 -0.00017 0.00036 0.00049
Bi6 -0.00180 0.00021 -0.00076
Bi7 0.00562 -0.00023 -0.00261
Bi8 -0.00125 -0.00052 -0.00050
Bi9 0.00047 0.00042 -0.00050
Bi10 0.00079 -0.00001 0.00419
Bi11 0.02160 0.00016 -0.00790
Bi12 -0.00123 -0.00003 -0.00264
Bi13 0.00141 -0.00011 -0.00517
Bi14 -0.00082 0.00009 0.00081
Bi15 0.00048 0.00021 0.00004
Bi16 -0.02509 -0.00013 0.10256

Bi16 moved by 0.01488 -0.00188 0.00000
Sb1 0.00113 -0.00047 0.00441
Sb2 -0.00019 -0.00015 -0.00310
Er1 0.00174 -0.00034 -0.00046
Er2 0.01002 -0.00037 0.00452
Er3 0.00169 -0.00011 0.00113
Er4 0.00334 -0.00259 0.01367
Er5 -0.00108 -0.00002 -0.00939
Er6 -0.00122 0.00010 0.00189
Bi1 0.01672 -0.00123 -0.00644
Bi2 0.00116 0.00009 -0.00186
Bi3 -0.00013 -0.00012 -0.00190
Bi4 -0.00085 0.00017 -0.00054
Bi5 0.00035 0.00021 0.00246
Bi6 -0.00088 0.00023 -0.00039
Bi7 0.00906 -0.00081 -0.00368
Bi8 0.00070 -0.00046 0.00288
Bi9 0.00059 0.00038 -0.00050
Bi10 -0.00289 0.00014 0.00234
Bi11 0.05284 -0.00533 -0.01497
Bi12 0.00430 -0.00013 0.00068
Bi13 0.00110 -0.00072 -0.00571
Bi14 -0.00061 0.00009 0.00059
Bi15 -0.00071 0.00032 0.00134
Bi16 -0.09616 0.01110 0.01305

Bi16 moved by -0.01488 0.00188 0.00000
Sb1 -0.00310 0.00056 -0.00278
Sb2 0.00256 -0.00001 0.00177
Er1 0.00125 -0.00026 0.00208
Er2 -0.00943 0.00016 -0.00486
Er3 -0.00140 -0.00009 0.00009
Er4 -0.00563 0.00264 -0.01483
Er5 0.00010 0.00027 0.00784
Er6 0.00128 -0.00020 -0.00258
Bi1 -0.01497 0.00152 0.00705
Bi2 0.00305 -0.00031 0.00030
Bi3 0.00277 0.00001 -0.00042
Bi4 -0.00149 0.00008 -0.00187
Bi5 -0.00155 0.00041 -0.00081
Bi6 -0.00218 0.00007 -0.00149
Bi7 -0.00561 0.00056 0.00307
Bi8 0.00055 -0.00053 0.00057
Bi9 0.00019 0.00048 0.00022
Bi10 -0.00424 -0.00021 -0.00091
Bi11 -0.05178 0.00511 0.01485
Bi12 -0.00228 0.00008 -0.00164
Bi13 0.00016 0.00035 0.00403
Bi14 -0.00080 0.00013 0.00128
Bi15 -0.00256 0.00008 0.00028
Bi16 0.09510 -0.01089 -0.01124
```

### The stretched cell

Its vectors, as rows in Å, are:

```
-0.0006   4.2572  -0.0002
-1.2925  -0.0002  10.3372
16.9036  -2.1311  -0.0013
```

It returned this stress in GPa, positive in tension:

```
 0.5196  -0.0015  -0.0073
-0.0015   0.5161  -0.0016
-0.0073  -0.0016   0.5188
```

So its pressure is -0.5185 GPa from the relaxed cell's 0.0003, at a volume +1.20% from it. The largest force left on an atom is 4.0 meV/Å. Its displaced cells returned these forces in eV/Å, with the shifts in Å:

```
at rest
Sb1 0.00024 0.00007 0.00095
Sb2 0.00013 -0.00018 -0.00091
Er1 0.00154 -0.00005 0.00046
Er2 0.00041 0.00015 -0.00071
Er3 0.00036 0.00011 -0.00073
Er4 -0.00058 0.00001 0.00070
Er5 -0.00055 -0.00023 0.00058
Er6 -0.00056 0.00015 -0.00090
Bi1 0.00071 -0.00012 0.00092
Bi2 0.00044 0.00020 0.00013
Bi3 0.00016 -0.00004 -0.00158
Bi4 -0.00001 0.00009 -0.00400
Bi5 0.00042 0.00011 0.00085
Bi6 -0.00097 -0.00004 -0.00095
Bi7 0.00178 0.00017 -0.00002
Bi8 0.00027 -0.00023 -0.00029
Bi9 0.00014 0.00017 0.00293
Bi10 -0.00174 0.00009 0.00088
Bi11 -0.00090 -0.00005 0.00007
Bi12 0.00072 -0.00014 -0.00039
Bi13 0.00014 -0.00019 -0.00057
Bi14 -0.00149 -0.00006 0.00266
Bi15 -0.00048 0.00004 0.00028
Bi16 -0.00015 -0.00003 -0.00035

Sb1 moved by 0.00000 0.01500 0.00000
Sb1 -0.00002 -0.09260 0.00044
Sb2 0.00011 0.00249 -0.00089
Er1 0.00152 -0.00103 0.00047
Er2 -0.00025 0.03298 -0.00002
Er3 0.00032 0.00279 -0.00077
Er4 -0.00048 0.00079 0.00071
Er5 0.00053 0.03683 0.00065
Er6 -0.00058 0.00076 -0.00091
Bi1 0.00075 0.00053 0.00091
Bi2 0.00027 -0.00036 -0.00001
Bi3 0.00019 -0.00036 -0.00157
Bi4 -0.00003 0.00018 -0.00397
Bi5 0.00034 0.01257 0.00085
Bi6 -0.00100 0.00072 -0.00095
Bi7 0.00176 -0.00111 -0.00001
Bi8 0.00036 -0.00039 -0.00041
Bi9 0.00015 0.00017 0.00292
Bi10 -0.00176 0.00027 0.00093
Bi11 -0.00092 0.00028 -0.00003
Bi12 0.00069 -0.00002 -0.00037
Bi13 0.00012 0.00011 -0.00061
Bi14 -0.00150 0.00006 0.00270
Bi15 -0.00044 0.00069 0.00025
Bi16 -0.00015 0.00364 -0.00030

Sb1 moved by 0.00000 -0.01500 0.00000
Sb1 -0.00008 0.09274 0.00034
Sb2 0.00010 -0.00285 -0.00092
Er1 0.00153 0.00093 0.00047
Er2 -0.00008 -0.03268 -0.00015
Er3 0.00038 -0.00257 -0.00067
Er4 -0.00066 -0.00077 0.00068
Er5 0.00045 -0.03729 0.00053
Er6 -0.00054 -0.00045 -0.00091
Bi1 0.00069 -0.00078 0.00093
Bi2 0.00040 0.00076 0.00005
Bi3 0.00013 0.00028 -0.00160
Bi4 0.00003 0.00000 -0.00402
Bi5 0.00039 -0.01236 0.00076
Bi6 -0.00095 -0.00080 -0.00093
Bi7 0.00177 0.00145 0.00001
Bi8 0.00021 -0.00008 -0.00020
Bi9 0.00013 0.00017 0.00293
Bi10 -0.00172 -0.00009 0.00082
Bi11 -0.00091 -0.00037 0.00013
Bi12 0.00075 -0.00026 -0.00040
Bi13 0.00016 -0.00048 -0.00052
Bi14 -0.00149 -0.00019 0.00262
Bi15 -0.00055 -0.00062 0.00034
Bi16 -0.00012 -0.00369 -0.00030

Sb1 moved by -0.00186 0.00000 0.01488
Sb1 0.02218 0.00012 -0.07123
Sb2 -0.00456 -0.00019 0.00284
Er1 0.00286 -0.00005 0.00134
Er2 -0.01840 0.00016 0.02199
Er3 0.00137 0.00015 0.01775
Er4 0.00046 0.00003 0.00024
Er5 -0.00892 -0.00026 0.00332
Er6 -0.00065 0.00013 -0.00146
Bi1 -0.00141 -0.00015 0.00857
Bi2 0.00623 0.00013 0.00811
Bi3 0.00072 -0.00007 -0.00280
Bi4 0.00000 0.00013 -0.00348
Bi5 0.00251 0.00010 0.00181
Bi6 -0.00471 0.00000 -0.00029
Bi7 0.00226 0.00015 0.00198
Bi8 0.00109 -0.00025 -0.00037
Bi9 -0.00077 0.00014 0.00299
Bi10 -0.00154 0.00013 -0.00002
Bi11 -0.00009 -0.00008 0.00053
Bi12 0.00068 -0.00013 0.00009
Bi13 -0.00030 -0.00013 -0.00045
Bi14 -0.00157 -0.00006 0.00298
Bi15 -0.00047 0.00001 0.00149
Bi16 0.00303 -0.00001 0.00406

Sb1 moved by 0.00186 0.00000 -0.01488
Sb1 -0.02034 0.00002 0.07401
Sb2 0.00483 -0.00016 -0.00468
Er1 0.00018 -0.00004 -0.00044
Er2 0.01839 0.00015 -0.02290
Er3 -0.00079 0.00007 -0.02085
Er4 -0.00162 -0.00001 0.00119
Er5 0.00764 -0.00020 -0.00207
Er6 -0.00045 0.00018 -0.00035
Bi1 0.00280 -0.00009 -0.00663
Bi2 -0.00551 0.00026 -0.00781
Bi3 -0.00044 -0.00001 -0.00037
Bi4 -0.00001 0.00005 -0.00453
Bi5 -0.00173 0.00011 -0.00012
Bi6 0.00278 -0.00008 -0.00161
Bi7 0.00126 0.00019 -0.00202
Bi8 -0.00054 -0.00021 -0.00024
Bi9 0.00104 0.00020 0.00287
Bi10 -0.00192 0.00004 0.00179
Bi11 -0.00168 -0.00002 -0.00043
Bi12 0.00075 -0.00016 -0.00086
Bi13 0.00054 -0.00025 -0.00068
Bi14 -0.00142 -0.00006 0.00236
Bi15 -0.00050 0.00007 -0.00092
Bi16 -0.00329 -0.00004 -0.00469

Sb1 moved by 0.01488 -0.00188 0.00000
Sb1 -0.09152 0.01176 0.01056
Sb2 0.00164 -0.00048 -0.00538
Er1 -0.00087 0.00010 0.00098
Er2 0.02356 -0.00382 -0.02074
Er3 0.00219 -0.00021 0.00050
Er4 0.00054 -0.00011 0.00099
Er5 0.03482 -0.00506 0.00126
Er6 -0.00068 0.00002 -0.00140
Bi1 -0.00041 -0.00019 -0.00045
Bi2 0.00907 0.00025 0.00585
Bi3 -0.00007 -0.00002 -0.00124
Bi4 0.00089 0.00007 -0.00476
Bi5 0.00606 -0.00146 0.00712
Bi6 0.00467 -0.00014 -0.00305
Bi7 0.00311 0.00031 -0.00263
Bi8 0.00110 -0.00022 0.00154
Bi9 0.00069 0.00015 0.00368
Bi10 -0.00554 0.00010 -0.00183
Bi11 0.00408 -0.00006 0.00525
Bi12 0.00052 -0.00014 0.00029
Bi13 0.00104 -0.00019 -0.00083
Bi14 -0.00100 -0.00006 0.00330
Bi15 0.00433 -0.00007 -0.00233
Bi16 0.00177 -0.00053 0.00331

Sb1 moved by -0.01488 0.00188 0.00000
Sb1 0.09128 -0.01148 -0.00910
Sb2 -0.00141 0.00012 0.00356
Er1 0.00391 -0.00019 -0.00008
Er2 -0.02307 0.00438 0.01992
Er3 -0.00144 0.00042 -0.00184
Er4 -0.00168 0.00012 0.00043
Er5 -0.03442 0.00414 -0.00009
Er6 -0.00041 0.00029 -0.00045
Bi1 0.00184 -0.00006 0.00228
Bi2 -0.00861 0.00019 -0.00588
Bi3 0.00031 -0.00007 -0.00192
Bi4 -0.00089 0.00011 -0.00324
Bi5 -0.00529 0.00173 -0.00550
Bi6 -0.00669 0.00006 0.00122
Bi7 0.00043 0.00002 0.00262
Bi8 -0.00052 -0.00025 -0.00211
Bi9 -0.00041 0.00019 0.00217
Bi10 0.00201 0.00008 0.00356
Bi11 -0.00580 -0.00003 -0.00506
Bi12 0.00090 -0.00015 -0.00106
Bi13 -0.00080 -0.00018 -0.00029
Bi14 -0.00197 -0.00006 0.00201
Bi15 -0.00519 0.00015 0.00282
Bi16 -0.00209 0.00046 -0.00399

Sb2 moved by 0.00000 0.01500 0.00000
Sb1 0.00030 0.00274 0.00093
Sb2 0.00049 -0.09307 -0.00024
Er1 0.00157 0.00033 0.00046
Er2 0.00047 0.00097 -0.00071
Er3 -0.00068 0.03815 -0.00071
Er4 -0.00008 0.03346 0.00010
Er5 -0.00061 0.00247 0.00047
Er6 -0.00054 -0.00085 -0.00087
Bi1 0.00070 0.00352 0.00090
Bi2 0.00052 0.00085 0.00012
Bi3 0.00017 0.00038 -0.00155
Bi4 -0.00002 -0.00039 -0.00408
Bi5 0.00039 0.00034 0.00079
Bi6 -0.00100 0.00007 -0.00092
Bi7 0.00175 0.00034 -0.00005
Bi8 0.00027 -0.00012 -0.00024
Bi9 0.00011 0.00059 0.00293
Bi10 -0.00174 -0.00042 0.00088
Bi11 -0.00085 -0.00115 0.00009
Bi12 0.00071 0.00061 -0.00040
Bi13 0.00021 0.01176 -0.00049
Bi14 -0.00152 0.00003 0.00256
Bi15 -0.00047 -0.00108 0.00037
Bi16 -0.00015 0.00047 -0.00035

Sb2 moved by 0.00000 -0.01500 0.00000
Sb1 0.00023 -0.00260 0.00095
Sb2 0.00039 0.09272 -0.00042
Er1 0.00150 -0.00043 0.00046
Er2 0.00034 -0.00066 -0.00068
Er3 -0.00072 -0.03794 -0.00076
Er4 0.00008 -0.03344 0.00003
Er5 -0.00047 -0.00293 0.00068
Er6 -0.00056 0.00116 -0.00095
Bi1 0.00069 -0.00377 0.00083
Bi2 0.00040 -0.00046 0.00011
Bi3 0.00015 -0.00047 -0.00160
Bi4 -0.00005 0.00057 -0.00395
Bi5 0.00046 -0.00012 0.00090
Bi6 -0.00094 -0.00015 -0.00098
Bi7 0.00182 0.00000 0.00007
Bi8 0.00024 -0.00034 -0.00037
Bi9 0.00017 -0.00025 0.00295
Bi10 -0.00177 0.00060 0.00088
Bi11 -0.00092 0.00106 0.00003
Bi12 0.00074 -0.00089 -0.00038
Bi13 0.00019 -0.01213 -0.00056
Bi14 -0.00147 -0.00016 0.00276
Bi15 -0.00032 0.00115 0.00038
Bi16 -0.00018 -0.00052 -0.00036

Sb2 moved by -0.00186 0.00000 0.01488
Sb1 -0.00443 0.00008 0.00472
Sb2 0.02109 -0.00009 -0.07383
Er1 0.00151 -0.00009 -0.00010
Er2 0.00135 0.00014 -0.00167
Er3 -0.00746 0.00007 0.00169
Er4 -0.01876 -0.00004 0.02288
Er5 0.00042 -0.00017 0.02111
Er6 0.00039 0.00018 -0.00027
Bi1 0.00375 -0.00010 0.00570
Bi2 0.00036 0.00015 0.00159
Bi3 0.00026 -0.00004 -0.00210
Bi4 0.00058 0.00008 -0.00405
Bi5 -0.00001 0.00019 0.00121
Bi6 -0.00101 -0.00003 -0.00063
Bi7 0.00241 0.00016 0.00042
Bi8 0.00030 -0.00021 -0.00042
Bi9 -0.00022 0.00010 0.00360
Bi10 -0.00126 0.00011 -0.00064
Bi11 -0.00047 -0.00005 0.00193
Bi12 -0.00294 -0.00013 0.00039
Bi13 0.00219 -0.00016 0.00041
Bi14 -0.00176 -0.00006 0.00294
Bi15 0.00580 -0.00006 0.00756
Bi16 -0.00207 -0.00004 0.00756

Sb2 moved by 0.00186 0.00000 -0.01488
Sb1 0.00490 0.00006 -0.00281
Sb2 -0.02220 -0.00026 0.07114
Er1 0.00154 -0.00001 0.00102
Er2 -0.00052 0.00016 0.00024
Er3 0.00837 0.00015 -0.00324
Er4 0.01843 0.00006 -0.02199
Er5 -0.00138 -0.00029 -0.01829
Er6 -0.00148 0.00013 -0.00153
Bi1 -0.00237 -0.00014 -0.00394
Bi2 0.00053 0.00024 -0.00135
Bi3 0.00004 -0.00004 -0.00107
Bi4 -0.00061 0.00010 -0.00397
Bi5 0.00088 0.00003 0.00049
Bi6 -0.00092 -0.00005 -0.00128
Bi7 0.00110 0.00018 -0.00040
Bi8 0.00023 -0.00025 -0.00019
Bi9 0.00049 0.00024 0.00228
Bi10 -0.00218 0.00007 0.00240
Bi11 -0.00130 -0.00004 -0.00177
Bi12 0.00437 -0.00016 -0.00116
Bi13 -0.00186 -0.00021 -0.00153
Bi14 -0.00123 -0.00006 0.00238
Bi15 -0.00662 0.00013 -0.00705
Bi16 0.00179 -0.00001 -0.00836

Sb2 moved by 0.01488 -0.00188 0.00000
Sb1 0.00178 -0.00026 -0.00355
Sb2 -0.09129 0.01141 0.00947
Er1 0.00164 -0.00012 0.00023
Er2 0.00157 0.00003 -0.00048
Er3 0.03462 -0.00439 -0.00004
Er4 0.02322 -0.00433 -0.02017
Er5 0.00128 -0.00055 0.00220
Er6 -0.00319 0.00029 -0.00043
Bi1 0.00266 -0.00058 0.00463
Bi2 0.00502 0.00009 -0.00243
Bi3 -0.00379 -0.00010 -0.00412
Bi4 0.00125 0.00012 -0.00146
Bi5 0.00163 0.00012 0.00053
Bi6 -0.00086 -0.00004 -0.00039
Bi7 0.00672 0.00017 0.00509
Bi8 0.00083 -0.00026 0.00031
Bi9 0.00112 0.00013 0.00273
Bi10 -0.00202 0.00013 0.00167
Bi11 0.00050 0.00012 -0.00245
Bi12 0.00628 -0.00022 -0.00298
Bi13 0.00513 -0.00170 0.00497
Bi14 -0.00124 -0.00008 0.00231
Bi15 0.00850 0.00013 0.00632
Bi16 -0.00137 -0.00009 -0.00196

Sb2 moved by -0.01488 0.00188 0.00000
Sb1 -0.00126 0.00040 0.00545
Sb2 0.09232 -0.01191 -0.01084
Er1 0.00141 0.00003 0.00072
Er2 -0.00078 0.00028 -0.00095
Er3 -0.03544 0.00508 -0.00142
Er4 -0.02406 0.00409 0.02097
Er5 -0.00241 0.00010 -0.00115
Er6 0.00210 0.00002 -0.00135
Bi1 -0.00123 0.00034 -0.00282
Bi2 -0.00424 0.00030 0.00275
Bi3 0.00415 0.00002 0.00099
Bi4 -0.00131 0.00006 -0.00658
Bi5 -0.00076 0.00010 0.00116
Bi6 -0.00107 -0.00003 -0.00152
Bi7 -0.00325 0.00017 -0.00517
Bi8 -0.00030 -0.00020 -0.00092
Bi9 -0.00087 0.00021 0.00314
Bi10 -0.00139 0.00005 0.00009
Bi11 -0.00229 -0.00021 0.00258
Bi12 -0.00474 -0.00006 0.00213
Bi13 -0.00479 0.00128 -0.00603
Bi14 -0.00176 -0.00004 0.00300
Bi15 -0.00906 -0.00010 -0.00549
Bi16 0.00105 0.00004 0.00127

Er1 moved by 0.00000 0.01500 0.00000
Sb1 0.00027 -0.00091 0.00093
Sb2 0.00010 0.00020 -0.00095
Er1 0.00140 -0.05582 0.00016
Er2 0.00043 -0.00069 -0.00069
Er3 0.00044 0.00000 -0.00076
Er4 -0.00063 -0.00023 0.00071
Er5 -0.00053 -0.00034 0.00057
Er6 -0.00053 -0.00210 -0.00091
Bi1 0.00071 -0.00137 0.00094
Bi2 0.00035 0.00294 0.00018
Bi3 0.00015 0.00146 -0.00162
Bi4 0.00005 0.00137 -0.00403
Bi5 0.00061 0.00785 0.00066
Bi6 -0.00063 0.02609 -0.00034
Bi7 0.00175 0.00149 -0.00003
Bi8 0.00024 -0.00087 -0.00033
Bi9 0.00010 -0.00078 0.00296
Bi10 -0.00174 0.00197 0.00092
Bi11 -0.00089 -0.00047 0.00007
Bi12 0.00072 -0.00084 -0.00044
Bi13 0.00016 -0.00035 -0.00054
Bi14 -0.00187 0.02139 0.00253
Bi15 -0.00052 -0.00015 0.00035
Bi16 -0.00016 0.00017 -0.00035

Er1 moved by 0.00000 -0.01500 0.00000
Sb1 0.00023 0.00105 0.00093
Sb2 0.00016 -0.00056 -0.00087
Er1 0.00174 0.05572 0.00039
Er2 0.00040 0.00099 -0.00073
Er3 0.00030 0.00022 -0.00071
Er4 -0.00052 0.00025 0.00071
Er5 -0.00056 -0.00012 0.00058
Er6 -0.00058 0.00241 -0.00090
Bi1 0.00068 0.00112 0.00091
Bi2 0.00050 -0.00255 0.00016
Bi3 0.00013 -0.00154 -0.00156
Bi4 -0.00002 -0.00119 -0.00396
Bi5 0.00055 -0.00763 0.00068
Bi6 -0.00071 -0.02617 -0.00049
Bi7 0.00181 -0.00115 -0.00005
Bi8 0.00022 0.00041 -0.00030
Bi9 0.00014 0.00112 0.00294
Bi10 -0.00170 -0.00179 0.00088
Bi11 -0.00096 0.00038 0.00005
Bi12 0.00074 0.00056 -0.00034
Bi13 0.00011 -0.00003 -0.00059
Bi14 -0.00210 -0.02151 0.00240
Bi15 -0.00043 0.00023 0.00021
Bi16 -0.00014 -0.00023 -0.00036

Er1 moved by -0.00186 0.00000 0.01488
Sb1 0.00105 0.00006 0.00176
Sb2 -0.00014 -0.00018 -0.00150
Er1 0.00294 -0.00014 -0.05316
Er2 0.00299 0.00015 -0.00100
Er3 -0.00083 0.00009 -0.00029
Er4 -0.00085 -0.00002 -0.00089
Er5 -0.00130 -0.00020 0.00257
Er6 -0.00031 0.00017 -0.00170
Bi1 0.00340 -0.00017 -0.00064
Bi2 -0.01486 0.00020 -0.00012
Bi3 -0.00761 -0.00004 0.01314
Bi4 -0.00347 0.00015 -0.00474
Bi5 -0.00567 0.00010 0.01481
Bi6 0.01814 0.00002 0.01656
Bi7 -0.00089 0.00020 0.00261
Bi8 0.00263 -0.00022 0.00549
Bi9 0.00272 0.00009 0.00381
Bi10 -0.00092 0.00014 0.00337
Bi11 -0.00219 -0.00009 -0.00036
Bi12 0.00208 -0.00016 -0.00088
Bi13 -0.00012 -0.00020 -0.00102
Bi14 0.00484 -0.00005 0.00339
Bi15 -0.00031 0.00001 -0.00014
Bi16 -0.00132 0.00007 -0.00106

Er1 moved by 0.00186 0.00000 -0.01488
Sb1 -0.00061 0.00007 0.00011
Sb2 0.00038 -0.00018 -0.00032
Er1 -0.00069 0.00004 0.05390
Er2 -0.00217 0.00015 -0.00036
Er3 0.00159 0.00014 -0.00120
Er4 -0.00032 0.00004 0.00228
Er5 0.00022 -0.00026 -0.00141
Er6 -0.00084 0.00014 -0.00012
Bi1 -0.00192 -0.00008 0.00245
Bi2 0.01592 0.00019 0.00051
Bi3 0.00785 -0.00004 -0.01574
Bi4 0.00327 0.00003 -0.00315
Bi5 0.00701 0.00011 -0.01374
Bi6 -0.01953 -0.00010 -0.01810
Bi7 0.00432 0.00014 -0.00264
Bi8 -0.00238 -0.00024 -0.00641
Bi9 -0.00242 0.00025 0.00204
Bi10 -0.00259 0.00004 -0.00162
Bi11 0.00040 0.00000 0.00049
Bi12 -0.00061 -0.00013 0.00010
Bi13 0.00039 -0.00018 -0.00012
Bi14 -0.00765 -0.00008 0.00195
Bi15 -0.00063 0.00007 0.00071
Bi16 0.00099 -0.00013 0.00037

Er1 moved by 0.01488 -0.00188 0.00000
Sb1 -0.00212 0.00019 0.00198
Sb2 0.00026 -0.00019 -0.00091
Er1 -0.08234 0.00675 -0.00776
Er2 -0.00050 0.00022 0.00116
Er3 0.00185 0.00012 -0.00014
Er4 -0.00065 0.00005 0.00026
Er5 0.00028 -0.00026 -0.00019
Er6 -0.00171 0.00042 -0.00248
Bi1 -0.00021 0.00002 0.00186
Bi2 0.03600 -0.00014 -0.01201
Bi3 -0.01086 -0.00022 -0.00218
Bi4 0.00534 -0.00007 -0.00551
Bi5 0.00441 -0.00087 -0.00581
Bi6 0.01759 -0.00333 0.01323
Bi7 0.00577 0.00002 -0.00164
Bi8 -0.00296 -0.00028 0.01044
Bi9 0.00204 0.00033 0.00093
Bi10 -0.00121 -0.00017 0.00206
Bi11 -0.00156 0.00005 -0.00061
Bi12 0.00171 -0.00005 -0.00043
Bi13 -0.00029 -0.00016 0.00026
Bi14 0.03004 -0.00240 0.00695
Bi15 -0.00064 0.00008 0.00111
Bi16 -0.00023 -0.00008 -0.00058

Er1 moved by -0.01488 0.00188 0.00000
Sb1 0.00267 -0.00005 -0.00010
Sb2 0.00002 -0.00016 -0.00091
Er1 0.08427 -0.00685 0.00940
Er2 0.00138 0.00008 -0.00254
Er3 -0.00107 0.00009 -0.00132
Er4 -0.00052 -0.00003 0.00114
Er5 -0.00142 -0.00020 0.00134
Er6 0.00065 -0.00012 0.00068
Bi1 0.00165 -0.00027 -0.00002
Bi2 -0.03317 0.00055 0.01188
Bi3 0.01116 0.00015 -0.00094
Bi4 -0.00563 0.00025 -0.00236
Bi5 -0.00346 0.00102 0.00723
Bi6 -0.01947 0.00307 -0.01491
Bi7 -0.00228 0.00032 0.00164
Bi8 0.00351 -0.00019 -0.01118
Bi9 -0.00172 0.00002 0.00496
Bi10 -0.00227 0.00035 -0.00025
Bi11 -0.00025 -0.00015 0.00077
Bi12 -0.00026 -0.00023 -0.00037
Bi13 0.00062 -0.00021 -0.00140
Bi14 -0.03402 0.00254 -0.00203
Bi15 -0.00029 0.00000 -0.00057
Bi16 -0.00009 0.00003 -0.00014

Er2 moved by 0.00000 0.01500 0.00000
Sb1 0.00073 0.03290 0.00044
Sb2 0.00010 0.00064 -0.00091
Er1 0.00149 -0.00089 0.00045
Er2 0.00031 -0.07151 -0.00057
Er3 0.00042 -0.00004 -0.00072
Er4 -0.00061 0.00036 0.00067
Er5 -0.00057 -0.00092 0.00059
Er6 -0.00055 -0.00010 -0.00091
Bi1 0.00080 0.01782 0.00140
Bi2 0.00042 0.00189 0.00012
Bi3 0.00017 0.00029 -0.00164
Bi4 -0.00002 -0.00021 -0.00397
Bi5 0.00044 -0.00135 0.00079
Bi6 -0.00144 0.01817 -0.00101
Bi7 0.00173 0.00181 0.00007
Bi8 0.00021 -0.00025 -0.00028
Bi9 0.00015 0.00003 0.00290
Bi10 -0.00172 0.00011 0.00089
Bi11 -0.00087 -0.00089 0.00010
Bi12 0.00074 -0.00019 -0.00040
Bi13 0.00013 -0.00007 -0.00055
Bi14 -0.00148 -0.00004 0.00265
Bi15 -0.00046 0.00027 0.00025
Bi16 -0.00012 0.00216 -0.00037

Er2 moved by 0.00000 -0.01500 0.00000
Sb1 0.00072 -0.03276 0.00042
Sb2 0.00015 -0.00099 -0.00088
Er1 0.00156 0.00079 0.00046
Er2 0.00019 0.07181 -0.00048
Er3 0.00028 0.00026 -0.00077
Er4 -0.00056 -0.00034 0.00071
Er5 -0.00043 0.00046 0.00055
Er6 -0.00057 0.00041 -0.00089
Bi1 0.00081 -0.01806 0.00135
Bi2 0.00033 -0.00149 0.00011
Bi3 0.00018 -0.00037 -0.00159
Bi4 0.00002 0.00039 -0.00404
Bi5 0.00047 0.00156 0.00088
Bi6 -0.00148 -0.01825 -0.00108
Bi7 0.00182 -0.00147 0.00000
Bi8 0.00031 -0.00022 -0.00030
Bi9 0.00012 0.00031 0.00296
Bi10 -0.00177 0.00006 0.00086
Bi11 -0.00093 0.00080 0.00008
Bi12 0.00072 -0.00010 -0.00037
Bi13 0.00014 -0.00031 -0.00060
Bi14 -0.00150 -0.00009 0.00265
Bi15 -0.00049 -0.00020 0.00030
Bi16 -0.00010 -0.00222 -0.00036

Er2 moved by -0.00186 0.00000 0.01488
Sb1 -0.02256 0.00014 0.02252
Sb2 0.00021 -0.00020 -0.00198
Er1 0.00346 -0.00003 0.00006
Er2 0.00706 0.00010 -0.09703
Er3 0.00044 0.00005 0.00697
Er4 0.00172 0.00000 0.00140
Er5 -0.00651 -0.00023 0.00127
Er6 -0.00107 0.00016 -0.00167
Bi1 0.01337 -0.00010 0.02825
Bi2 0.00430 0.00017 0.02597
Bi3 -0.00252 -0.00004 -0.00365
Bi4 0.00002 0.00010 -0.00269
Bi5 -0.00163 0.00020 -0.00467
Bi6 0.00659 -0.00007 0.00422
Bi7 -0.00271 0.00017 0.01119
Bi8 0.00056 -0.00023 -0.00040
Bi9 -0.00185 0.00013 0.00353
Bi10 0.00000 0.00009 0.00003
Bi11 -0.00052 -0.00007 -0.00043
Bi12 -0.00029 -0.00015 0.00029
Bi13 0.00015 -0.00021 0.00006
Bi14 -0.00056 -0.00008 0.00271
Bi15 -0.00048 0.00007 0.00021
Bi16 0.00284 0.00003 0.00384

Er2 moved by 0.00186 0.00000 -0.01488
Sb1 0.02392 0.00000 -0.02116
Sb2 0.00003 -0.00016 0.00015
Er1 -0.00049 -0.00007 0.00085
Er2 -0.00715 0.00021 0.09568
Er3 0.00029 0.00017 -0.00834
Er4 -0.00290 0.00001 0.00002
Er5 0.00547 -0.00023 -0.00014
Er6 -0.00004 0.00015 -0.00013
Bi1 -0.01155 -0.00015 -0.02545
Bi2 -0.00373 0.00023 -0.02687
Bi3 0.00276 -0.00004 0.00041
Bi4 -0.00005 0.00007 -0.00532
Bi5 0.00250 0.00002 0.00633
Bi6 -0.00842 -0.00001 -0.00597
Bi7 0.00606 0.00017 -0.01063
Bi8 0.00001 -0.00023 -0.00020
Bi9 0.00215 0.00021 0.00233
Bi10 -0.00350 0.00009 0.00172
Bi11 -0.00126 -0.00003 0.00058
Bi12 0.00173 -0.00013 -0.00106
Bi13 0.00013 -0.00016 -0.00121
Bi14 -0.00241 -0.00004 0.00262
Bi15 -0.00049 0.00001 0.00035
Bi16 -0.00306 -0.00009 -0.00456

Er2 moved by 0.01488 -0.00188 0.00000
Sb1 0.02369 -0.00425 -0.01481
Sb2 0.00131 -0.00022 0.00016
Er1 0.00057 0.00007 0.00288
Er2 -0.06744 0.00921 -0.00179
Er3 0.00134 0.00014 -0.00400
Er4 -0.00156 -0.00004 0.00275
Er5 0.00621 -0.00018 -0.00356
Er6 -0.00085 0.00015 -0.00084
Bi1 0.00508 -0.00239 0.01172
Bi2 -0.00440 -0.00002 -0.00007
Bi3 0.00923 -0.00006 -0.00781
Bi4 -0.00037 0.00014 -0.00416
Bi5 0.00322 0.00026 -0.00032
Bi6 0.01986 -0.00220 0.01166
Bi7 0.00091 -0.00002 -0.00147
Bi8 -0.00100 -0.00021 -0.00144
Bi9 -0.00221 0.00019 0.00300
Bi10 0.00113 0.00005 0.00041
Bi11 -0.00019 0.00001 -0.00314
Bi12 -0.00003 -0.00012 0.00030
Bi13 -0.00057 -0.00014 0.00035
Bi14 -0.00154 -0.00006 0.00290
Bi15 -0.00095 0.00001 0.00035
Bi16 0.00857 -0.00031 0.00695

Er2 moved by -0.01488 0.00188 0.00000
Sb1 -0.02293 0.00412 0.01615
Sb2 -0.00106 -0.00014 -0.00200
Er1 0.00244 -0.00017 -0.00205
Er2 0.06830 -0.00882 0.00094
Er3 -0.00057 0.00008 0.00256
Er4 0.00041 0.00006 -0.00132
Er5 -0.00711 -0.00028 0.00464
Er6 -0.00026 0.00016 -0.00097
Bi1 -0.00381 0.00208 -0.00987
Bi2 0.00523 0.00041 0.00039
Bi3 -0.00910 -0.00002 0.00467
Bi4 0.00035 0.00004 -0.00383
Bi5 -0.00237 -0.00004 0.00201
Bi6 -0.02275 0.00239 -0.01388
Bi7 0.00263 0.00036 0.00149
Bi8 0.00156 -0.00025 0.00088
Bi9 0.00248 0.00015 0.00284
Bi10 -0.00465 0.00013 0.00133
Bi11 -0.00150 -0.00010 0.00331
Bi12 0.00147 -0.00017 -0.00107
Bi13 0.00084 -0.00023 -0.00147
Bi14 -0.00145 -0.00006 0.00241
Bi15 -0.00002 0.00006 0.00022
Bi16 -0.00815 0.00024 -0.00737

Er3 moved by 0.00000 0.01500 0.00000
Sb1 0.00026 0.00275 0.00097
Sb2 0.00103 0.03787 -0.00090
Er1 0.00156 -0.00016 0.00042
Er2 0.00045 0.00000 -0.00078
Er3 0.00012 -0.07242 -0.00091
Er4 -0.00060 -0.00086 0.00065
Er5 -0.00060 -0.00021 0.00063
Er6 -0.00054 0.00026 -0.00093
Bi1 0.00067 0.00095 0.00097
Bi2 0.00007 0.02062 0.00043
Bi3 0.00020 -0.00012 -0.00167
Bi4 -0.00001 0.00015 -0.00390
Bi5 0.00033 0.00107 0.00086
Bi6 -0.00099 0.00069 -0.00091
Bi7 0.00161 0.00941 -0.00012
Bi8 0.00029 -0.00041 -0.00026
Bi9 0.00013 0.00026 0.00285
Bi10 -0.00182 0.00017 0.00092
Bi11 -0.00088 -0.00004 0.00005
Bi12 0.00075 -0.00019 -0.00042
Bi13 0.00010 -0.00160 -0.00059
Bi14 -0.00150 -0.00003 0.00266
Bi15 -0.00048 0.00178 0.00035
Bi16 -0.00014 0.00008 -0.00035

Er3 moved by 0.00000 -0.01500 0.00000
Sb1 0.00022 -0.00261 0.00089
Sb2 0.00099 -0.03822 -0.00083
Er1 0.00156 0.00006 0.00047
Er2 0.00042 0.00030 -0.00066
Er3 -0.00001 0.07265 -0.00076
Er4 -0.00049 0.00088 0.00072
Er5 -0.00052 -0.00025 0.00058
Er6 -0.00058 0.00005 -0.00088
Bi1 0.00071 -0.00120 0.00087
Bi2 0.00002 -0.02023 0.00044
Bi3 0.00011 0.00004 -0.00151
Bi4 -0.00001 0.00003 -0.00407
Bi5 0.00041 -0.00086 0.00085
Bi6 -0.00099 -0.00076 -0.00097
Bi7 0.00168 -0.00907 -0.00031
Bi8 0.00026 -0.00006 -0.00032
Bi9 0.00014 0.00008 0.00299
Bi10 -0.00168 0.00001 0.00084
Bi11 -0.00095 -0.00005 0.00008
Bi12 0.00070 -0.00010 -0.00036
Bi13 0.00017 0.00123 -0.00058
Bi14 -0.00149 -0.00009 0.00265
Bi15 -0.00050 -0.00170 0.00019
Bi16 -0.00017 -0.00013 -0.00034

Er3 moved by -0.00186 0.00000 0.01488
Sb1 0.00123 0.00002 0.02103
Sb2 -0.00369 -0.00016 0.00213
Er1 0.00194 -0.00008 0.00114
Er2 -0.00298 0.00017 0.00650
Er3 0.02978 0.00003 -0.09560
Er4 -0.00543 0.00006 0.00153
Er5 0.00333 -0.00021 0.00217
Er6 -0.00146 0.00017 0.00074
Bi1 -0.00685 -0.00012 0.03319
Bi2 -0.02491 0.00031 0.01648
Bi3 0.00431 0.00002 -0.00032
Bi4 -0.00289 0.00005 -0.00583
Bi5 0.00011 0.00008 0.00246
Bi6 -0.00142 -0.00009 -0.00018
Bi7 0.01214 0.00020 0.00978
Bi8 0.00035 -0.00021 0.00016
Bi9 0.00060 0.00018 0.00285
Bi10 -0.00278 0.00007 0.00007
Bi11 -0.00068 -0.00005 -0.00027
Bi12 0.00077 -0.00014 -0.00047
Bi13 0.00282 -0.00019 -0.00026
Bi14 -0.00159 -0.00007 0.00282
Bi15 -0.00286 0.00001 -0.00077
Bi16 0.00015 -0.00004 0.00065

Er3 moved by 0.00186 0.00000 -0.01488
Sb1 -0.00066 0.00012 -0.01754
Sb2 0.00368 -0.00019 -0.00386
Er1 0.00114 -0.00001 -0.00017
Er2 0.00382 0.00014 -0.00793
Er3 -0.02846 0.00019 0.09491
Er4 0.00438 -0.00005 -0.00014
Er5 -0.00433 -0.00025 -0.00105
Er6 0.00034 0.00014 -0.00255
Bi1 0.00866 -0.00012 -0.03348
Bi2 0.02509 0.00008 -0.01605
Bi3 -0.00390 -0.00010 -0.00282
Bi4 0.00283 0.00013 -0.00220
Bi5 0.00074 0.00014 -0.00078
Bi6 -0.00053 0.00001 -0.00172
Bi7 -0.00897 0.00013 -0.01020
Bi8 0.00020 -0.00026 -0.00078
Bi9 -0.00034 0.00017 0.00301
Bi10 -0.00069 0.00011 0.00169
Bi11 -0.00115 -0.00004 0.00038
Bi12 0.00067 -0.00014 -0.00031
Bi13 -0.00254 -0.00019 -0.00089
Bi14 -0.00140 -0.00005 0.00251
Bi15 0.00188 0.00006 0.00131
Bi16 -0.00046 -0.00002 -0.00135

Er3 moved by 0.01488 -0.00188 0.00000
Sb1 0.00204 -0.00030 0.00217
Sb2 0.03594 -0.00514 -0.00444
Er1 0.00296 0.00004 -0.00054
Er2 0.00135 0.00024 -0.00052
Er3 -0.08783 0.00932 0.01732
Er4 0.00626 0.00007 -0.00471
Er5 0.00080 -0.00027 0.00433
Er6 0.00056 0.00015 -0.00156
Bi1 -0.00018 -0.00029 -0.00599
Bi2 0.01876 -0.00232 -0.01848
Bi3 0.00125 0.00000 -0.00115
Bi4 0.00014 0.00007 -0.00371
Bi5 0.00627 -0.00008 -0.00119
Bi6 -0.00011 -0.00015 -0.00181
Bi7 0.00703 -0.00087 0.01047
Bi8 0.00153 -0.00023 -0.00031
Bi9 -0.00065 0.00015 0.00250
Bi10 -0.00112 0.00010 0.00089
Bi11 -0.00256 -0.00012 0.00086
Bi12 0.00101 -0.00017 -0.00071
Bi13 -0.00099 -0.00003 -0.00226
Bi14 -0.00106 -0.00004 0.00258
Bi15 0.00723 -0.00013 0.00702
Bi16 0.00137 -0.00002 -0.00075

Er3 moved by -0.01488 0.00188 0.00000
Sb1 -0.00159 0.00043 -0.00042
Sb2 -0.03412 0.00433 0.00263
Er1 0.00002 -0.00013 0.00150
Er2 -0.00057 0.00007 -0.00093
Er3 0.08788 -0.00895 -0.01898
Er4 -0.00709 -0.00005 0.00594
Er5 -0.00190 -0.00019 -0.00312
Er6 -0.00169 0.00017 -0.00025
Bi1 0.00161 0.00005 0.00790
Bi2 -0.01825 0.00293 0.01933
Bi3 -0.00087 -0.00008 -0.00199
Bi4 -0.00019 0.00011 -0.00434
Bi5 -0.00603 0.00030 0.00299
Bi6 -0.00181 0.00008 -0.00008
Bi7 -0.00357 0.00128 -0.01078
Bi8 -0.00100 -0.00024 -0.00031
Bi9 0.00090 0.00019 0.00338
Bi10 -0.00234 0.00007 0.00089
Bi11 0.00076 0.00003 -0.00074
Bi12 0.00041 -0.00012 -0.00008
Bi13 0.00130 -0.00036 0.00115
Bi14 -0.00195 -0.00009 0.00275
Bi15 -0.00820 0.00022 -0.00650
Bi16 -0.00170 -0.00004 0.00007

Er4 moved by 0.00000 0.01500 0.00000
Sb1 0.00023 0.00085 0.00095
Sb2 -0.00039 0.03327 -0.00043
Er1 0.00155 -0.00028 0.00042
Er2 0.00040 0.00050 -0.00071
Er3 0.00026 -0.00076 -0.00067
Er4 -0.00041 -0.07222 0.00047
Er5 -0.00050 -0.00040 0.00063
Er6 -0.00055 -0.00051 -0.00092
Bi1 0.00066 0.00211 0.00091
Bi2 0.00044 0.00044 0.00010
Bi3 0.00020 -0.00007 -0.00158
Bi4 -0.00005 0.00013 -0.00399
Bi5 0.00042 0.00029 0.00090
Bi6 -0.00097 -0.00010 -0.00097
Bi7 0.00181 -0.00059 -0.00004
Bi8 0.00022 -0.00077 -0.00031
Bi9 0.00017 0.00013 0.00295
Bi10 -0.00174 0.00052 0.00091
Bi11 -0.00092 0.00163 0.00003
Bi12 0.00123 0.01816 -0.00026
Bi13 0.00010 -0.00157 -0.00061
Bi14 -0.00152 -0.00018 0.00267
Bi15 -0.00035 0.00164 0.00029
Bi16 -0.00028 0.01776 -0.00076

Er4 moved by 0.00000 -0.01500 0.00000
Sb1 0.00026 -0.00071 0.00092
Sb2 -0.00033 -0.03363 -0.00033
Er1 0.00154 0.00019 0.00047
Er2 0.00042 -0.00020 -0.00070
Er3 0.00037 0.00098 -0.00076
Er4 -0.00045 0.07223 0.00055
Er5 -0.00059 -0.00006 0.00055
Er6 -0.00054 0.00081 -0.00088
Bi1 0.00067 -0.00235 0.00094
Bi2 0.00043 -0.00005 0.00016
Bi3 0.00013 -0.00001 -0.00158
Bi4 0.00003 0.00005 -0.00400
Bi5 0.00042 -0.00007 0.00083
Bi6 -0.00098 0.00002 -0.00093
Bi7 0.00174 0.00093 -0.00004
Bi8 0.00029 0.00030 -0.00027
Bi9 0.00011 0.00021 0.00289
Bi10 -0.00178 -0.00034 0.00092
Bi11 -0.00088 -0.00173 0.00000
Bi12 0.00121 -0.01844 -0.00032
Bi13 0.00012 0.00119 -0.00050
Bi14 -0.00148 0.00006 0.00264
Bi15 -0.00049 -0.00157 0.00029
Bi16 -0.00022 -0.01782 -0.00085

Er4 moved by -0.00186 0.00000 0.01488
Sb1 0.00039 0.00007 0.00037
Sb2 -0.02383 -0.00013 0.02118
Er1 0.00110 -0.00004 -0.00115
Er2 0.00258 0.00014 -0.00005
Er3 -0.00583 0.00008 -0.00004
Er4 0.00700 -0.00003 -0.09464
Er5 -0.00014 -0.00026 0.00795
Er6 0.00182 0.00016 -0.00137
Bi1 0.00342 -0.00010 0.00531
Bi2 0.00045 0.00023 -0.00011
Bi3 0.00233 -0.00002 -0.00190
Bi4 -0.00065 0.00005 -0.00497
Bi5 0.00028 0.00009 0.00132
Bi6 -0.00216 -0.00004 -0.00035
Bi7 0.00222 0.00015 -0.00057
Bi8 0.00060 -0.00027 0.00150
Bi9 -0.00172 0.00018 0.00400
Bi10 -0.00407 0.00010 -0.00169
Bi11 -0.00516 -0.00006 0.01048
Bi12 0.00797 -0.00016 0.00509
Bi13 -0.00177 -0.00014 -0.00564
Bi14 -0.00069 -0.00003 0.00285
Bi15 0.00378 0.00002 0.02665
Bi16 0.01208 0.00002 0.02577

Er4 moved by 0.00186 0.00000 -0.01488
Sb1 0.00011 0.00007 0.00154
Sb2 0.02321 -0.00022 -0.02246
Er1 0.00196 -0.00005 0.00206
Er2 -0.00174 0.00017 -0.00139
Er3 0.00650 0.00014 -0.00139
Er4 -0.00725 0.00005 0.09602
Er5 -0.00097 -0.00020 -0.00689
Er6 -0.00283 0.00015 -0.00042
Bi1 -0.00208 -0.00015 -0.00345
Bi2 0.00043 0.00016 0.00036
Bi3 -0.00201 -0.00006 -0.00125
Bi4 0.00061 0.00012 -0.00306
Bi5 0.00055 0.00012 0.00040
Bi6 0.00022 -0.00004 -0.00155
Bi7 0.00131 0.00019 0.00053
Bi8 -0.00006 -0.00019 -0.00212
Bi9 0.00196 0.00017 0.00186
Bi10 0.00068 0.00008 0.00353
Bi11 0.00356 -0.00003 -0.01092
Bi12 -0.00664 -0.00012 -0.00602
Bi13 0.00201 -0.00024 0.00455
Bi14 -0.00231 -0.00010 0.00247
Bi15 -0.00445 0.00006 -0.02497
Bi16 -0.01279 -0.00008 -0.02744

Er4 moved by 0.01488 -0.00188 0.00000
Sb1 0.00137 0.00006 0.00214
Sb2 0.02363 -0.00431 -0.01626
Er1 0.00146 -0.00007 0.00019
Er2 -0.00058 0.00008 0.00147
Er3 0.00693 0.00017 -0.00476
Er4 -0.06949 0.00901 -0.00107
Er5 0.00053 -0.00021 -0.00265
Er6 -0.00296 0.00025 0.00090
Bi1 0.00890 -0.00039 0.00772
Bi2 0.00012 0.00017 0.00006
Bi3 0.00295 -0.00005 -0.00128
Bi4 -0.00149 0.00007 -0.00571
Bi5 -0.00028 0.00016 0.00168
Bi6 -0.00200 -0.00002 -0.00051
Bi7 0.00262 0.00022 -0.00310
Bi8 0.00040 -0.00016 -0.00133
Bi9 -0.00124 0.00017 0.00447
Bi10 0.00670 0.00006 -0.00585
Bi11 -0.00164 -0.00024 -0.00164
Bi12 0.02352 -0.00254 0.01328
Bi13 0.00297 -0.00003 -0.00171
Bi14 -0.00174 -0.00005 0.00350
Bi15 -0.00501 -0.00018 -0.00012
Bi16 0.00433 -0.00218 0.01058

Er4 moved by -0.01488 0.00188 0.00000
Sb1 -0.00088 0.00008 -0.00022
Sb2 -0.02364 0.00422 0.01501
Er1 0.00161 -0.00003 0.00073
Er2 0.00140 0.00022 -0.00291
Er3 -0.00642 0.00005 0.00339
Er4 0.06833 -0.00907 0.00189
Er5 -0.00167 -0.00025 0.00379
Er6 0.00190 0.00006 -0.00261
Bi1 -0.00821 0.00015 -0.00616
Bi2 0.00077 0.00023 0.00019
Bi3 -0.00259 -0.00003 -0.00184
Bi4 0.00145 0.00011 -0.00232
Bi5 0.00112 0.00005 0.00002
Bi6 0.00004 -0.00005 -0.00140
Bi7 0.00082 0.00012 0.00303
Bi8 0.00013 -0.00031 0.00073
Bi9 0.00151 0.00017 0.00137
Bi10 -0.01002 0.00012 0.00758
Bi11 -0.00015 0.00014 0.00171
Bi12 -0.02112 0.00199 -0.01372
Bi13 -0.00271 -0.00035 0.00058
Bi14 -0.00124 -0.00007 0.00182
Bi15 0.00409 0.00025 0.00062
Bi16 -0.00450 0.00219 -0.01129

Er5 moved by 0.00000 0.01500 0.00000
Sb1 -0.00059 0.03713 0.00089
Sb2 0.00014 0.00253 -0.00082
Er1 0.00150 -0.00016 0.00049
Er2 0.00034 -0.00054 -0.00070
Er3 0.00034 0.00013 -0.00074
Er4 -0.00060 -0.00016 0.00068
Er5 -0.00030 -0.07200 0.00058
Er6 -0.00057 -0.00001 -0.00088
Bi1 0.00073 -0.00015 0.00088
Bi2 0.00052 0.00196 0.00016
Bi3 0.00008 -0.00003 -0.00157
Bi4 -0.00002 0.00021 -0.00409
Bi5 0.00036 -0.00142 0.00085
Bi6 -0.00093 -0.00007 -0.00098
Bi7 0.00181 0.00028 -0.00001
Bi8 0.00028 -0.00021 -0.00029
Bi9 0.00015 0.00023 0.00299
Bi10 -0.00165 0.00020 0.00079
Bi11 -0.00083 0.00921 0.00035
Bi12 0.00071 0.00057 -0.00035
Bi13 0.00017 0.00038 -0.00053
Bi14 -0.00149 0.00000 0.00268
Bi15 0.00000 0.02073 -0.00009
Bi16 -0.00014 0.00120 -0.00028

Er5 moved by 0.00000 -0.01500 0.00000
Sb1 -0.00066 -0.03700 0.00093
Sb2 0.00012 -0.00288 -0.00094
Er1 0.00159 0.00006 0.00043
Er2 0.00042 0.00084 -0.00069
Er3 0.00041 0.00009 -0.00077
Er4 -0.00061 0.00018 0.00074
Er5 -0.00024 0.07153 0.00080
Er6 -0.00060 0.00032 -0.00088
Bi1 0.00070 -0.00010 0.00095
Bi2 0.00039 -0.00157 0.00011
Bi3 0.00026 -0.00005 -0.00160
Bi4 -0.00003 -0.00004 -0.00392
Bi5 0.00049 0.00164 0.00088
Bi6 -0.00101 -0.00001 -0.00090
Bi7 0.00175 0.00007 -0.00002
Bi8 0.00024 -0.00025 -0.00030
Bi9 0.00014 0.00011 0.00286
Bi10 -0.00183 -0.00002 0.00098
Bi11 -0.00072 -0.00931 0.00019
Bi12 0.00076 -0.00085 -0.00045
Bi13 0.00020 -0.00076 -0.00062
Bi14 -0.00150 -0.00012 0.00261
Bi15 -0.00013 -0.02065 0.00003
Bi16 -0.00012 -0.00125 -0.00043

Er5 moved by -0.00186 0.00000 0.01488
Sb1 -0.00327 0.00012 0.00419
Sb2 0.00151 -0.00027 0.01806
Er1 0.00066 -0.00005 0.00243
Er2 -0.00458 0.00018 0.00014
Er3 0.00387 0.00014 0.00086
Er4 -0.00395 0.00004 0.00766
Er5 0.02822 -0.00033 -0.09555
Er6 -0.00060 0.00018 -0.00009
Bi1 0.00119 -0.00014 0.00169
Bi2 -0.00188 0.00018 -0.00107
Bi3 -0.00096 -0.00003 -0.00206
Bi4 0.00005 0.00011 -0.00383
Bi5 0.00323 0.00013 0.00123
Bi6 -0.00095 -0.00006 -0.00114
Bi7 0.00204 0.00017 -0.00037
Bi8 -0.00233 -0.00017 -0.00259
Bi9 0.00064 0.00014 0.00297
Bi10 0.00225 0.00009 0.00201
Bi11 0.00960 0.00002 0.01059
Bi12 0.00021 -0.00019 0.00036
Bi13 -0.00019 -0.00025 0.00044
Bi14 -0.00144 -0.00014 0.00341
Bi15 -0.02510 0.00014 0.01607
Bi16 -0.00822 -0.00001 0.03460

Er5 moved by 0.00186 0.00000 -0.01488
Sb1 0.00402 0.00002 -0.00236
Sb2 -0.00136 -0.00008 -0.02148
Er1 0.00240 -0.00004 -0.00152
Er2 0.00528 0.00013 -0.00155
Er3 -0.00325 0.00008 -0.00229
Er4 0.00276 -0.00002 -0.00624
Er5 -0.02989 -0.00013 0.09594
Er6 -0.00050 0.00013 -0.00176
Bi1 0.00023 -0.00010 0.00015
Bi2 0.00278 0.00022 0.00135
Bi3 0.00125 -0.00005 -0.00111
Bi4 -0.00008 0.00007 -0.00420
Bi5 -0.00239 0.00009 0.00049
Bi6 -0.00098 -0.00002 -0.00076
Bi7 0.00152 0.00017 0.00037
Bi8 0.00289 -0.00030 0.00200
Bi9 -0.00035 0.00020 0.00291
Bi10 -0.00582 0.00008 -0.00027
Bi11 -0.01103 -0.00011 -0.01007
Bi12 0.00124 -0.00010 -0.00114
Bi13 0.00045 -0.00013 -0.00155
Bi14 -0.00153 0.00002 0.00193
Bi15 0.02485 -0.00006 -0.01568
Bi16 0.00752 -0.00004 -0.03316

Er5 moved by 0.01488 -0.00188 0.00000
Sb1 0.03410 -0.00430 -0.00300
Sb2 0.00198 -0.00058 0.00028
Er1 0.00239 -0.00002 -0.00020
Er2 0.00691 0.00017 -0.00578
Er3 0.00170 0.00007 0.00325
Er4 0.00055 0.00008 0.00127
Er5 -0.08641 0.00864 0.01898
Er6 0.00110 0.00020 -0.00190
Bi1 0.00224 -0.00009 0.00023
Bi2 0.00803 0.00000 0.00724
Bi3 0.00071 -0.00004 -0.00165
Bi4 0.00127 0.00012 -0.00309
Bi5 -0.00119 0.00027 -0.00119
Bi6 -0.00089 -0.00003 -0.00137
Bi7 0.00031 0.00013 0.00106
Bi8 0.00102 -0.00026 -0.00038
Bi9 -0.00060 0.00016 0.00246
Bi10 -0.00093 0.00010 0.00136
Bi11 0.00443 -0.00119 0.01078
Bi12 0.00179 -0.00026 -0.00146
Bi13 0.00658 -0.00032 -0.00289
Bi14 -0.00165 -0.00004 0.00243
Bi15 0.01752 -0.00260 -0.01871
Bi16 -0.00096 -0.00020 -0.00771

Er5 moved by -0.01488 0.00188 0.00000
Sb1 -0.03515 0.00489 0.00490
Sb2 -0.00168 0.00023 -0.00195
Er1 0.00068 -0.00008 0.00112
Er2 -0.00641 0.00013 0.00454
Er3 -0.00100 0.00015 -0.00474
Er4 -0.00167 -0.00006 0.00016
Er5 0.08595 -0.00924 -0.01761
Er6 -0.00211 0.00010 0.00004
Bi1 -0.00080 -0.00015 0.00159
Bi2 -0.00715 0.00038 -0.00696
Bi3 -0.00041 -0.00004 -0.00152
Bi4 -0.00129 0.00006 -0.00489
Bi5 0.00199 -0.00005 0.00288
Bi6 -0.00101 -0.00005 -0.00051
Bi7 0.00324 0.00021 -0.00106
Bi8 -0.00045 -0.00020 -0.00019
Bi9 0.00089 0.00018 0.00340
Bi10 -0.00264 0.00008 0.00038
Bi11 -0.00615 0.00103 -0.01037
Bi12 -0.00035 -0.00003 0.00067
Bi13 -0.00572 -0.00006 0.00165
Bi14 -0.00132 -0.00008 0.00288
Bi15 -0.01809 0.00246 0.01866
Bi16 0.00065 0.00014 0.00694

Er6 moved by 0.00000 0.01500 0.00000
Sb1 0.00018 0.00068 0.00092
Sb2 0.00013 -0.00118 -0.00086
Er1 0.00151 -0.00231 0.00047
Er2 0.00036 -0.00010 -0.00072
Er3 0.00036 0.00021 -0.00071
Er4 -0.00055 -0.00065 0.00071
Er5 -0.00053 -0.00040 0.00062
Er6 -0.00073 -0.06001 -0.00067
Bi1 0.00074 0.00015 0.00089
Bi2 0.00045 -0.00037 0.00015
Bi3 0.00009 0.00090 -0.00153
Bi4 -0.00010 0.00134 -0.00404
Bi5 0.00043 0.00066 0.00082
Bi6 -0.00098 -0.00035 -0.00100
Bi7 0.00178 -0.00035 0.00001
Bi8 0.00024 0.00257 -0.00036
Bi9 0.00024 -0.00237 0.00299
Bi10 -0.00171 0.00137 0.00087
Bi11 -0.00096 0.00103 0.00008
Bi12 0.00040 0.02723 -0.00092
Bi13 0.00006 0.00741 -0.00045
Bi14 -0.00080 0.02273 0.00287
Bi15 -0.00047 0.00306 0.00019
Bi16 -0.00015 -0.00126 -0.00035

Er6 moved by 0.00000 -0.01500 0.00000
Sb1 0.00031 -0.00054 0.00098
Sb2 0.00011 0.00083 -0.00092
Er1 0.00154 0.00221 0.00044
Er2 0.00044 0.00040 -0.00072
Er3 0.00036 0.00001 -0.00074
Er4 -0.00058 0.00067 0.00070
Er5 -0.00059 -0.00006 0.00055
Er6 -0.00054 0.06032 -0.00056
Bi1 0.00067 -0.00040 0.00095
Bi2 0.00041 0.00077 0.00010
Bi3 0.00017 -0.00098 -0.00164
Bi4 0.00008 -0.00117 -0.00395
Bi5 0.00041 -0.00044 0.00086
Bi6 -0.00097 0.00027 -0.00091
Bi7 0.00179 0.00069 -0.00003
Bi8 0.00031 -0.00304 -0.00023
Bi9 0.00009 0.00271 0.00289
Bi10 -0.00181 -0.00120 0.00093
Bi11 -0.00086 -0.00112 0.00010
Bi12 0.00037 -0.02751 -0.00103
Bi13 -0.00002 -0.00779 -0.00035
Bi14 -0.00105 -0.02285 0.00266
Bi15 -0.00049 -0.00298 0.00026
Bi16 -0.00014 0.00121 -0.00037

Er6 moved by -0.00186 0.00000 0.01488
Sb1 -0.00020 0.00007 0.00035
Sb2 0.00094 -0.00014 -0.00029
Er1 0.00011 -0.00006 -0.00054
Er2 0.00051 0.00014 -0.00140
Er3 -0.00045 0.00008 0.00093
Er4 0.00147 -0.00001 0.00017
Er5 -0.00174 -0.00023 0.00129
Er6 0.00641 0.00012 -0.05560
Bi1 -0.00013 -0.00007 0.00031
Bi2 0.00094 0.00018 -0.00039
Bi3 0.00188 -0.00004 -0.00089
Bi4 0.00289 0.00008 -0.00002
Bi5 -0.00005 0.00015 0.00028
Bi6 -0.00017 -0.00002 -0.00046
Bi7 0.00073 0.00015 -0.00026
Bi8 -0.00433 -0.00028 0.00350
Bi9 -0.00086 0.00021 0.00132
Bi10 -0.00819 0.00009 0.01468
Bi11 -0.00312 -0.00002 0.00188
Bi12 0.01988 -0.00009 0.01839
Bi13 -0.00652 -0.00018 0.01408
Bi14 0.00479 -0.00007 0.00341
Bi15 -0.01665 -0.00003 0.00086
Bi16 0.00183 -0.00004 -0.00161

Er6 moved by 0.00186 0.00000 -0.01488
Sb1 0.00071 0.00007 0.00155
Sb2 -0.00065 -0.00022 -0.00152
Er1 0.00298 -0.00004 0.00146
Er2 0.00031 0.00016 -0.00002
Er3 0.00115 0.00014 -0.00238
Er4 -0.00264 0.00002 0.00118
Er5 0.00060 -0.00023 -0.00010
Er6 -0.00668 0.00020 0.05413
Bi1 0.00157 -0.00018 0.00152
Bi2 -0.00009 0.00021 0.00063
Bi3 -0.00154 -0.00004 -0.00225
Bi4 -0.00272 0.00010 -0.00772
Bi5 0.00090 0.00007 0.00143
Bi6 -0.00179 -0.00006 -0.00144
Bi7 0.00279 0.00019 0.00025
Bi8 0.00510 -0.00019 -0.00422
Bi9 0.00115 0.00013 0.00456
Bi10 0.00474 0.00009 -0.01347
Bi11 0.00144 -0.00007 -0.00176
Bi12 -0.01902 -0.00019 -0.01958
Bi13 0.00633 -0.00020 -0.01460
Bi14 -0.00797 -0.00006 0.00186
Bi15 0.01551 0.00010 -0.00046
Bi16 -0.00219 -0.00001 0.00092

Er6 moved by 0.01488 -0.00188 0.00000
Sb1 0.00010 -0.00003 0.00084
Sb2 -0.00255 -0.00004 -0.00031
Er1 0.00034 0.00026 0.00057
Er2 0.00013 0.00019 -0.00126
Er3 0.00152 0.00012 -0.00148
Er4 -0.00305 0.00009 0.00270
Er5 0.00103 -0.00019 0.00072
Er6 -0.08950 0.00759 -0.00576
Bi1 0.00091 -0.00018 0.00101
Bi2 0.00073 0.00025 0.00074
Bi3 -0.00079 -0.00019 -0.00198
Bi4 0.00083 -0.00009 0.00124
Bi5 -0.00011 -0.00001 0.00145
Bi6 0.00001 -0.00002 -0.00127
Bi7 0.00141 0.00028 -0.00065
Bi8 0.00686 -0.00051 -0.01021
Bi9 0.00200 0.00044 0.00148
Bi10 -0.01109 -0.00006 0.00108
Bi11 0.00272 -0.00017 -0.00151
Bi12 0.02026 -0.00343 0.01515
Bi13 0.00326 -0.00109 -0.00680
Bi14 0.03169 -0.00299 0.01489
Bi15 0.03436 -0.00034 -0.01151
Bi16 -0.00106 0.00011 0.00088

Er6 moved by -0.01488 0.00188 0.00000
Sb1 0.00036 0.00017 0.00106
Sb2 0.00273 -0.00031 -0.00150
Er1 0.00269 -0.00035 0.00034
Er2 0.00071 0.00011 -0.00016
Er3 -0.00074 0.00011 0.00004
Er4 0.00181 -0.00007 -0.00134
Er5 -0.00217 -0.00026 0.00043
Er6 0.08919 -0.00725 0.00346
Bi1 0.00053 -0.00007 0.00085
Bi2 0.00012 0.00014 -0.00047
Bi3 0.00113 0.00011 -0.00118
Bi4 -0.00087 0.00027 -0.00923
Bi5 0.00087 0.00022 0.00025
Bi6 -0.00197 -0.00006 -0.00063
Bi7 0.00214 0.00006 0.00060
Bi8 -0.00593 0.00004 0.00934
Bi9 -0.00176 -0.00009 0.00441
Bi10 0.00762 0.00024 0.00063
Bi11 -0.00448 0.00008 0.00161
Bi12 -0.01887 0.00335 -0.01615
Bi13 -0.00309 0.00079 0.00591
Bi14 -0.03350 0.00256 -0.00919
Bi15 -0.03725 0.00039 0.01251
Bi16 0.00074 -0.00017 -0.00157

Bi1 moved by 0.00000 0.01500 0.00000
Sb1 0.00026 0.00072 0.00094
Sb2 0.00015 0.00347 -0.00087
Er1 0.00152 -0.00129 0.00041
Er2 0.00026 0.01809 -0.00115
Er3 0.00029 0.00118 -0.00086
Er4 -0.00057 0.00224 0.00074
Er5 -0.00055 -0.00025 0.00055
Er6 -0.00056 0.00043 -0.00086
Bi1 0.00141 -0.08600 0.00112
Bi2 0.00041 -0.00097 0.00013
Bi3 0.00013 -0.00103 -0.00157
Bi4 -0.00002 0.00015 -0.00402
Bi5 0.00046 0.00488 0.00094
Bi6 -0.00095 0.00099 -0.00093
Bi7 0.00091 0.04309 0.00039
Bi8 0.00026 -0.00054 -0.00028
Bi9 0.00013 0.00036 0.00295
Bi10 -0.00169 0.00038 0.00085
Bi11 -0.00094 0.00533 0.00015
Bi12 0.00071 -0.00063 -0.00038
Bi13 0.00015 0.00007 -0.00064
Bi14 -0.00150 0.00001 0.00263
Bi15 -0.00049 -0.00068 0.00019
Bi16 0.00020 0.01001 -0.00046

Bi1 moved by 0.00000 -0.01500 0.00000
Sb1 0.00023 -0.00059 0.00099
Sb2 0.00017 -0.00382 -0.00091
Er1 0.00154 0.00120 0.00051
Er2 0.00025 -0.01779 -0.00120
Er3 0.00036 -0.00096 -0.00085
Er4 -0.00059 -0.00222 0.00068
Er5 -0.00060 -0.00020 0.00059
Er6 -0.00053 -0.00012 -0.00097
Bi1 0.00151 0.08576 0.00109
Bi2 0.00045 0.00137 0.00010
Bi3 0.00023 0.00095 -0.00158
Bi4 -0.00001 0.00003 -0.00399
Bi5 0.00038 -0.00467 0.00082
Bi6 -0.00099 -0.00107 -0.00095
Bi7 0.00079 -0.04275 0.00044
Bi8 0.00026 0.00008 -0.00032
Bi9 0.00013 -0.00002 0.00290
Bi10 -0.00175 -0.00020 0.00091
Bi11 -0.00081 -0.00542 -0.00007
Bi12 0.00072 0.00034 -0.00040
Bi13 0.00014 -0.00044 -0.00044
Bi14 -0.00149 -0.00014 0.00268
Bi15 -0.00050 0.00076 0.00034
Bi16 0.00009 -0.01007 -0.00038

Bi1 moved by -0.00186 0.00000 0.01488
Sb1 -0.00096 0.00006 0.00862
Sb2 0.00361 -0.00014 0.00397
Er1 0.00258 -0.00003 -0.00130
Er2 0.01046 0.00018 0.02538
Er3 -0.00669 0.00017 0.03378
Er4 0.00536 -0.00001 0.00544
Er5 -0.00141 -0.00027 0.00118
Er6 -0.00050 0.00012 -0.00140
Bi1 0.02557 -0.00010 -0.09383
Bi2 -0.00193 0.00019 0.00068
Bi3 -0.00391 -0.00005 -0.00505
Bi4 0.00222 0.00013 -0.00190
Bi5 -0.00036 0.00002 0.00539
Bi6 0.00137 0.00000 0.00127
Bi7 -0.02007 0.00015 0.00862
Bi8 0.00045 -0.00022 -0.00072
Bi9 -0.00014 0.00016 0.00342
Bi10 -0.00118 0.00012 0.00168
Bi11 -0.00408 -0.00002 0.00228
Bi12 0.00084 -0.00016 -0.00051
Bi13 -0.00024 -0.00023 -0.00006
Bi14 -0.00186 -0.00005 0.00315
Bi15 -0.00120 0.00006 0.00012
Bi16 -0.00793 -0.00008 -0.00022

Bi1 moved by 0.00186 0.00000 -0.01488
Sb1 0.00149 0.00008 -0.00680
Sb2 -0.00336 -0.00021 -0.00578
Er1 0.00047 -0.00006 0.00220
Er2 -0.01004 0.00013 -0.02776
Er3 0.00696 0.00005 -0.03312
Er4 -0.00637 0.00002 -0.00410
Er5 0.00035 -0.00019 -0.00002
Er6 -0.00061 0.00019 -0.00041
Bi1 -0.02328 -0.00015 0.09486
Bi2 0.00279 0.00020 -0.00044
Bi3 0.00414 -0.00003 0.00185
Bi4 -0.00223 0.00005 -0.00608
Bi5 0.00118 0.00019 -0.00370
Bi6 -0.00332 -0.00008 -0.00317
Bi7 0.02332 0.00019 -0.00883
Bi8 0.00010 -0.00024 0.00011
Bi9 0.00041 0.00018 0.00245
Bi10 -0.00230 0.00006 0.00006
Bi11 0.00228 -0.00008 -0.00211
Bi12 0.00059 -0.00012 -0.00027
Bi13 0.00054 -0.00015 -0.00112
Bi14 -0.00112 -0.00007 0.00219
Bi15 0.00028 0.00002 0.00045
Bi16 0.00774 0.00002 -0.00044

Bi1 moved by 0.01488 -0.00188 0.00000
Sb1 -0.00089 0.00002 -0.00128
Sb2 0.00205 -0.00063 0.00236
Er1 0.00059 0.00012 0.00301
Er2 0.00492 -0.00206 0.01230
Er3 -0.00052 -0.00004 -0.00859
Er4 0.00831 -0.00027 0.00469
Er5 0.00098 -0.00021 0.00126
Er6 -0.00035 0.00016 -0.00175
Bi1 -0.09240 0.01037 0.01325
Bi2 0.00140 0.00028 0.00082
Bi3 0.00034 0.00010 -0.00013
Bi4 0.00039 0.00008 -0.00349
Bi5 0.00093 -0.00045 -0.00366
Bi6 0.00221 -0.00016 -0.00033
Bi7 0.05409 -0.00494 -0.01433
Bi8 0.00056 -0.00021 -0.00055
Bi9 0.00058 0.00014 0.00310
Bi10 -0.00332 0.00004 0.00021
Bi11 0.00638 -0.00075 -0.00321
Bi12 0.00131 -0.00008 -0.00009
Bi13 0.00041 -0.00029 0.00091
Bi14 -0.00117 -0.00008 0.00255
Bi15 -0.00116 0.00017 -0.00068
Bi16 0.01433 -0.00130 -0.00639

Bi1 moved by -0.01488 0.00188 0.00000
Sb1 0.00136 0.00012 0.00321
Sb2 -0.00184 0.00027 -0.00424
Er1 0.00245 -0.00022 -0.00209
Er2 -0.00396 0.00243 -0.01370
Er3 0.00127 0.00026 0.00714
Er4 -0.00880 0.00029 -0.00294
Er5 -0.00205 -0.00025 -0.00008
Er6 -0.00074 0.00015 -0.00008
Bi1 0.09401 -0.01100 -0.01229
Bi2 -0.00053 0.00011 -0.00057
Bi3 0.00000 -0.00018 -0.00295
Bi4 -0.00045 0.00010 -0.00456
Bi5 -0.00010 0.00069 0.00540
Bi6 -0.00419 0.00008 -0.00162
Bi7 -0.05218 0.00573 0.01513
Bi8 -0.00003 -0.00025 -0.00005
Bi9 -0.00030 0.00020 0.00276
Bi10 -0.00018 0.00013 0.00155
Bi11 -0.00800 0.00064 0.00326
Bi12 0.00014 -0.00020 -0.00068
Bi13 -0.00014 -0.00008 -0.00200
Bi14 -0.00181 -0.00004 0.00277
Bi15 0.00020 -0.00009 0.00124
Bi16 -0.01412 0.00109 0.00541

Bi2 moved by 0.00000 0.01500 0.00000
Sb1 0.00028 -0.00049 0.00103
Sb2 0.00010 0.00048 -0.00094
Er1 0.00161 0.00270 0.00034
Er2 0.00041 0.00184 -0.00075
Er3 0.00068 0.02053 -0.00098
Er4 -0.00058 0.00026 0.00074
Er5 -0.00049 0.00154 0.00054
Er6 -0.00057 -0.00042 -0.00092
Bi1 0.00066 -0.00129 0.00088
Bi2 0.00058 -0.05542 0.00084
Bi3 0.00003 -0.00039 -0.00159
Bi4 0.00006 0.00012 -0.00399
Bi5 -0.00004 0.02635 0.00042
Bi6 -0.00095 0.00321 -0.00091
Bi7 0.00182 0.00145 0.00001
Bi8 0.00014 0.00075 -0.00032
Bi9 0.00018 0.00150 0.00294
Bi10 -0.00170 -0.00059 0.00093
Bi11 -0.00098 -0.00022 0.00008
Bi12 0.00076 0.00032 -0.00043
Bi13 0.00008 -0.00028 -0.00056
Bi14 -0.00147 -0.00063 0.00267
Bi15 -0.00051 -0.00052 0.00029
Bi16 -0.00011 -0.00079 -0.00033

Bi2 moved by 0.00000 -0.01500 0.00000
Sb1 0.00036 0.00062 0.00118
Sb2 0.00014 -0.00083 -0.00084
Er1 0.00163 -0.00279 0.00033
Er2 0.00042 -0.00153 -0.00069
Er3 0.00082 -0.02031 -0.00120
Er4 -0.00059 -0.00024 0.00066
Er5 -0.00055 -0.00200 0.00057
Er6 -0.00054 0.00072 -0.00088
Bi1 0.00079 0.00105 0.00092
Bi2 0.00068 0.05582 0.00099
Bi3 0.00015 0.00031 -0.00154
Bi4 -0.00005 0.00006 -0.00403
Bi5 -0.00047 -0.02614 0.00019
Bi6 -0.00100 -0.00329 -0.00090
Bi7 0.00164 -0.00111 0.00011
Bi8 0.00036 -0.00122 -0.00031
Bi9 0.00012 -0.00116 0.00293
Bi10 -0.00170 0.00077 0.00090
Bi11 -0.00088 0.00013 0.00000
Bi12 0.00068 -0.00060 -0.00036
Bi13 0.00019 -0.00010 -0.00058
Bi14 -0.00152 0.00051 0.00267
Bi15 -0.00047 0.00060 0.00027
Bi16 -0.00024 0.00074 -0.00038

Bi2 moved by -0.00186 0.00000 0.01488
Sb1 0.00505 0.00005 0.00879
Sb2 -0.00307 -0.00018 0.00020
Er1 -0.01490 -0.00004 0.00001
Er2 0.00092 0.00015 0.02583
Er3 -0.02054 0.00010 0.01588
Er4 -0.00060 -0.00002 0.00045
Er5 0.00564 -0.00021 0.00043
Er6 0.00001 0.00018 -0.00142
Bi1 0.00132 -0.00010 0.00183
Bi2 0.01996 0.00013 -0.09915
Bi3 -0.00057 -0.00006 -0.00066
Bi4 0.00113 0.00004 -0.00399
Bi5 0.02042 0.00020 0.03047
Bi6 -0.00739 -0.00009 0.00615
Bi7 -0.00006 0.00023 0.01005
Bi8 0.00046 -0.00021 -0.00171
Bi9 -0.00036 0.00017 0.00334
Bi10 -0.00006 0.00011 0.00232
Bi11 -0.00221 0.00000 -0.00130
Bi12 0.00017 -0.00015 -0.00090
Bi13 -0.00070 -0.00021 -0.00021
Bi14 -0.00244 -0.00004 0.00288
Bi15 -0.00108 0.00005 0.00094
Bi16 -0.00110 -0.00009 -0.00024

Bi2 moved by 0.00186 0.00000 -0.01488
Sb1 -0.00446 0.00009 -0.00685
Sb2 0.00326 -0.00018 -0.00197
Er1 0.01763 -0.00006 0.00086
Er2 0.00016 0.00016 -0.02610
Er3 0.02190 0.00012 -0.01759
Er4 -0.00054 0.00004 0.00094
Er5 -0.00667 -0.00024 0.00073
Er6 -0.00113 0.00013 -0.00041
Bi1 0.00017 -0.00014 -0.00003
Bi2 -0.01918 0.00027 0.09891
Bi3 0.00077 -0.00002 -0.00248
Bi4 -0.00110 0.00013 -0.00408
Bi5 -0.02018 0.00001 -0.02900
Bi6 0.00544 0.00001 -0.00801
Bi7 0.00352 0.00011 -0.01030
Bi8 0.00016 -0.00025 0.00111
Bi9 0.00066 0.00017 0.00257
Bi10 -0.00343 0.00007 -0.00060
Bi11 0.00042 -0.00009 0.00144
Bi12 0.00126 -0.00013 0.00014
Bi13 0.00096 -0.00017 -0.00093
Bi14 -0.00052 -0.00008 0.00246
Bi15 0.00013 0.00003 -0.00038
Bi16 0.00079 0.00004 -0.00044

Bi2 moved by 0.01488 -0.00188 0.00000
Sb1 0.00931 0.00006 0.00811
Sb2 0.00480 -0.00020 -0.00042
Er1 0.03512 -0.00047 -0.01039
Er2 -0.00437 -0.00002 0.00265
Er3 0.01907 -0.00253 -0.02370
Er4 -0.00089 -0.00002 0.00067
Er5 0.00705 -0.00038 -0.00080
Er6 -0.00024 0.00025 -0.00036
Bi1 0.00169 0.00000 -0.00134
Bi2 -0.09009 0.00705 0.00870
Bi3 0.00100 0.00003 -0.00068
Bi4 -0.00005 0.00008 -0.00401
Bi5 0.02150 -0.00292 0.02189
Bi6 0.00054 -0.00044 -0.00604
Bi7 -0.00291 0.00001 0.00340
Bi8 0.00216 -0.00034 -0.00212
Bi9 0.00088 0.00003 0.00263
Bi10 -0.00135 0.00013 0.00279
Bi11 -0.00251 -0.00009 -0.00148
Bi12 0.00105 -0.00020 -0.00099
Bi13 -0.00004 -0.00014 -0.00106
Bi14 -0.00034 -0.00002 0.00392
Bi15 -0.00044 0.00002 -0.00022
Bi16 -0.00093 0.00012 -0.00116

Bi2 moved by -0.01488 0.00188 0.00000
Sb1 -0.00836 0.00005 -0.00585
Sb2 -0.00447 -0.00016 -0.00143
Er1 -0.03403 0.00035 0.01176
Er2 0.00525 0.00031 -0.00417
Er3 -0.01796 0.00253 0.02169
Er4 -0.00025 0.00004 0.00073
Er5 -0.00813 -0.00007 0.00195
Er6 -0.00086 0.00006 -0.00147
Bi1 -0.00025 -0.00025 0.00314
Bi2 0.09227 -0.00674 -0.00768
Bi3 -0.00082 -0.00011 -0.00244
Bi4 0.00005 0.00010 -0.00402
Bi5 -0.02101 0.00347 -0.02106
Bi6 -0.00239 0.00037 0.00412
Bi7 0.00642 0.00033 -0.00335
Bi8 -0.00163 -0.00012 0.00152
Bi9 -0.00054 0.00031 0.00325
Bi10 -0.00213 0.00004 -0.00100
Bi11 0.00071 0.00001 0.00161
Bi12 0.00039 -0.00009 0.00021
Bi13 0.00028 -0.00024 -0.00008
Bi14 -0.00266 -0.00010 0.00137
Bi15 -0.00048 0.00005 0.00078
Bi16 0.00059 -0.00016 0.00044

Bi3 moved by 0.00000 0.01500 0.00000
Sb1 0.00024 -0.00025 0.00090
Sb2 0.00014 0.00025 -0.00091
Er1 0.00163 0.00145 0.00051
Er2 0.00034 0.00048 -0.00076
Er3 0.00038 0.00003 -0.00066
Er4 -0.00061 -0.00002 0.00072
Er5 -0.00058 -0.00022 0.00058
Er6 -0.00055 0.00110 -0.00089
Bi1 0.00071 -0.00111 0.00092
Bi2 0.00048 -0.00015 0.00009
Bi3 -0.00041 -0.02163 -0.00103
Bi4 0.00001 -0.00096 -0.00398
Bi5 0.00044 -0.00078 0.00079
Bi6 -0.00055 0.02454 -0.00143
Bi7 0.00179 0.00165 -0.00005
Bi8 0.00026 -0.00054 -0.00029
Bi9 0.00019 -0.00465 0.00282
Bi10 -0.00182 0.00508 0.00098
Bi11 -0.00091 -0.00026 -0.00002
Bi12 0.00078 -0.00326 -0.00041
Bi13 0.00019 0.00005 -0.00057
Bi14 -0.00148 -0.00005 0.00269
Bi15 -0.00055 -0.00111 0.00034
Bi16 -0.00013 0.00035 -0.00035

Bi3 moved by 0.00000 -0.01500 0.00000
Sb1 0.00027 0.00039 0.00096
Sb2 0.00015 -0.00060 -0.00090
Er1 0.00162 -0.00155 0.00050
Er2 0.00030 -0.00017 -0.00077
Er3 0.00032 0.00019 -0.00079
Er4 -0.00058 0.00004 0.00068
Er5 -0.00058 -0.00024 0.00057
Er6 -0.00049 -0.00079 -0.00087
Bi1 0.00068 0.00087 0.00094
Bi2 0.00043 0.00055 0.00012
Bi3 -0.00050 0.02155 -0.00090
Bi4 0.00009 0.00113 -0.00396
Bi5 0.00043 0.00100 0.00089
Bi6 -0.00032 -0.02462 -0.00154
Bi7 0.00177 -0.00131 -0.00006
Bi8 0.00025 0.00008 -0.00029
Bi9 0.00010 0.00498 0.00288
Bi10 -0.00181 -0.00490 0.00096
Bi11 -0.00093 0.00017 0.00018
Bi12 0.00074 0.00298 -0.00045
Bi13 0.00013 -0.00043 -0.00058
Bi14 -0.00154 -0.00007 0.00263
Bi15 -0.00041 0.00118 0.00018
Bi16 -0.00013 -0.00041 -0.00036

Bi3 moved by -0.00186 0.00000 0.01488
Sb1 0.00060 0.00008 -0.00028
Sb2 -0.00194 -0.00015 -0.00170
Er1 0.00234 -0.00008 0.01571
Er2 -0.00697 0.00012 -0.00335
Er3 0.00063 0.00002 0.00004
Er4 -0.00064 0.00001 0.00009
Er5 -0.00069 -0.00020 0.00022
Er6 -0.00083 0.00021 -0.00045
Bi1 0.00212 -0.00011 -0.00187
Bi2 0.00120 0.00018 0.00122
Bi3 0.01761 -0.00011 -0.05070
Bi4 0.01128 0.00006 -0.00060
Bi5 0.00023 0.00017 0.00052
Bi6 -0.02341 0.00006 0.02717
Bi7 0.00101 0.00016 0.00500
Bi8 -0.00071 -0.00016 0.00071
Bi9 0.00201 0.00009 0.00273
Bi10 -0.00396 0.00013 0.00265
Bi11 -0.00043 -0.00006 -0.00032
Bi12 0.00113 -0.00013 -0.00067
Bi13 0.00129 -0.00026 -0.00057
Bi14 -0.00229 -0.00008 0.00297
Bi15 0.00110 0.00008 0.00143
Bi16 -0.00069 -0.00003 0.00007

Bi3 moved by 0.00186 0.00000 -0.01488
Sb1 -0.00013 0.00005 0.00220
Sb2 0.00217 -0.00020 -0.00013
Er1 0.00083 -0.00002 -0.01529
Er2 0.00781 0.00018 0.00189
Er3 0.00008 0.00020 -0.00149
Er4 -0.00051 0.00001 0.00131
Er5 -0.00042 -0.00025 0.00093
Er6 -0.00029 0.00010 -0.00132
Bi1 -0.00066 -0.00014 0.00367
Bi2 -0.00034 0.00021 -0.00096
Bi3 -0.01807 0.00003 0.04885
Bi4 -0.01177 0.00012 -0.00763
Bi5 0.00065 0.00005 0.00118
Bi6 0.02240 -0.00014 -0.02971
Bi7 0.00260 0.00018 -0.00491
Bi8 0.00128 -0.00030 -0.00129
Bi9 -0.00168 0.00024 0.00309
Bi10 0.00047 0.00005 -0.00093
Bi11 -0.00137 -0.00004 0.00046
Bi12 0.00030 -0.00015 -0.00010
Bi13 -0.00097 -0.00011 -0.00055
Bi14 -0.00071 -0.00004 0.00235
Bi15 -0.00206 0.00000 -0.00086
Bi16 0.00038 -0.00002 -0.00076

Bi3 moved by 0.01488 -0.00188 0.00000
Sb1 0.00007 0.00014 0.00149
Sb2 -0.00388 -0.00022 -0.00130
Er1 -0.00951 -0.00023 -0.00872
Er2 0.00957 0.00011 -0.00226
Er3 0.00147 0.00017 0.00354
Er4 0.00220 0.00005 0.00322
Er5 -0.00001 -0.00032 -0.00048
Er6 -0.00151 0.00000 0.00071
Bi1 0.00091 -0.00005 -0.00308
Bi2 0.00134 0.00017 -0.00041
Bi3 -0.05941 0.00285 0.00949
Bi4 0.02073 0.00021 0.01209
Bi5 -0.00143 0.00028 0.00247
Bi6 0.02345 -0.00336 -0.01778
Bi7 0.00517 0.00001 0.00526
Bi8 0.00033 -0.00033 -0.00036
Bi9 0.00736 0.00090 -0.00537
Bi10 0.00347 -0.00061 -0.00349
Bi11 -0.00054 -0.00001 -0.00137
Bi12 -0.00066 0.00023 0.00028
Bi13 0.00158 -0.00015 0.00077
Bi14 0.00043 0.00000 0.00308
Bi15 0.00032 0.00016 0.00216
Bi16 -0.00145 -0.00003 0.00005

Bi3 moved by -0.01488 0.00188 0.00000
Sb1 0.00043 0.00000 0.00038
Sb2 0.00406 -0.00013 -0.00053
Er1 0.01251 0.00013 0.00949
Er2 -0.00876 0.00020 0.00073
Er3 -0.00065 0.00005 -0.00492
Er4 -0.00336 -0.00003 -0.00180
Er5 -0.00110 -0.00014 0.00159
Er6 0.00041 0.00031 -0.00247
Bi1 0.00058 -0.00020 0.00493
Bi2 -0.00046 0.00021 0.00070
Bi3 0.06047 -0.00263 -0.01121
Bi4 -0.02188 -0.00006 -0.02128
Bi5 0.00221 -0.00008 -0.00076
Bi6 -0.02473 0.00296 0.01511
Bi7 -0.00139 0.00032 -0.00508
Bi8 0.00023 -0.00013 -0.00027
Bi9 -0.00757 -0.00052 0.01156
Bi10 -0.00695 0.00081 0.00527
Bi11 -0.00124 -0.00008 0.00148
Bi12 0.00206 -0.00054 -0.00105
Bi13 -0.00134 -0.00022 -0.00192
Bi14 -0.00341 -0.00013 0.00232
Bi15 -0.00124 -0.00009 -0.00157
Bi16 0.00111 -0.00002 -0.00072

Bi4 moved by 0.00000 0.01500 0.00000
Sb1 0.00024 0.00016 0.00099
Sb2 0.00009 -0.00066 -0.00091
Er1 0.00157 0.00123 0.00052
Er2 0.00042 -0.00015 -0.00070
Er3 0.00035 0.00017 -0.00076
Er4 -0.00059 0.00005 0.00067
Er5 -0.00051 -0.00010 0.00061
Er6 -0.00062 0.00141 -0.00090
Bi1 0.00071 -0.00006 0.00096
Bi2 0.00042 0.00023 0.00010
Bi3 0.00007 -0.00108 -0.00164
Bi4 0.00003 -0.04453 -0.00475
Bi5 0.00046 -0.00039 0.00086
Bi6 -0.00093 0.00196 -0.00096
Bi7 0.00174 -0.00013 -0.00005
Bi8 0.00030 0.00873 -0.00038
Bi9 0.00017 0.02944 0.00382
Bi10 -0.00185 0.00212 0.00088
Bi11 -0.00090 -0.00015 0.00008
Bi12 0.00076 -0.00131 -0.00040
Bi13 0.00004 0.00217 -0.00058
Bi14 -0.00144 -0.00031 0.00266
Bi15 -0.00041 0.00137 0.00025
Bi16 -0.00015 -0.00017 -0.00036

Bi4 moved by 0.00000 -0.01500 0.00000
Sb1 0.00026 -0.00002 0.00091
Sb2 0.00016 0.00030 -0.00089
Er1 0.00157 -0.00133 0.00040
Er2 0.00040 0.00045 -0.00073
Er3 0.00038 0.00005 -0.00068
Er4 -0.00056 -0.00003 0.00074
Er5 -0.00060 -0.00035 0.00055
Er6 -0.00057 -0.00110 -0.00087
Bi1 0.00072 -0.00019 0.00089
Bi2 0.00043 0.00017 0.00019
Bi3 0.00006 0.00100 -0.00158
Bi4 0.00000 0.04470 -0.00468
Bi5 0.00039 0.00061 0.00083
Bi6 -0.00098 -0.00204 -0.00096
Bi7 0.00182 0.00047 0.00002
Bi8 0.00026 -0.00919 -0.00046
Bi9 0.00019 -0.02910 0.00379
Bi10 -0.00163 -0.00194 0.00088
Bi11 -0.00091 0.00005 0.00007
Bi12 0.00069 0.00103 -0.00037
Bi13 0.00011 -0.00255 -0.00059
Bi14 -0.00148 0.00018 0.00262
Bi15 -0.00055 -0.00129 0.00028
Bi16 -0.00015 0.00011 -0.00034

Bi4 moved by -0.00186 0.00000 0.01488
Sb1 -0.00064 0.00010 0.00136
Sb2 0.00250 -0.00024 -0.00072
Er1 -0.00062 -0.00009 -0.00028
Er2 0.00034 0.00019 0.00060
Er3 0.00068 0.00019 -0.00212
Er4 -0.00208 0.00002 -0.00036
Er5 0.00019 -0.00032 0.00084
Er6 0.00445 0.00012 0.00309
Bi1 0.00118 -0.00013 0.00277
Bi2 0.00043 0.00021 0.00003
Bi3 0.01437 -0.00004 0.00240
Bi4 -0.01050 0.00005 -0.06364
Bi5 -0.00013 0.00014 0.00186
Bi6 -0.00355 0.00001 -0.00033
Bi7 0.00762 0.00018 0.00124
Bi8 -0.00040 -0.00046 0.01437
Bi9 -0.00080 0.00036 0.03173
Bi10 -0.00982 0.00008 0.00662
Bi11 -0.00175 -0.00003 0.00067
Bi12 0.00312 -0.00016 -0.00146
Bi13 -0.00012 -0.00021 -0.00139
Bi14 -0.00436 0.00000 0.00316
Bi15 -0.00066 0.00009 -0.00003
Bi16 0.00055 -0.00003 -0.00044

Bi4 moved by 0.00186 0.00000 -0.01488
Sb1 0.00109 0.00004 0.00053
Sb2 -0.00229 -0.00011 -0.00109
Er1 0.00391 -0.00001 0.00103
Er2 0.00058 0.00012 -0.00200
Er3 0.00007 0.00003 0.00073
Er4 0.00094 0.00000 0.00176
Er5 -0.00127 -0.00014 0.00030
Er6 -0.00580 0.00019 -0.00518
Bi1 0.00022 -0.00011 -0.00097
Bi2 0.00040 0.00018 0.00022
Bi3 -0.01366 -0.00004 -0.00525
Bi4 0.01009 0.00012 0.05404
Bi5 0.00094 0.00008 -0.00016
Bi6 0.00153 -0.00009 -0.00168
Bi7 -0.00411 0.00016 -0.00132
Bi8 0.00104 0.00000 -0.01520
Bi9 0.00118 -0.00002 -0.02361
Bi10 0.00622 0.00010 -0.00474
Bi11 -0.00007 -0.00006 -0.00053
Bi12 -0.00170 -0.00012 0.00064
Bi13 0.00037 -0.00016 0.00022
Bi14 0.00144 -0.00013 0.00187
Bi15 -0.00028 -0.00001 0.00064
Bi16 -0.00084 -0.00003 -0.00026

Bi4 moved by 0.01488 -0.00188 0.00000
Sb1 0.00113 0.00003 0.00105
Sb2 0.00143 -0.00011 -0.00015
Er1 0.00719 -0.00017 -0.00233
Er2 0.00003 0.00017 -0.00072
Er3 0.00053 0.00010 -0.00354
Er4 -0.00203 -0.00004 -0.00012
Er5 0.00072 -0.00024 0.00080
Er6 0.00028 -0.00009 0.00194
Bi1 0.00113 -0.00014 0.00320
Bi2 0.00038 0.00025 0.00125
Bi3 0.02202 0.00007 0.01309
Bi4 -0.04368 0.00567 -0.01985
Bi5 0.00120 0.00008 0.00113
Bi6 0.00162 -0.00024 -0.00081
Bi7 0.00607 0.00018 0.00205
Bi8 0.00078 -0.00133 -0.00334
Bi9 0.00091 -0.00347 0.00622
Bi10 -0.00208 -0.00011 -0.00045
Bi11 -0.00040 -0.00003 -0.00037
Bi12 0.00140 -0.00003 -0.00019
Bi13 0.00105 -0.00036 -0.00051
Bi14 0.00004 -0.00006 0.00058
Bi15 0.00016 -0.00013 0.00137
Bi16 0.00012 0.00000 -0.00031

Bi4 moved by -0.01488 0.00188 0.00000
Sb1 -0.00065 0.00011 0.00083
Sb2 -0.00114 -0.00025 -0.00166
Er1 -0.00379 0.00008 0.00305
Er2 0.00076 0.00014 -0.00070
Er3 0.00020 0.00012 0.00213
Er4 0.00091 0.00006 0.00151
Er5 -0.00183 -0.00022 0.00037
Er6 -0.00140 0.00040 -0.00389
Bi1 0.00029 -0.00011 -0.00136
Bi2 0.00047 0.00014 -0.00099
Bi3 -0.02058 -0.00012 -0.01531
Bi4 0.04214 -0.00551 0.01146
Bi5 -0.00037 0.00013 0.00057
Bi6 -0.00347 0.00015 -0.00110
Bi7 -0.00245 0.00016 -0.00205
Bi8 -0.00027 0.00087 0.00271
Bi9 -0.00058 0.00382 -0.00052
Bi10 -0.00138 0.00027 0.00219
Bi11 -0.00144 -0.00006 0.00055
Bi12 0.00002 -0.00025 -0.00058
Bi13 -0.00082 0.00000 -0.00060
Bi14 -0.00304 -0.00009 0.00469
Bi15 -0.00117 0.00023 -0.00092
Bi16 -0.00042 -0.00006 -0.00040

Bi5 moved by 0.00000 0.01500 0.00000
Sb1 0.00023 0.01253 0.00098
Sb2 0.00015 0.00006 -0.00080
Er1 0.00140 0.00769 0.00068
Er2 0.00038 -0.00130 -0.00066
Er3 0.00030 0.00107 -0.00074
Er4 -0.00049 0.00019 0.00069
Er5 -0.00057 -0.00176 0.00058
Er6 -0.00061 0.00071 -0.00088
Bi1 0.00077 0.00465 0.00083
Bi2 0.00116 0.02644 0.00080
Bi3 0.00021 -0.00093 -0.00153
Bi4 -0.00009 -0.00041 -0.00399
Bi5 -0.00017 -0.05185 0.00001
Bi6 -0.00104 0.00061 -0.00100
Bi7 0.00177 -0.00155 0.00001
Bi8 0.00033 0.00174 -0.00037
Bi9 0.00013 0.00042 0.00295
Bi10 -0.00167 -0.00029 0.00082
Bi11 -0.00093 0.00063 0.00007
Bi12 0.00067 -0.00020 -0.00031
Bi13 0.00017 0.00149 -0.00064
Bi14 -0.00147 -0.00011 0.00269
Bi15 -0.00041 -0.00009 0.00020
Bi16 -0.00023 0.00024 -0.00038

Bi5 moved by 0.00000 -0.01500 0.00000
Sb1 0.00031 -0.01240 0.00101
Sb2 0.00007 -0.00041 -0.00098
Er1 0.00135 -0.00779 0.00068
Er2 0.00044 0.00161 -0.00083
Er3 0.00043 -0.00085 -0.00066
Er4 -0.00064 -0.00017 0.00070
Er5 -0.00051 0.00130 0.00054
Er6 -0.00052 -0.00040 -0.00095
Bi1 0.00072 -0.00490 0.00100
Bi2 0.00100 -0.02604 0.00059
Bi3 0.00007 0.00085 -0.00167
Bi4 0.00009 0.00058 -0.00402
Bi5 0.00004 0.05206 0.00022
Bi6 -0.00088 -0.00069 -0.00092
Bi7 0.00172 0.00189 -0.00007
Bi8 0.00012 -0.00220 -0.00030
Bi9 0.00014 -0.00008 0.00294
Bi10 -0.00182 0.00046 0.00094
Bi11 -0.00087 -0.00072 0.00004
Bi12 0.00077 -0.00008 -0.00047
Bi13 0.00010 -0.00186 -0.00047
Bi14 -0.00146 -0.00002 0.00264
Bi15 -0.00055 0.00016 0.00036
Bi16 -0.00011 -0.00030 -0.00030

Bi5 moved by -0.00186 0.00000 0.01488
Sb1 0.00579 0.00011 0.00234
Sb2 -0.00036 -0.00023 -0.00054
Er1 -0.00569 -0.00006 0.01497
Er2 -0.00110 0.00011 -0.00609
Er3 -0.00248 0.00012 0.00055
Er4 0.00034 0.00004 0.00128
Er5 -0.00235 -0.00024 0.00036
Er6 0.00010 0.00014 -0.00134
Bi1 -0.00379 -0.00007 0.00494
Bi2 0.01958 0.00029 0.02986
Bi3 0.00198 -0.00009 -0.00166
Bi4 0.00018 0.00010 -0.00289
Bi5 -0.00705 0.00002 -0.04883
Bi6 -0.00133 0.00000 0.00329
Bi7 0.00357 0.00015 -0.00392
Bi8 -0.00011 -0.00024 0.00113
Bi9 -0.00088 0.00022 0.00249
Bi10 -0.00109 0.00008 0.00050
Bi11 -0.00124 0.00004 0.00006
Bi12 0.00048 -0.00012 -0.00012
Bi13 -0.00040 -0.00026 0.00085
Bi14 -0.00496 -0.00003 0.00192
Bi15 -0.00055 0.00010 0.00053
Bi16 0.00136 -0.00017 0.00033

Bi5 moved by 0.00186 0.00000 -0.01488
Sb1 -0.00542 0.00002 -0.00046
Sb2 0.00058 -0.00012 -0.00127
Er1 0.00834 -0.00004 -0.01341
Er2 0.00194 0.00020 0.00477
Er3 0.00323 0.00010 -0.00206
Er4 -0.00151 -0.00003 0.00010
Er5 0.00132 -0.00022 0.00078
Er6 -0.00123 0.00017 -0.00048
Bi1 0.00539 -0.00018 -0.00319
Bi2 -0.01808 0.00010 -0.02925
Bi3 -0.00170 0.00001 -0.00150
Bi4 -0.00020 0.00008 -0.00509
Bi5 0.00767 0.00020 0.04948
Bi6 -0.00061 -0.00007 -0.00509
Bi7 -0.00016 0.00019 0.00394
Bi8 0.00071 -0.00022 -0.00169
Bi9 0.00117 0.00012 0.00334
Bi10 -0.00241 0.00009 0.00126
Bi11 -0.00053 -0.00013 0.00005
Bi12 0.00097 -0.00016 -0.00065
Bi13 0.00068 -0.00011 -0.00200
Bi14 0.00198 -0.00009 0.00337
Bi15 -0.00040 -0.00002 0.00005
Bi16 -0.00175 0.00012 -0.00099

Bi5 moved by 0.01488 -0.00188 0.00000
Sb1 0.00593 -0.00153 0.00384
Sb2 0.00132 -0.00024 -0.00120
Er1 0.00540 -0.00094 -0.00529
Er2 0.00321 0.00032 -0.00243
Er3 0.00687 -0.00005 -0.00025
Er4 -0.00128 -0.00002 0.00048
Er5 -0.00213 -0.00010 0.00317
Er6 -0.00103 0.00010 -0.00146
Bi1 0.00126 -0.00069 0.00022
Bi2 0.02193 -0.00301 0.02342
Bi3 -0.00170 0.00007 -0.00202
Bi4 0.00080 0.00019 -0.00444
Bi5 -0.05125 0.00661 -0.01333
Bi6 -0.00119 -0.00013 -0.00181
Bi7 0.00728 0.00032 -0.00412
Bi8 -0.00047 -0.00043 0.00294
Bi9 0.00068 0.00012 0.00387
Bi10 -0.00092 0.00017 0.00190
Bi11 -0.00036 -0.00008 0.00097
Bi12 0.00129 -0.00016 -0.00027
Bi13 0.00045 -0.00037 -0.00090
Bi14 0.00430 -0.00009 -0.00221
Bi15 -0.00087 0.00002 -0.00068
Bi16 0.00047 -0.00008 -0.00042

Bi5 moved by -0.01488 0.00188 0.00000
Sb1 -0.00543 0.00164 -0.00182
Sb2 -0.00105 -0.00012 -0.00059
Er1 -0.00248 0.00093 0.00641
Er2 -0.00238 -0.00001 0.00102
Er3 -0.00544 0.00028 -0.00116
Er4 0.00014 0.00003 0.00092
Er5 0.00106 -0.00036 -0.00205
Er6 -0.00006 0.00022 -0.00038
Bi1 0.00022 0.00043 0.00162
Bi2 -0.02061 0.00312 -0.02247
Bi3 0.00197 -0.00015 -0.00114
Bi4 -0.00081 -0.00001 -0.00357
Bi5 0.05104 -0.00616 0.01415
Bi6 -0.00071 0.00005 -0.00012
Bi7 -0.00372 -0.00001 0.00395
Bi8 0.00105 -0.00001 -0.00367
Bi9 -0.00040 0.00022 0.00195
Bi10 -0.00262 0.00001 -0.00015
Bi11 -0.00143 -0.00001 -0.00085
Bi12 0.00015 -0.00013 -0.00052
Bi13 -0.00018 -0.00001 -0.00022
Bi14 -0.00740 -0.00004 0.00774
Bi15 -0.00009 0.00006 0.00120
Bi16 -0.00082 0.00002 -0.00027

Bi6 moved by 0.00000 0.01500 0.00000
Sb1 0.00021 0.00083 0.00099
Sb2 0.00014 -0.00007 -0.00090
Er1 0.00123 0.02608 -0.00009
Er2 0.00092 0.01836 -0.00058
Er3 0.00035 0.00083 -0.00078
Er4 -0.00057 -0.00005 0.00071
Er5 -0.00055 -0.00026 0.00056
Er6 -0.00057 -0.00016 -0.00088
Bi1 0.00069 0.00090 0.00095
Bi2 0.00049 0.00345 -0.00002
Bi3 -0.00048 0.02454 -0.00089
Bi4 0.00004 0.00209 -0.00398
Bi5 0.00041 0.00076 0.00090
Bi6 -0.00054 -0.08762 -0.00113
Bi7 0.00176 0.00150 0.00001
Bi8 0.00026 0.00004 -0.00029
Bi9 0.00011 0.00890 0.00290
Bi10 -0.00177 -0.00381 0.00089
Bi11 -0.00088 0.00032 0.00006
Bi12 0.00072 0.00221 -0.00038
Bi13 0.00012 -0.00022 -0.00057
Bi14 -0.00149 0.00128 0.00264
Bi15 -0.00047 0.00072 0.00027
Bi16 -0.00013 -0.00062 -0.00039

Bi6 moved by 0.00000 -0.01500 0.00000
Sb1 0.00022 -0.00069 0.00091
Sb2 0.00012 -0.00028 -0.00092
Er1 0.00110 -0.02617 -0.00023
Er2 0.00096 -0.01806 -0.00052
Er3 0.00040 -0.00061 -0.00067
Er4 -0.00059 0.00007 0.00071
Er5 -0.00057 -0.00020 0.00060
Er6 -0.00054 0.00047 -0.00092
Bi1 0.00067 -0.00115 0.00086
Bi2 0.00049 -0.00306 0.00007
Bi3 -0.00032 -0.02462 -0.00107
Bi4 -0.00006 -0.00191 -0.00409
Bi5 0.00043 -0.00054 0.00083
Bi6 -0.00067 0.08754 -0.00090
Bi7 0.00180 -0.00116 -0.00003
Bi8 0.00026 -0.00050 -0.00032
Bi9 0.00016 -0.00856 0.00300
Bi10 -0.00168 0.00399 0.00087
Bi11 -0.00094 -0.00041 0.00008
Bi12 0.00071 -0.00249 -0.00037
Bi13 0.00016 -0.00015 -0.00058
Bi14 -0.00150 -0.00140 0.00271
Bi15 -0.00049 -0.00064 0.00029
Bi16 -0.00014 0.00057 -0.00031

Bi6 moved by -0.00186 0.00000 0.01488
Sb1 -0.00258 0.00006 0.00172
Sb2 0.00068 -0.00014 -0.00050
Er1 0.01305 0.00002 0.01671
Er2 0.01045 0.00019 0.00460
Er3 -0.00058 0.00014 -0.00004
Er4 0.00000 -0.00002 0.00152
Er5 -0.00099 -0.00027 0.00033
Er6 -0.00101 0.00011 -0.00058
Bi1 0.00098 -0.00012 0.00288
Bi2 -0.00476 0.00018 0.00729
Bi3 -0.01979 0.00003 0.02756
Bi4 -0.00018 0.00008 -0.00305
Bi5 -0.00039 0.00008 0.00494
Bi6 0.00542 -0.00016 -0.07221
Bi7 0.00517 0.00018 0.00262
Bi8 0.00107 -0.00025 0.00007
Bi9 -0.00561 0.00020 0.00302
Bi10 -0.00155 0.00007 0.00038
Bi11 -0.00116 -0.00006 0.00039
Bi12 0.00104 -0.00013 -0.00063
Bi13 0.00026 -0.00012 -0.00042
Bi14 0.00103 -0.00006 0.00406
Bi15 -0.00086 0.00001 -0.00030
Bi16 0.00032 -0.00002 -0.00036

Bi6 moved by 0.00186 0.00000 -0.01488
Sb1 0.00310 0.00008 0.00018
Sb2 -0.00043 -0.00021 -0.00130
Er1 -0.01048 -0.00012 -0.01620
Er2 -0.00977 0.00012 -0.00624
Er3 0.00136 0.00008 -0.00144
Er4 -0.00114 0.00003 -0.00011
Er5 -0.00010 -0.00018 0.00082
Er6 -0.00011 0.00020 -0.00125
Bi1 0.00050 -0.00013 -0.00103
Bi2 0.00577 0.00021 -0.00715
Bi3 0.01910 -0.00011 -0.03019
Bi4 0.00017 0.00009 -0.00498
Bi5 0.00124 0.00014 -0.00332
Bi6 -0.00601 0.00008 0.07053
Bi7 -0.00162 0.00016 -0.00256
Bi8 -0.00054 -0.00021 -0.00066
Bi9 0.00589 0.00014 0.00285
Bi10 -0.00192 0.00011 0.00137
Bi11 -0.00064 -0.00003 -0.00026
Bi12 0.00039 -0.00016 -0.00013
Bi13 0.00003 -0.00026 -0.00070
Bi14 -0.00405 -0.00006 0.00124
Bi15 -0.00010 0.00007 0.00086
Bi16 -0.00064 -0.00003 -0.00032

Bi6 moved by 0.01488 -0.00188 0.00000
Sb1 0.00596 -0.00005 -0.00212
Sb2 0.00022 -0.00022 -0.00094
Er1 0.02010 -0.00320 0.02143
Er2 0.02218 -0.00224 0.00964
Er3 0.00124 0.00001 -0.00105
Er4 -0.00159 0.00002 -0.00061
Er5 -0.00049 -0.00018 0.00060
Er6 0.00043 0.00019 0.00003
Bi1 0.00394 -0.00023 0.00367
Bi2 0.00190 -0.00019 -0.00614
Bi3 0.02396 -0.00309 -0.02111
Bi4 0.00247 -0.00013 -0.00626
Bi5 0.00016 -0.00005 0.00046
Bi6 -0.08466 0.01088 -0.00599
Bi7 -0.00070 -0.00001 0.00065
Bi8 0.00186 -0.00018 -0.00022
Bi9 0.00695 -0.00094 0.00241
Bi10 -0.00415 0.00062 0.00184
Bi11 -0.00059 -0.00011 0.00086
Bi12 0.00105 -0.00043 -0.00043
Bi13 0.00037 -0.00025 -0.00070
Bi14 -0.00076 -0.00025 0.00422
Bi15 -0.00020 0.00000 -0.00025
Bi16 0.00037 0.00003 0.00001

Bi6 moved by -0.01488 0.00188 0.00000
Sb1 -0.00540 0.00018 0.00395
Sb2 0.00001 -0.00013 -0.00087
Er1 -0.01695 0.00326 -0.02084
Er2 -0.02044 0.00228 -0.01070
Er3 -0.00047 0.00020 -0.00039
Er4 0.00045 0.00000 0.00202
Er5 -0.00062 -0.00027 0.00055
Er6 -0.00155 0.00012 -0.00184
Bi1 -0.00247 -0.00001 -0.00181
Bi2 -0.00104 0.00058 0.00631
Bi3 -0.02422 0.00328 0.01870
Bi4 -0.00261 0.00031 -0.00180
Bi5 0.00066 0.00027 0.00126
Bi6 0.08228 -0.01114 0.00341
Bi7 0.00422 0.00035 -0.00069
Bi8 -0.00130 -0.00028 -0.00036
Bi9 -0.00663 0.00130 0.00346
Bi10 0.00067 -0.00046 -0.00008
Bi11 -0.00122 0.00001 -0.00071
Bi12 0.00039 0.00015 -0.00035
Bi13 -0.00008 -0.00012 -0.00044
Bi14 -0.00224 0.00013 0.00109
Bi15 -0.00076 0.00008 0.00083
Bi16 -0.00067 -0.00008 -0.00070

Bi7 moved by 0.00000 0.01500 0.00000
Sb1 0.00021 -0.00121 0.00094
Sb2 0.00016 0.00000 -0.00092
Er1 0.00152 0.00127 0.00050
Er2 0.00048 0.00179 -0.00066
Er3 0.00061 0.00934 -0.00047
Er4 -0.00065 -0.00075 0.00067
Er5 -0.00057 -0.00012 0.00060
Er6 -0.00053 -0.00037 -0.00092
Bi1 0.00164 0.04279 0.00041
Bi2 0.00044 0.00147 0.00016
Bi3 0.00015 0.00144 -0.00160
Bi4 -0.00001 -0.00021 -0.00397
Bi5 0.00031 -0.00162 0.00084
Bi6 -0.00100 0.00129 -0.00095
Bi7 0.00069 -0.05805 0.00021
Bi8 0.00025 0.00006 -0.00030
Bi9 0.00015 0.00013 0.00294
Bi10 -0.00177 -0.00020 0.00088
Bi11 -0.00085 -0.00283 0.00001
Bi12 0.00073 0.00029 -0.00043
Bi13 0.00017 0.00048 -0.00051
Bi14 -0.00146 -0.00013 0.00264
Bi15 -0.00052 -0.00014 0.00029
Bi16 -0.00016 0.00526 -0.00033

Bi7 moved by 0.00000 -0.01500 0.00000
Sb1 0.00025 0.00135 0.00098
Sb2 0.00012 -0.00035 -0.00091
Er1 0.00150 -0.00136 0.00044
Er2 0.00044 -0.00149 -0.00066
Er3 0.00045 -0.00913 -0.00056
Er4 -0.00056 0.00076 0.00072
Er5 -0.00051 -0.00033 0.00059
Er6 -0.00061 0.00068 -0.00089
Bi1 0.00158 -0.04304 0.00044
Bi2 0.00045 -0.00108 0.00004
Bi3 0.00008 -0.00152 -0.00160
Bi4 0.00005 0.00039 -0.00398
Bi5 0.00041 0.00183 0.00088
Bi6 -0.00097 -0.00137 -0.00098
Bi7 0.00076 0.05839 0.00031
Bi8 0.00030 -0.00052 -0.00029
Bi9 0.00013 0.00021 0.00291
Bi10 -0.00175 0.00038 0.00088
Bi11 -0.00095 0.00274 0.00016
Bi12 0.00073 -0.00058 -0.00035
Bi13 0.00011 -0.00085 -0.00065
Bi14 -0.00148 0.00000 0.00267
Bi15 -0.00043 0.00021 0.00026
Bi16 -0.00011 -0.00532 -0.00041

Bi7 moved by -0.00186 0.00000 0.01488
Sb1 -0.00253 0.00006 0.00255
Sb2 0.00463 -0.00023 -0.00003
Er1 -0.00063 -0.00003 0.00318
Er2 -0.00083 0.00019 0.01033
Er3 0.01051 0.00021 0.00941
Er4 -0.00374 0.00000 -0.00031
Er5 0.00068 -0.00022 0.00035
Er6 -0.00114 0.00017 -0.00111
Bi1 -0.02046 -0.00016 0.00974
Bi2 0.00440 0.00014 0.01116
Bi3 0.00478 -0.00003 0.00399
Bi4 0.00150 0.00006 -0.00324
Bi5 -0.00437 0.00014 -0.00390
Bi6 0.00002 -0.00002 0.00129
Bi7 0.01230 0.00012 -0.04943
Bi8 0.00050 -0.00028 0.00022
Bi9 0.00065 0.00023 0.00284
Bi10 -0.00327 0.00004 0.00000
Bi11 0.00138 -0.00013 -0.00008
Bi12 0.00128 -0.00016 0.00009
Bi13 0.00073 -0.00013 -0.00065
Bi14 -0.00023 -0.00006 0.00274
Bi15 -0.00176 0.00006 -0.00094
Bi16 -0.00442 0.00004 0.00180

Bi7 moved by 0.00186 0.00000 -0.01488
Sb1 0.00305 0.00008 -0.00064
Sb2 -0.00437 -0.00012 -0.00181
Er1 0.00366 -0.00006 -0.00219
Er2 0.00191 0.00011 -0.01225
Er3 -0.00945 0.00001 -0.01043
Er4 0.00262 0.00001 0.00169
Er5 -0.00181 -0.00023 0.00084
Er6 0.00002 0.00014 -0.00072
Bi1 0.02228 -0.00009 -0.00779
Bi2 -0.00350 0.00026 -0.01063
Bi3 -0.00474 -0.00005 -0.00731
Bi4 -0.00153 0.00012 -0.00471
Bi5 0.00507 0.00007 0.00561
Bi6 -0.00194 -0.00006 -0.00328
Bi7 -0.00947 0.00022 0.04921
Bi8 0.00004 -0.00018 -0.00080
Bi9 -0.00035 0.00011 0.00303
Bi10 -0.00025 0.00014 0.00175
Bi11 -0.00315 0.00004 0.00024
Bi12 0.00017 -0.00012 -0.00086
Bi13 -0.00040 -0.00025 -0.00050
Bi14 -0.00274 -0.00006 0.00257
Bi15 0.00081 0.00002 0.00147
Bi16 0.00406 -0.00010 -0.00250

Bi7 moved by 0.01488 -0.00188 0.00000
Sb1 0.00156 0.00022 0.00161
Sb2 0.00510 -0.00023 0.00038
Er1 0.00551 -0.00024 -0.00163
Er2 -0.00044 -0.00010 -0.00520
Er3 0.00573 -0.00111 0.01061
Er4 0.00034 0.00013 0.00126
Er5 -0.00199 -0.00021 0.00065
Er6 -0.00093 0.00021 -0.00197
Bi1 0.05470 -0.00566 -0.01457
Bi2 -0.00416 0.00012 -0.00226
Bi3 0.00334 -0.00022 -0.00203
Bi4 0.00418 0.00009 0.00233
Bi5 0.00590 0.00035 0.00336
Bi6 -0.00339 -0.00022 0.00213
Bi7 -0.07408 0.00767 0.00197
Bi8 0.00040 -0.00029 -0.00003
Bi9 -0.00038 0.00021 0.00346
Bi10 -0.00117 0.00011 0.00162
Bi11 -0.00468 0.00038 0.00181
Bi12 0.00081 -0.00016 -0.00063
Bi13 0.00074 -0.00030 -0.00077
Bi14 -0.00185 -0.00002 0.00207
Bi15 -0.00216 0.00003 -0.00127
Bi16 0.00691 -0.00078 -0.00289

Bi7 moved by -0.01488 0.00188 0.00000
Sb1 -0.00112 -0.00009 0.00028
Sb2 -0.00485 -0.00012 -0.00216
Er1 -0.00253 0.00015 0.00257
Er2 0.00129 0.00041 0.00378
Er3 -0.00483 0.00127 -0.01181
Er4 -0.00147 -0.00012 0.00011
Er5 0.00093 -0.00024 0.00050
Er6 -0.00019 0.00010 0.00018
Bi1 -0.05157 0.00496 0.01553
Bi2 0.00514 0.00027 0.00249
Bi3 -0.00322 0.00014 -0.00126
Bi4 -0.00434 0.00009 -0.01046
Bi5 -0.00511 -0.00013 -0.00174
Bi6 0.00153 0.00015 -0.00403
Bi7 0.07592 -0.00681 -0.00108
Bi8 0.00014 -0.00018 -0.00055
Bi9 0.00067 0.00013 0.00237
Bi10 -0.00236 0.00007 0.00013
Bi11 0.00291 -0.00047 -0.00168
Bi12 0.00064 -0.00012 -0.00014
Bi13 -0.00041 -0.00009 -0.00039
Bi14 -0.00112 -0.00010 0.00326
Bi15 0.00123 0.00005 0.00183
Bi16 -0.00727 0.00070 0.00225

Bi8 moved by 0.00000 0.01500 0.00000
Sb1 0.00025 -0.00009 0.00094
Sb2 0.00010 -0.00006 -0.00089
Er1 0.00135 -0.00069 0.00043
Er2 0.00042 0.00014 -0.00073
Er3 0.00035 -0.00006 -0.00072
Er4 -0.00055 -0.00053 0.00067
Er5 -0.00058 -0.00021 0.00065
Er6 -0.00046 0.00296 -0.00090
Bi1 0.00068 -0.00043 0.00095
Bi2 0.00045 0.00118 0.00017
Bi3 -0.00002 -0.00035 -0.00154
Bi4 0.00003 0.00905 -0.00430
Bi5 0.00050 0.00208 0.00084
Bi6 -0.00089 0.00023 -0.00096
Bi7 0.00176 0.00046 -0.00008
Bi8 0.00047 -0.02494 -0.00102
Bi9 0.00019 -0.00463 0.00315
Bi10 -0.00160 0.00203 0.00095
Bi11 -0.00097 -0.00083 0.00010
Bi12 0.00069 -0.00020 -0.00046
Bi13 0.00009 -0.00031 -0.00050
Bi14 -0.00175 0.01517 0.00338
Bi15 -0.00042 0.00000 0.00025
Bi16 -0.00010 0.00003 -0.00037

Bi8 moved by 0.00000 -0.01500 0.00000
Sb1 0.00026 0.00022 0.00098
Sb2 0.00013 -0.00029 -0.00093
Er1 0.00160 0.00059 0.00044
Er2 0.00039 0.00017 -0.00074
Er3 0.00038 0.00028 -0.00076
Er4 -0.00057 0.00054 0.00076
Er5 -0.00052 -0.00025 0.00053
Er6 -0.00061 -0.00265 -0.00083
Bi1 0.00072 0.00019 0.00092
Bi2 0.00042 -0.00079 0.00013
Bi3 0.00027 0.00027 -0.00165
Bi4 -0.00001 -0.00888 -0.00383
Bi5 0.00043 -0.00187 0.00084
Bi6 -0.00105 -0.00031 -0.00094
Bi7 0.00180 -0.00012 0.00003
Bi8 0.00039 0.02447 -0.00066
Bi9 0.00010 0.00497 0.00278
Bi10 -0.00181 -0.00185 0.00098
Bi11 -0.00086 0.00074 0.00003
Bi12 0.00076 -0.00008 -0.00039
Bi13 0.00013 -0.00006 -0.00063
Bi14 -0.00162 -0.01528 0.00300
Bi15 -0.00051 0.00008 0.00029
Bi16 -0.00018 -0.00009 -0.00036

Bi8 moved by -0.00186 0.00000 0.01488
Sb1 0.00196 -0.00004 0.00098
Sb2 0.00069 -0.00011 -0.00096
Er1 0.01288 -0.00007 0.00770
Er2 -0.00060 0.00017 -0.00096
Er3 0.00021 0.00014 -0.00028
Er4 -0.00165 -0.00001 0.00234
Er5 -0.00074 -0.00023 -0.00143
Er6 -0.01129 0.00009 0.00233
Bi1 0.00043 -0.00010 0.00044
Bi2 -0.00164 0.00021 -0.00157
Bi3 0.00014 -0.00004 -0.00047
Bi4 -0.00309 0.00013 0.01034
Bi5 0.00386 0.00006 0.00273
Bi6 -0.00111 -0.00002 -0.00071
Bi7 0.00202 0.00016 0.00049
Bi8 -0.00040 -0.00042 -0.04533
Bi9 -0.00019 0.00020 -0.00724
Bi10 0.00227 0.00005 0.00190
Bi11 0.00551 -0.00003 0.00163
Bi12 0.00174 -0.00016 0.00060
Bi13 -0.00041 -0.00019 -0.00032
Bi14 -0.01158 0.00014 0.02510
Bi15 -0.00015 0.00010 0.00068
Bi16 0.00116 -0.00003 0.00199

Bi8 moved by 0.00186 0.00000 -0.01488
Sb1 -0.00147 0.00018 0.00089
Sb2 -0.00041 -0.00024 -0.00086
Er1 -0.00955 -0.00003 -0.00637
Er2 0.00140 0.00013 -0.00044
Er3 0.00052 0.00008 -0.00116
Er4 0.00045 0.00002 -0.00093
Er5 -0.00037 -0.00023 0.00255
Er6 0.00987 0.00021 -0.00392
Bi1 0.00099 -0.00014 0.00138
Bi2 0.00248 0.00019 0.00181
Bi3 0.00025 -0.00004 -0.00271
Bi4 0.00307 0.00005 -0.01864
Bi5 -0.00293 0.00015 -0.00104
Bi6 -0.00086 -0.00005 -0.00120
Bi7 0.00154 0.00017 -0.00054
Bi8 0.00167 -0.00006 0.04317
Bi9 0.00047 0.00015 0.01310
Bi10 -0.00622 0.00012 -0.00043
Bi11 -0.00725 -0.00006 -0.00145
Bi12 -0.00020 -0.00013 -0.00137
Bi13 0.00071 -0.00019 -0.00086
Bi14 0.00813 -0.00026 -0.01823
Bi15 -0.00083 -0.00002 -0.00009
Bi16 -0.00144 -0.00003 -0.00266

Bi8 moved by 0.01488 -0.00188 0.00000
Sb1 0.00105 0.00017 0.00187
Sb2 0.00069 -0.00018 -0.00079
Er1 -0.00168 0.00004 0.00261
Er2 -0.00090 0.00010 -0.00059
Er3 0.00165 0.00015 -0.00050
Er4 -0.00043 0.00004 0.00106
Er5 0.00018 -0.00021 -0.00197
Er6 0.00567 -0.00023 -0.00469
Bi1 0.00101 -0.00008 0.00113
Bi2 0.00236 -0.00005 0.00056
Bi3 0.00022 0.00001 -0.00257
Bi4 0.00050 -0.00102 -0.00462
Bi5 -0.00035 -0.00004 0.00032
Bi6 0.00061 -0.00007 0.00005
Bi7 0.00191 0.00011 0.00023
Bi8 -0.04442 0.00285 -0.00677
Bi9 -0.00089 0.00079 0.00485
Bi10 0.01823 -0.00025 0.01260
Bi11 0.00344 0.00004 0.00273
Bi12 0.00420 -0.00006 -0.00111
Bi13 0.00120 -0.00017 -0.00035
Bi14 0.00693 -0.00195 -0.00653
Bi15 -0.00115 0.00004 0.00117
Bi16 -0.00001 -0.00003 0.00132

Bi8 moved by -0.01488 0.00188 0.00000
Sb1 -0.00058 -0.00002 0.00003
Sb2 -0.00045 -0.00018 -0.00100
Er1 0.00475 -0.00014 -0.00159
Er2 0.00168 0.00020 -0.00082
Er3 -0.00089 0.00008 -0.00096
Er4 -0.00070 -0.00003 0.00035
Er5 -0.00129 -0.00025 0.00308
Er6 -0.00710 0.00054 0.00313
Bi1 0.00041 -0.00016 0.00071
Bi2 -0.00140 0.00042 -0.00021
Bi3 0.00008 -0.00008 -0.00058
Bi4 -0.00054 0.00119 -0.00337
Bi5 0.00114 0.00025 0.00132
Bi6 -0.00253 0.00000 -0.00196
Bi7 0.00165 0.00023 -0.00028
Bi8 0.04641 -0.00339 0.00661
Bi9 0.00122 -0.00044 0.00099
Bi10 -0.02282 0.00041 -0.01172
Bi11 -0.00529 -0.00013 -0.00262
Bi12 -0.00288 -0.00021 0.00034
Bi13 -0.00094 -0.00020 -0.00078
Bi14 -0.00987 0.00193 0.01197
Bi15 0.00023 0.00003 -0.00063
Bi16 -0.00029 -0.00003 -0.00202

Bi9 moved by 0.00000 0.01500 0.00000
Sb1 0.00022 0.00007 0.00091
Sb2 0.00015 0.00024 -0.00097
Er1 0.00160 -0.00100 0.00042
Er2 0.00041 0.00001 -0.00076
Er3 0.00036 0.00020 -0.00072
Er4 -0.00058 -0.00003 0.00071
Er5 -0.00056 -0.00017 0.00055
Er6 -0.00063 -0.00239 -0.00085
Bi1 0.00070 0.00007 0.00091
Bi2 0.00046 0.00153 0.00014
Bi3 0.00039 -0.00486 -0.00165
Bi4 0.00002 0.02936 -0.00464
Bi5 0.00039 0.00036 0.00089
Bi6 -0.00095 0.00869 -0.00098
Bi7 0.00182 0.00013 0.00005
Bi8 0.00031 -0.00503 -0.00023
Bi9 0.00000 -0.04429 0.00354
Bi10 -0.00192 -0.00273 0.00093
Bi11 -0.00090 0.00009 0.00007
Bi12 0.00075 0.00925 -0.00036
Bi13 0.00018 -0.00026 -0.00056
Bi14 -0.00153 0.00964 0.00261
Bi15 -0.00052 0.00109 0.00033
Bi16 -0.00018 0.00002 -0.00034

Bi9 moved by 0.00000 -0.01500 0.00000
Sb1 0.00025 0.00007 0.00098
Sb2 0.00013 -0.00060 -0.00083
Er1 0.00153 0.00090 0.00057
Er2 0.00040 0.00030 -0.00068
Er3 0.00038 0.00002 -0.00073
Er4 -0.00057 0.00005 0.00070
Er5 -0.00056 -0.00028 0.00061
Er6 -0.00053 0.00270 -0.00092
Bi1 0.00071 -0.00031 0.00094
Bi2 0.00041 -0.00114 0.00013
Bi3 0.00017 0.00478 -0.00152
Bi4 -0.00001 -0.02919 -0.00503
Bi5 0.00043 -0.00014 0.00080
Bi6 -0.00089 -0.00877 -0.00102
Bi7 0.00175 0.00021 -0.00008
Bi8 0.00027 0.00457 -0.00029
Bi9 0.00032 0.04463 0.00368
Bi10 -0.00197 0.00291 0.00096
Bi11 -0.00093 -0.00018 0.00007
Bi12 0.00063 -0.00953 -0.00037
Bi13 0.00014 -0.00012 -0.00057
Bi14 -0.00147 -0.00976 0.00275
Bi15 -0.00047 -0.00101 0.00023
Bi16 -0.00012 -0.00008 -0.00037

Bi9 moved by -0.00186 0.00000 0.01488
Sb1 0.00092 0.00006 0.00121
Sb2 -0.00020 -0.00018 -0.00024
Er1 -0.00074 -0.00003 0.00075
Er2 0.00081 0.00012 0.00019
Er3 0.00001 0.00004 -0.00091
Er4 0.00116 0.00004 0.00223
Er5 -0.00092 -0.00016 0.00050
Er6 -0.00225 0.00020 -0.00260
Bi1 0.00082 -0.00010 0.00144
Bi2 0.00004 0.00020 0.00053
Bi3 -0.00917 -0.00008 -0.00317
Bi4 0.00328 0.00011 0.02303
Bi5 0.00132 0.00011 0.00067
Bi6 -0.00236 -0.00008 -0.00033
Bi7 0.00238 0.00018 -0.00010
Bi8 0.00239 -0.00006 -0.01021
Bi9 0.01412 0.00013 -0.03438
Bi10 -0.00290 0.00004 -0.00163
Bi11 -0.00020 -0.00002 -0.00003
Bi12 -0.00428 -0.00011 0.00277
Bi13 0.00264 -0.00017 0.00140
Bi14 -0.00524 -0.00013 0.01929
Bi15 -0.00107 -0.00002 -0.00031
Bi16 -0.00056 -0.00007 -0.00009

Bi9 moved by 0.00186 0.00000 -0.01488
Sb1 -0.00045 0.00007 0.00069
Sb2 0.00046 -0.00017 -0.00157
Er1 0.00377 -0.00006 0.00018
Er2 0.00006 0.00018 -0.00160
Er3 0.00071 0.00018 -0.00054
Er4 -0.00229 -0.00002 -0.00080
Er5 -0.00018 -0.00029 0.00066
Er6 0.00114 0.00011 0.00081
Bi1 0.00059 -0.00015 0.00038
Bi2 0.00083 0.00019 -0.00027
Bi3 0.00963 0.00000 0.00001
Bi4 -0.00328 0.00007 -0.03337
Bi5 -0.00047 0.00010 0.00103
Bi6 0.00040 0.00001 -0.00160
Bi7 0.00116 0.00016 0.00005
Bi8 -0.00178 -0.00041 0.00952
Bi9 -0.01377 0.00022 0.04239
Bi10 -0.00075 0.00014 0.00344
Bi11 -0.00160 -0.00007 0.00019
Bi12 0.00565 -0.00017 -0.00354
Bi13 -0.00236 -0.00021 -0.00256
Bi14 0.00219 0.00001 -0.01377
Bi15 0.00008 0.00010 0.00087
Bi16 0.00026 0.00001 -0.00061

Bi9 moved by 0.01488 -0.00188 0.00000
Sb1 0.00079 0.00008 0.00011
Sb2 0.00113 -0.00025 -0.00113
Er1 0.00341 0.00005 0.00326
Er2 -0.00192 0.00019 -0.00299
Er3 -0.00041 0.00009 -0.00035
Er4 -0.00196 0.00004 -0.00133
Er5 -0.00130 -0.00023 0.00098
Er6 0.00134 0.00055 -0.00166
Bi1 0.00116 -0.00015 0.00070
Bi2 0.00115 0.00006 -0.00030
Bi3 0.00786 0.00059 0.00118
Bi4 0.00069 -0.00358 -0.00495
Bi5 0.00096 0.00007 -0.00011
Bi6 0.00588 -0.00118 -0.00593
Bi7 0.00124 0.00019 0.00043
Bi8 -0.00080 0.00041 -0.00082
Bi9 -0.02860 0.00556 0.01326
Bi10 0.00542 0.00058 0.00325
Bi11 -0.00145 -0.00009 0.00102
Bi12 0.00649 -0.00131 -0.00636
Bi13 0.00113 -0.00023 -0.00110
Bi14 -0.00224 -0.00133 0.00341
Bi15 -0.00002 -0.00005 -0.00022
Bi16 0.00006 -0.00004 -0.00036

Bi9 moved by -0.01488 0.00188 0.00000
Sb1 -0.00031 0.00005 0.00177
Sb2 -0.00085 -0.00010 -0.00069
Er1 -0.00033 -0.00015 -0.00237
Er2 0.00277 0.00012 0.00159
Er3 0.00114 0.00013 -0.00109
Er4 0.00078 -0.00002 0.00270
Er5 0.00018 -0.00023 0.00017
Er6 -0.00244 -0.00024 -0.00012
Bi1 0.00027 -0.00010 0.00113
Bi2 -0.00027 0.00033 0.00055
Bi3 -0.00705 -0.00071 -0.00440
Bi4 -0.00079 0.00375 -0.00310
Bi5 -0.00013 0.00014 0.00182
Bi6 -0.00770 0.00106 0.00388
Bi7 0.00230 0.00015 -0.00043
Bi8 0.00130 -0.00087 0.00011
Bi9 0.02887 -0.00523 -0.00747
Bi10 -0.00941 -0.00033 -0.00126
Bi11 -0.00034 -0.00001 -0.00090
Bi12 -0.00513 0.00106 0.00569
Bi13 -0.00079 -0.00014 -0.00003
Bi14 -0.00074 0.00121 0.00200
Bi15 -0.00096 0.00013 0.00079
Bi16 -0.00038 -0.00002 -0.00034

Bi10 moved by 0.00000 0.01500 0.00000
Sb1 0.00026 0.00025 0.00100
Sb2 0.00009 -0.00069 -0.00087
Er1 0.00146 0.00183 0.00047
Er2 0.00039 0.00018 -0.00071
Er3 0.00041 0.00019 -0.00074
Er4 -0.00047 0.00044 0.00077
Er5 -0.00052 -0.00012 0.00058
Er6 -0.00063 0.00144 -0.00092
Bi1 0.00068 0.00017 0.00095
Bi2 0.00041 -0.00048 0.00016
Bi3 0.00014 0.00495 -0.00158
Bi4 0.00003 0.00212 -0.00402
Bi5 0.00043 -0.00027 0.00086
Bi6 -0.00096 -0.00394 -0.00093
Bi7 0.00178 -0.00012 -0.00007
Bi8 0.00012 0.00171 -0.00039
Bi9 0.00037 -0.00265 0.00290
Bi10 -0.00140 -0.02448 0.00037
Bi11 -0.00094 0.00170 0.00016
Bi12 0.00027 0.02126 0.00005
Bi13 0.00009 -0.00112 -0.00063
Bi14 -0.00145 -0.00126 0.00270
Bi15 -0.00049 -0.00013 0.00026
Bi16 -0.00009 -0.00099 -0.00038

Bi10 moved by 0.00000 -0.01500 0.00000
Sb1 0.00019 -0.00011 0.00090
Sb2 0.00014 0.00033 -0.00090
Er1 0.00151 -0.00193 0.00037
Er2 0.00047 0.00013 -0.00070
Er3 0.00036 0.00003 -0.00070
Er4 -0.00052 -0.00042 0.00074
Er5 -0.00057 -0.00034 0.00057
Er6 -0.00065 -0.00113 -0.00092
Bi1 0.00070 -0.00041 0.00089
Bi2 0.00049 0.00088 0.00012
Bi3 0.00032 -0.00503 -0.00165
Bi4 -0.00009 -0.00195 -0.00402
Bi5 0.00037 0.00048 0.00085
Bi6 -0.00106 0.00386 -0.00090
Bi7 0.00181 0.00046 0.00003
Bi8 0.00030 -0.00217 -0.00029
Bi9 0.00017 0.00299 0.00297
Bi10 -0.00124 0.02465 0.00036
Bi11 -0.00088 -0.00179 0.00006
Bi12 0.00024 -0.02154 0.00009
Bi13 0.00014 0.00074 -0.00049
Bi14 -0.00150 0.00113 0.00264
Bi15 -0.00050 0.00020 0.00032
Bi16 -0.00018 0.00093 -0.00035

Bi10 moved by -0.00186 0.00000 0.01488
Sb1 -0.00197 0.00013 -0.00025
Sb2 0.00096 -0.00018 -0.00239
Er1 0.00262 -0.00002 0.00296
Er2 -0.00041 0.00017 -0.00188
Er3 0.00030 0.00016 -0.00142
Er4 -0.00836 0.00000 -0.00257
Er5 -0.00018 -0.00034 0.00125
Er6 0.00078 0.00012 0.01440
Bi1 0.00024 -0.00016 0.00159
Bi2 0.00229 0.00021 0.00162
Bi3 -0.00488 -0.00003 -0.00013
Bi4 -0.00127 0.00010 0.00246
Bi5 0.00130 0.00004 0.00050
Bi6 0.00030 -0.00002 -0.00132
Bi7 0.00243 0.00017 -0.00061
Bi8 0.01007 -0.00026 0.00164
Bi9 0.00152 0.00015 0.00070
Bi10 0.01614 0.00010 -0.05085
Bi11 -0.00119 -0.00008 0.00538
Bi12 -0.02001 -0.00014 0.02609
Bi13 0.00071 -0.00010 -0.00067
Bi14 -0.00245 -0.00006 0.00466
Bi15 0.00001 0.00005 0.00177
Bi16 0.00103 -0.00001 -0.00293

Bi10 moved by 0.00186 0.00000 -0.01488
Sb1 0.00246 0.00001 0.00216
Sb2 -0.00070 -0.00018 0.00056
Er1 0.00043 -0.00007 -0.00209
Er2 0.00123 0.00014 0.00046
Er3 0.00044 0.00006 -0.00004
Er4 0.00716 0.00002 0.00399
Er5 -0.00091 -0.00012 -0.00011
Er6 -0.00200 0.00019 -0.01572
Bi1 0.00120 -0.00009 0.00023
Bi2 -0.00141 0.00018 -0.00134
Bi3 0.00519 -0.00005 -0.00301
Bi4 0.00127 0.00007 -0.01059
Bi5 -0.00052 0.00017 0.00119
Bi6 -0.00223 -0.00006 -0.00060
Bi7 0.00110 0.00017 0.00059
Bi8 -0.00911 -0.00020 -0.00203
Bi9 -0.00114 0.00019 0.00518
Bi10 -0.01903 0.00007 0.05149
Bi11 -0.00072 -0.00001 -0.00537
Bi12 0.02058 -0.00015 -0.02625
Bi13 -0.00047 -0.00028 -0.00048
Bi14 -0.00050 -0.00006 0.00073
Bi15 -0.00094 0.00003 -0.00122
Bi16 -0.00138 -0.00005 0.00226

Bi10 moved by 0.01488 -0.00188 0.00000
Sb1 -0.00351 0.00003 0.00065
Sb2 -0.00019 -0.00009 -0.00047
Er1 0.00204 -0.00031 0.00132
Er2 0.00331 0.00017 0.00140
Er3 0.00097 0.00003 -0.00167
Er4 0.00777 -0.00002 -0.00058
Er5 0.00026 -0.00016 0.00468
Er6 -0.00984 0.00005 -0.00845
Bi1 -0.00084 -0.00013 0.00127
Bi2 0.00082 0.00028 0.00184
Bi3 0.00537 -0.00068 -0.00316
Bi4 -0.00037 -0.00028 -0.01219
Bi5 0.00129 0.00023 0.00162
Bi6 -0.00338 0.00041 -0.00107
Bi7 0.00236 0.00020 -0.00143
Bi8 0.02132 -0.00036 0.00698
Bi9 0.00776 0.00052 0.00270
Bi10 -0.05548 0.00297 0.01120
Bi11 0.00184 -0.00024 0.00547
Bi12 0.02080 -0.00270 -0.01364
Bi13 -0.00132 -0.00002 0.00048
Bi14 -0.00161 0.00010 0.00782
Bi15 0.00050 -0.00006 -0.00033
Bi16 0.00012 0.00008 -0.00447

Bi10 moved by -0.01488 0.00188 0.00000
Sb1 0.00406 0.00011 0.00124
Sb2 0.00043 -0.00025 -0.00131
Er1 0.00099 0.00021 -0.00046
Er2 -0.00248 0.00013 -0.00282
Er3 -0.00023 0.00019 0.00026
Er4 -0.00894 0.00004 0.00208
Er5 -0.00146 -0.00031 -0.00360
Er6 0.00886 0.00027 0.00682
Bi1 0.00229 -0.00012 0.00054
Bi2 0.00002 0.00011 -0.00162
Bi3 -0.00508 0.00058 -0.00002
Bi4 0.00038 0.00044 0.00395
Bi5 -0.00042 -0.00001 0.00009
Bi6 0.00146 -0.00048 -0.00084
Bi7 0.00117 0.00014 0.00142
Bi8 -0.01978 -0.00010 -0.00666
Bi9 -0.00705 -0.00025 0.00298
Bi10 0.05148 -0.00301 -0.01059
Bi11 -0.00389 0.00015 -0.00556
Bi12 -0.02007 0.00270 0.01355
Bi13 0.00166 -0.00034 -0.00163
Bi14 -0.00140 -0.00021 -0.00244
Bi15 -0.00149 0.00014 0.00085
Bi16 -0.00051 -0.00013 0.00375

Bi11 moved by 0.00000 0.01500 0.00000
Sb1 0.00025 0.00039 0.00093
Sb2 0.00017 -0.00129 -0.00092
Er1 0.00160 -0.00048 0.00042
Er2 0.00038 -0.00069 -0.00073
Er3 0.00028 0.00012 -0.00076
Er4 -0.00061 0.00169 0.00064
Er5 -0.00067 0.00903 0.00043
Er6 -0.00053 0.00123 -0.00089
Bi1 0.00066 0.00525 0.00097
Bi2 0.00036 0.00003 0.00017
Bi3 0.00019 -0.00026 -0.00159
Bi4 -0.00001 -0.00001 -0.00399
Bi5 0.00046 0.00078 0.00096
Bi6 -0.00100 0.00033 -0.00096
Bi7 0.00185 -0.00262 -0.00011
Bi8 0.00022 -0.00102 -0.00031
Bi9 0.00011 0.00031 0.00294
Bi10 -0.00168 0.00183 0.00086
Bi11 0.00008 -0.05863 -0.00022
Bi12 0.00074 0.00101 -0.00036
Bi13 0.00016 -0.00172 -0.00061
Bi14 -0.00154 0.00045 0.00264
Bi15 -0.00049 0.00122 0.00035
Bi16 -0.00100 0.04305 0.00013

Bi11 moved by 0.00000 -0.01500 0.00000
Sb1 0.00021 -0.00026 0.00098
Sb2 0.00012 0.00093 -0.00091
Er1 0.00150 0.00038 0.00050
Er2 0.00048 0.00100 -0.00068
Er3 0.00043 0.00010 -0.00073
Er4 -0.00065 -0.00167 0.00066
Er5 -0.00077 -0.00949 0.00030
Er6 -0.00055 -0.00092 -0.00094
Bi1 0.00071 -0.00550 0.00091
Bi2 0.00051 0.00037 0.00010
Bi3 0.00017 0.00018 -0.00157
Bi4 -0.00001 0.00019 -0.00402
Bi5 0.00036 -0.00057 0.00078
Bi6 -0.00097 -0.00041 -0.00092
Bi7 0.00170 0.00296 0.00005
Bi8 0.00025 0.00056 -0.00033
Bi9 0.00015 0.00003 0.00290
Bi10 -0.00172 -0.00165 0.00092
Bi11 0.00022 0.05854 -0.00018
Bi12 0.00073 -0.00129 -0.00038
Bi13 0.00022 0.00135 -0.00054
Bi14 -0.00149 -0.00057 0.00268
Bi15 -0.00048 -0.00114 0.00027
Bi16 -0.00111 -0.04311 0.00016

Bi11 moved by -0.00186 0.00000 0.01488
Sb1 0.00476 -0.00001 0.00191
Sb2 -0.00258 -0.00015 0.00055
Er1 0.00094 -0.00004 0.00013
Er2 -0.00291 0.00016 -0.00166
Er3 0.00138 0.00009 -0.00097
Er4 -0.00230 0.00003 0.01199
Er5 0.00921 -0.00014 0.01065
Er6 -0.00255 0.00015 0.00092
Bi1 -0.00338 -0.00001 0.00299
Bi2 -0.00090 0.00024 -0.00123
Bi3 -0.00130 -0.00014 -0.00221
Bi4 -0.00054 0.00009 -0.00337
Bi5 0.00124 0.00013 0.00102
Bi6 -0.00024 -0.00005 -0.00050
Bi7 0.00396 0.00009 -0.00019
Bi8 0.00240 -0.00019 0.00067
Bi9 0.00115 0.00017 0.00286
Bi10 0.00357 0.00015 0.00700
Bi11 0.00992 -0.00005 -0.04876
Bi12 0.00158 -0.00013 0.00190
Bi13 -0.00397 -0.00018 -0.00438
Bi14 -0.00099 -0.00007 0.00196
Bi15 0.00313 0.00001 0.01037
Bi16 -0.02159 -0.00013 0.00835

Bi11 moved by 0.00186 0.00000 -0.01488
Sb1 -0.00430 0.00015 0.00001
Sb2 0.00280 -0.00020 -0.00238
Er1 0.00215 -0.00005 0.00082
Er2 0.00370 0.00015 0.00026
Er3 -0.00063 0.00013 -0.00052
Er4 0.00087 -0.00001 -0.01011
Er5 -0.01064 -0.00032 -0.00992
Er6 0.00147 0.00016 -0.00279
Bi1 0.00485 -0.00024 -0.00116
Bi2 0.00178 0.00015 0.00151
Bi3 0.00166 0.00006 -0.00093
Bi4 0.00051 0.00008 -0.00465
Bi5 -0.00045 0.00009 0.00070
Bi6 -0.00172 -0.00003 -0.00140
Bi7 -0.00046 0.00025 0.00014
Bi8 -0.00187 -0.00027 -0.00135
Bi9 -0.00091 0.00017 0.00300
Bi10 -0.00676 0.00003 -0.00510
Bi11 -0.01101 -0.00004 0.04909
Bi12 -0.00015 -0.00016 -0.00259
Bi13 0.00437 -0.00019 0.00325
Bi14 -0.00202 -0.00005 0.00337
Bi15 -0.00410 0.00007 -0.01006
Bi16 0.02086 0.00007 -0.00917

Bi11 moved by 0.01488 -0.00188 0.00000
Sb1 0.00519 0.00003 0.00235
Sb2 0.00154 0.00000 -0.00031
Er1 0.00088 0.00004 -0.00092
Er2 0.00105 0.00029 -0.00024
Er3 -0.00131 0.00014 -0.00070
Er4 -0.00135 -0.00022 -0.00375
Er5 0.00464 -0.00141 0.01141
Er6 0.00308 -0.00003 -0.00275
Bi1 0.00792 -0.00085 -0.00138
Bi2 -0.00118 0.00017 -0.00140
Bi3 0.00053 0.00000 -0.00106
Bi4 0.00052 0.00010 -0.00479
Bi5 0.00092 0.00000 0.00057
Bi6 -0.00065 -0.00006 -0.00117
Bi7 -0.00204 0.00056 0.00178
Bi8 0.00469 -0.00018 0.00670
Bi9 -0.00043 0.00017 0.00357
Bi10 0.00121 -0.00016 0.00106
Bi11 -0.07494 0.00695 0.00070
Bi12 -0.00173 -0.00029 0.00251
Bi13 0.00509 0.00007 0.00181
Bi14 -0.00098 -0.00011 0.00275
Bi15 -0.00508 -0.00007 -0.00190
Bi16 0.05243 -0.00513 -0.01483

Bi11 moved by -0.01488 0.00188 0.00000
Sb1 -0.00469 0.00011 -0.00049
Sb2 -0.00125 -0.00035 -0.00150
Er1 0.00219 -0.00013 0.00182
Er2 -0.00027 0.00002 -0.00115
Er3 0.00199 0.00008 -0.00075
Er4 0.00015 0.00024 0.00515
Er5 -0.00592 0.00101 -0.01051
Er6 -0.00412 0.00034 0.00092
Bi1 -0.00645 0.00062 0.00318
Bi2 0.00204 0.00022 0.00165
Bi3 -0.00018 -0.00008 -0.00209
Bi4 -0.00052 0.00007 -0.00324
Bi5 -0.00013 0.00023 0.00116
Bi6 -0.00129 -0.00002 -0.00073
Bi7 0.00555 -0.00023 -0.00182
Bi8 -0.00403 -0.00028 -0.00715
Bi9 0.00068 0.00018 0.00230
Bi10 -0.00450 0.00033 0.00081
Bi11 0.07486 -0.00756 -0.00151
Bi12 0.00309 0.00001 -0.00327
Bi13 -0.00478 -0.00044 -0.00284
Bi14 -0.00200 -0.00002 0.00255
Bi15 0.00404 0.00014 0.00249
Bi16 -0.05444 0.00552 0.01502

Bi12 moved by 0.00000 0.01500 0.00000
Sb1 0.00026 0.00019 0.00097
Sb2 0.00017 0.00057 -0.00089
Er1 0.00153 -0.00074 0.00043
Er2 0.00043 0.00011 -0.00072
Er3 0.00034 0.00006 -0.00073
Er4 -0.00111 0.01831 0.00052
Er5 -0.00059 0.00048 0.00053
Er6 -0.00011 0.02753 -0.00021
Bi1 0.00069 -0.00061 0.00090
Bi2 0.00044 0.00066 0.00012
Bi3 0.00013 -0.00316 -0.00157
Bi4 -0.00003 -0.00108 -0.00403
Bi5 0.00039 0.00004 0.00088
Bi6 -0.00097 0.00231 -0.00094
Bi7 0.00182 0.00061 -0.00003
Bi8 0.00033 -0.00029 -0.00030
Bi9 0.00011 0.00956 0.00295
Bi10 -0.00123 0.02149 0.00036
Bi11 -0.00091 0.00111 0.00007
Bi12 0.00034 -0.08492 -0.00042
Bi13 0.00018 0.00064 -0.00056
Bi14 -0.00150 0.00309 0.00264
Bi15 -0.00057 0.00301 0.00037
Bi16 -0.00013 0.00104 -0.00032

Bi12 moved by 0.00000 -0.01500 0.00000
Sb1 0.00022 -0.00005 0.00093
Sb2 0.00015 -0.00093 -0.00093
Er1 0.00153 0.00065 0.00046
Er2 0.00039 0.00020 -0.00071
Er3 0.00040 0.00015 -0.00072
Er4 -0.00115 -0.01829 0.00056
Er5 -0.00054 -0.00094 0.00062
Er6 -0.00016 -0.02722 -0.00031
Bi1 0.00070 0.00036 0.00094
Bi2 0.00044 -0.00026 0.00014
Bi3 0.00014 0.00308 -0.00159
Bi4 0.00003 0.00126 -0.00397
Bi5 0.00044 0.00017 0.00085
Bi6 -0.00097 -0.00239 -0.00097
Bi7 0.00175 -0.00027 0.00000
Bi8 0.00019 -0.00017 -0.00028
Bi9 0.00014 -0.00922 0.00290
Bi10 -0.00119 -0.02131 0.00035
Bi11 -0.00090 -0.00120 0.00004
Bi12 0.00044 0.08464 -0.00039
Bi13 0.00010 -0.00101 -0.00061
Bi14 -0.00150 -0.00321 0.00264
Bi15 -0.00050 -0.00293 0.00041
Bi16 -0.00013 -0.00110 -0.00036

Bi12 moved by -0.00186 0.00000 0.01488
Sb1 0.00094 0.00009 0.00151
Sb2 -0.00314 -0.00018 -0.00009
Er1 0.00138 -0.00009 -0.00021
Er2 0.00118 0.00014 0.00018
Er3 0.00001 0.00008 -0.00086
Er4 0.01019 0.00004 0.00681
Er5 -0.00177 -0.00018 0.00126
Er6 0.01292 0.00021 0.01753
Bi1 0.00094 -0.00011 0.00080
Bi2 -0.00021 0.00016 -0.00040
Bi3 0.00098 -0.00002 -0.00181
Bi4 0.00010 0.00007 -0.00535
Bi5 0.00048 0.00019 0.00115
Bi6 -0.00105 -0.00005 -0.00125
Bi7 0.00151 0.00013 0.00036
Bi8 -0.00092 -0.00026 0.00042
Bi9 -0.00661 0.00017 0.00586
Bi10 -0.01742 0.00007 0.02731
Bi11 0.00228 -0.00004 0.00257
Bi12 0.00253 -0.00015 -0.07162
Bi13 -0.00047 -0.00023 0.00339
Bi14 0.00167 -0.00002 0.00364
Bi15 -0.00596 0.00000 0.00738
Bi16 0.00043 -0.00001 0.00144

Bi12 moved by 0.00186 0.00000 -0.01488
Sb1 -0.00045 0.00005 0.00037
Sb2 0.00335 -0.00017 -0.00174
Er1 0.00170 0.00000 0.00114
Er2 -0.00037 0.00016 -0.00161
Er3 0.00072 0.00014 -0.00059
Er4 -0.01123 -0.00002 -0.00516
Er5 0.00062 -0.00028 -0.00007
Er6 -0.01351 0.00010 -0.01888
Bi1 0.00049 -0.00013 0.00102
Bi2 0.00109 0.00024 0.00067
Bi3 -0.00070 -0.00006 -0.00134
Bi4 -0.00011 0.00011 -0.00268
Bi5 0.00035 0.00003 0.00055
Bi6 -0.00088 -0.00003 -0.00065
Bi7 0.00204 0.00021 -0.00038
Bi8 0.00142 -0.00020 -0.00102
Bi9 0.00689 0.00018 0.00000
Bi10 0.01489 0.00011 -0.02607
Bi11 -0.00410 -0.00005 -0.00251
Bi12 -0.00239 -0.00013 0.07062
Bi13 0.00076 -0.00015 -0.00446
Bi14 -0.00463 -0.00011 0.00168
Bi15 0.00486 0.00008 -0.00672
Bi16 -0.00079 -0.00005 -0.00216

Bi12 moved by 0.01488 -0.00188 0.00000
Sb1 0.00006 0.00002 0.00088
Sb2 0.00560 -0.00028 -0.00384
Er1 0.00252 0.00003 0.00192
Er2 -0.00035 0.00017 -0.00181
Er3 0.00067 0.00014 -0.00063
Er4 0.02127 -0.00214 0.01062
Er5 0.00049 -0.00034 0.00020
Er6 0.01898 -0.00333 0.02115
Bi1 0.00129 -0.00007 0.00112
Bi2 0.00078 0.00018 -0.00039
Bi3 -0.00121 0.00038 -0.00134
Bi4 0.00069 0.00027 -0.00153
Bi5 0.00098 0.00006 0.00068
Bi6 -0.00064 -0.00033 -0.00058
Bi7 0.00186 0.00011 0.00056
Bi8 0.00386 -0.00026 0.00114
Bi9 0.00593 -0.00095 -0.00129
Bi10 0.01899 -0.00269 -0.01721
Bi11 -0.00329 -0.00018 0.00064
Bi12 -0.08220 0.01049 -0.00802
Bi13 -0.00037 -0.00037 -0.00090
Bi14 0.00027 -0.00047 0.00247
Bi15 0.00095 -0.00026 -0.00606
Bi16 0.00287 -0.00017 0.00224

Bi12 moved by -0.01488 0.00188 0.00000
Sb1 0.00045 0.00011 0.00101
Sb2 -0.00542 -0.00007 0.00210
Er1 0.00055 -0.00012 -0.00101
Er2 0.00115 0.00014 0.00040
Er3 0.00006 0.00008 -0.00082
Er4 -0.02336 0.00242 -0.00958
Er5 -0.00165 -0.00011 0.00094
Er6 -0.02016 0.00347 -0.02262
Bi1 0.00012 -0.00018 0.00071
Bi2 0.00011 0.00021 0.00062
Bi3 0.00151 -0.00045 -0.00182
Bi4 -0.00071 -0.00009 -0.00654
Bi5 -0.00015 0.00015 0.00103
Bi6 -0.00130 0.00024 -0.00131
Bi7 0.00169 0.00023 -0.00059
Bi8 -0.00320 -0.00021 -0.00170
Bi9 -0.00571 0.00127 0.00719
Bi10 -0.02188 0.00263 0.01826
Bi11 0.00153 0.00009 -0.00049
Bi12 0.08403 -0.01061 0.00784
Bi13 0.00067 -0.00001 -0.00025
Bi14 -0.00321 0.00034 0.00291
Bi15 -0.00189 0.00034 0.00670
Bi16 -0.00322 0.00012 -0.00298

Bi13 moved by 0.00000 0.01500 0.00000
Sb1 0.00029 0.00036 0.00100
Sb2 0.00010 0.01177 -0.00093
Er1 0.00154 -0.00021 0.00046
Er2 0.00046 0.00027 -0.00072
Er3 0.00034 -0.00131 -0.00071
Er4 -0.00059 -0.00137 0.00078
Er5 -0.00061 0.00034 0.00049
Er6 -0.00040 0.00776 -0.00110
Bi1 0.00065 0.00013 0.00086
Bi2 0.00048 0.00011 0.00011
Bi3 0.00023 0.00020 -0.00164
Bi4 0.00014 0.00245 -0.00400
Bi5 0.00045 0.00178 0.00077
Bi6 -0.00104 -0.00007 -0.00089
Bi7 0.00175 0.00083 0.00006
Bi8 0.00026 -0.00036 -0.00030
Bi9 0.00009 0.00010 0.00295
Bi10 -0.00168 -0.00084 0.00099
Bi11 -0.00081 -0.00158 0.00009
Bi12 0.00063 0.00068 -0.00043
Bi13 0.00058 -0.05137 0.00011
Bi14 -0.00156 -0.00009 0.00260
Bi15 -0.00115 0.02607 -0.00016
Bi16 -0.00016 0.00435 -0.00040

Bi13 moved by 0.00000 -0.01500 0.00000
Sb1 0.00022 -0.00023 0.00087
Sb2 0.00010 -0.01212 -0.00098
Er1 0.00154 0.00011 0.00048
Er2 0.00034 0.00003 -0.00069
Er3 0.00036 0.00152 -0.00070
Er4 -0.00056 0.00139 0.00068
Er5 -0.00049 -0.00080 0.00062
Er6 -0.00042 -0.00745 -0.00113
Bi1 0.00081 -0.00038 0.00096
Bi2 0.00040 0.00029 0.00014
Bi3 0.00009 -0.00028 -0.00151
Bi4 -0.00009 -0.00227 -0.00398
Bi5 0.00040 -0.00157 0.00092
Bi6 -0.00090 -0.00001 -0.00101
Bi7 0.00179 -0.00049 -0.00007
Bi8 0.00026 -0.00011 -0.00031
Bi9 0.00020 0.00024 0.00292
Bi10 -0.00177 0.00102 0.00080
Bi11 -0.00094 0.00149 0.00007
Bi12 0.00079 -0.00096 -0.00033
Bi13 0.00063 0.05099 0.00019
Bi14 -0.00147 -0.00003 0.00273
Bi15 -0.00107 -0.02599 -0.00039
Bi16 -0.00021 -0.00441 -0.00029

Bi13 moved by -0.00186 0.00000 0.01488
Sb1 -0.00013 0.00003 0.00107
Sb2 0.00507 -0.00014 0.00043
Er1 0.00243 -0.00003 0.00016
Er2 0.00142 0.00018 0.00006
Er3 -0.00125 0.00011 -0.00094
Er4 -0.00209 -0.00005 -0.00440
Er5 -0.00360 -0.00018 0.00126
Er6 -0.00713 0.00010 0.01307
Bi1 0.00217 -0.00022 0.00166
Bi2 -0.00003 0.00022 0.00053
Bi3 0.00133 -0.00004 -0.00159
Bi4 -0.00009 0.00010 -0.00481
Bi5 0.00003 0.00002 0.00231
Bi6 -0.00113 -0.00004 -0.00084
Bi7 0.00150 0.00023 -0.00018
Bi8 0.00035 -0.00017 0.00003
Bi9 -0.00053 0.00017 0.00453
Bi10 -0.00050 0.00002 0.00087
Bi11 0.00087 -0.00007 -0.00303
Bi12 0.00046 -0.00012 0.00354
Bi13 -0.00663 -0.00023 -0.04967
Bi14 -0.00513 -0.00002 0.00324
Bi15 0.01737 0.00011 0.02931
Bi16 -0.00477 0.00002 0.00339

Bi13 moved by 0.00186 0.00000 -0.01488
Sb1 0.00065 0.00011 0.00082
Sb2 -0.00470 -0.00021 -0.00223
Er1 0.00066 -0.00007 0.00078
Er2 -0.00059 0.00012 -0.00145
Er3 0.00188 0.00011 -0.00050
Er4 0.00092 0.00007 0.00569
Er5 0.00246 -0.00028 -0.00005
Er6 0.00639 0.00021 -0.01552
Bi1 -0.00065 -0.00003 0.00015
Bi2 0.00090 0.00018 -0.00029
Bi3 -0.00100 -0.00004 -0.00158
Bi4 0.00004 0.00008 -0.00324
Bi5 0.00081 0.00020 -0.00058
Bi6 -0.00082 -0.00004 -0.00106
Bi7 0.00201 0.00010 0.00017
Bi8 0.00017 -0.00030 -0.00066
Bi9 0.00079 0.00017 0.00136
Bi10 -0.00296 0.00015 0.00089
Bi11 -0.00254 -0.00002 0.00312
Bi12 0.00098 -0.00016 -0.00440
Bi13 0.00710 -0.00015 0.04954
Bi14 0.00216 -0.00010 0.00213
Bi15 -0.01894 -0.00004 -0.02908
Bi16 0.00428 -0.00007 -0.00401

Bi13 moved by 0.01488 -0.00188 0.00000
Sb1 0.00114 0.00001 0.00062
Sb2 0.00508 -0.00165 0.00167
Er1 0.00107 0.00000 0.00016
Er2 -0.00031 0.00013 -0.00079
Er3 -0.00079 0.00025 0.00183
Er4 0.00225 0.00017 -0.00084
Er5 0.00528 -0.00032 0.00101
Er6 0.00268 -0.00080 -0.00703
Bi1 0.00101 -0.00015 0.00056
Bi2 0.00027 0.00015 -0.00070
Bi3 0.00163 -0.00004 -0.00025
Bi4 0.00094 -0.00025 -0.00415
Bi5 0.00074 -0.00006 0.00035
Bi6 -0.00074 -0.00005 -0.00081
Bi7 0.00235 0.00011 0.00062
Bi8 0.00134 -0.00024 -0.00076
Bi9 0.00111 0.00020 0.00561
Bi10 -0.00322 0.00018 0.00127
Bi11 0.00401 0.00013 -0.00342
Bi12 0.00019 -0.00021 -0.00104
Bi13 -0.05021 0.00607 -0.01335
Bi14 0.00167 -0.00009 -0.00134
Bi15 0.02208 -0.00300 0.02185
Bi16 0.00042 -0.00057 -0.00110

Bi13 moved by -0.01488 0.00188 0.00000
Sb1 -0.00068 0.00013 0.00125
Sb2 -0.00484 0.00132 -0.00361
Er1 0.00198 -0.00010 0.00078
Er2 0.00111 0.00017 -0.00064
Er3 0.00150 -0.00004 -0.00324
Er4 -0.00342 -0.00016 0.00224
Er5 -0.00703 -0.00015 0.00009
Er6 -0.00367 0.00103 0.00503
Bi1 0.00044 -0.00009 0.00126
Bi2 0.00062 0.00024 0.00100
Bi3 -0.00127 -0.00004 -0.00289
Bi4 -0.00089 0.00041 -0.00389
Bi5 0.00011 0.00028 0.00133
Bi6 -0.00121 -0.00003 -0.00108
Bi7 0.00119 0.00022 -0.00064
Bi8 -0.00080 -0.00023 0.00009
Bi9 -0.00083 0.00014 0.00038
Bi10 -0.00023 0.00000 0.00049
Bi11 -0.00584 -0.00020 0.00369
Bi12 0.00120 -0.00008 0.00030
Bi13 0.05141 -0.00668 0.01307
Bi14 -0.00463 -0.00004 0.00659
Bi15 -0.02345 0.00336 -0.02200
Bi16 -0.00077 0.00053 0.00040

Bi14 moved by 0.00000 0.01500 0.00000
Sb1 0.00026 0.00019 0.00095
Sb2 0.00012 -0.00008 -0.00091
Er1 0.00235 0.02140 0.00070
Er2 0.00041 0.00018 -0.00075
Er3 0.00039 0.00014 -0.00072
Er4 -0.00058 -0.00011 0.00075
Er5 -0.00052 -0.00017 0.00050
Er6 -0.00114 0.02294 -0.00105
Bi1 0.00069 -0.00005 0.00093
Bi2 0.00042 -0.00037 0.00015
Bi3 0.00024 -0.00003 -0.00158
Bi4 -0.00011 -0.00015 -0.00376
Bi5 0.00035 0.00006 0.00088
Bi6 -0.00102 0.00130 -0.00096
Bi7 0.00181 0.00010 -0.00002
Bi8 0.00042 0.01500 -0.00067
Bi9 0.00010 0.00987 0.00289
Bi10 -0.00176 -0.00111 0.00090
Bi11 -0.00090 0.00047 0.00007
Bi12 0.00074 0.00301 -0.00036
Bi13 0.00013 -0.00022 -0.00055
Bi14 -0.00172 -0.07169 0.00269
Bi15 -0.00052 -0.00067 0.00024
Bi16 -0.00015 -0.00001 -0.00034

Bi14 moved by 0.00000 -0.01500 0.00000
Sb1 0.00023 -0.00006 0.00095
Sb2 0.00013 -0.00027 -0.00091
Er1 0.00192 -0.02150 0.00062
Er2 0.00041 0.00013 -0.00071
Er3 0.00033 0.00008 -0.00071
Er4 -0.00056 0.00013 0.00068
Er5 -0.00057 -0.00029 0.00065
Er6 -0.00129 -0.02264 -0.00105
Bi1 0.00071 -0.00020 0.00091
Bi2 0.00049 0.00077 0.00012
Bi3 0.00010 -0.00005 -0.00155
Bi4 -0.00008 0.00033 -0.00389
Bi5 0.00041 0.00015 0.00082
Bi6 -0.00098 -0.00138 -0.00096
Bi7 0.00175 0.00023 -0.00003
Bi8 0.00049 -0.01546 -0.00107
Bi9 0.00022 -0.00953 0.00305
Bi10 -0.00177 0.00128 0.00090
Bi11 -0.00094 -0.00056 0.00008
Bi12 0.00076 -0.00329 -0.00045
Bi13 0.00019 -0.00016 -0.00062
Bi14 -0.00134 0.07157 0.00324
Bi15 -0.00047 0.00075 0.00031
Bi16 -0.00013 -0.00004 -0.00038

Bi14 moved by -0.00186 0.00000 0.01488
Sb1 0.00082 0.00011 0.00133
Sb2 -0.00026 -0.00027 -0.00064
Er1 0.00204 0.00000 0.00047
Er2 0.00066 0.00015 -0.00076
Er3 0.00024 0.00011 -0.00057
Er4 0.00029 0.00003 0.00091
Er5 -0.00075 -0.00019 0.00128
Er6 0.00740 0.00024 0.00010
Bi1 0.00054 -0.00015 0.00143
Bi2 0.00156 0.00019 0.00061
Bi3 0.00030 -0.00001 -0.00112
Bi4 -0.00234 0.00010 -0.00315
Bi5 -0.00525 0.00013 -0.00015
Bi6 0.00048 -0.00007 0.00031
Bi7 0.00124 0.00015 -0.00017
Bi8 -0.00979 -0.00004 0.02060
Bi9 0.00096 0.00011 0.02013
Bi10 0.00338 0.00011 0.00357
Bi11 -0.00088 -0.00006 -0.00068
Bi12 0.00028 -0.00014 0.00015
Bi13 -0.00424 -0.00024 -0.00013
Bi14 0.00411 -0.00030 -0.04311
Bi15 -0.00021 0.00004 -0.00004
Bi16 -0.00060 0.00000 -0.00037

Bi14 moved by 0.00186 0.00000 -0.01488
Sb1 -0.00035 0.00003 0.00055
Sb2 0.00052 -0.00008 -0.00117
Er1 0.00106 -0.00010 0.00047
Er2 0.00016 0.00015 -0.00067
Er3 0.00051 0.00010 -0.00087
Er4 -0.00145 -0.00001 0.00051
Er5 -0.00035 -0.00027 -0.00013
Er6 -0.00854 0.00006 -0.00185
Bi1 0.00085 -0.00010 0.00041
Bi2 -0.00070 0.00020 -0.00034
Bi3 0.00001 -0.00007 -0.00198
Bi4 0.00216 0.00007 -0.00460
Bi5 0.00615 0.00008 0.00186
Bi6 -0.00245 -0.00001 -0.00224
Bi7 0.00234 0.00018 0.00012
Bi8 0.01077 -0.00043 -0.02262
Bi9 -0.00064 0.00023 -0.01406
Bi10 -0.00691 0.00006 -0.00189
Bi11 -0.00095 -0.00003 0.00084
Bi12 0.00116 -0.00014 -0.00092
Bi13 0.00449 -0.00013 -0.00106
Bi14 -0.00742 0.00019 0.04938
Bi15 -0.00075 0.00004 0.00061
Bi16 0.00033 -0.00005 -0.00034

Bi14 moved by 0.01488 -0.00188 0.00000
Sb1 0.00072 0.00005 0.00093
Sb2 0.00038 -0.00022 -0.00113
Er1 0.03405 -0.00274 0.01093
Er2 0.00037 0.00016 0.00021
Er3 0.00085 0.00010 -0.00076
Er4 -0.00083 0.00001 0.00147
Er5 -0.00074 -0.00023 0.00060
Er6 0.03147 -0.00243 0.00938
Bi1 0.00105 -0.00014 0.00058
Bi2 0.00162 0.00029 -0.00067
Bi3 0.00206 -0.00001 -0.00211
Bi4 0.00156 0.00015 -0.00670
Bi5 0.00629 0.00011 -0.00193
Bi6 -0.00023 -0.00021 0.00169
Bi7 0.00139 0.00019 0.00119
Bi8 0.00863 -0.00224 -0.00918
Bi9 -0.00060 -0.00107 -0.00084
Bi10 -0.00187 0.00026 -0.00013
Bi11 -0.00038 -0.00013 0.00066
Bi12 0.00244 -0.00053 0.00294
Bi13 0.00330 -0.00023 -0.00379
Bi14 -0.09295 0.00871 -0.00298
Bi15 0.00149 0.00014 -0.00024
Bi16 -0.00006 -0.00001 -0.00010

Bi14 moved by -0.01488 0.00188 0.00000
Sb1 -0.00024 0.00009 0.00096
Sb2 -0.00014 -0.00013 -0.00066
Er1 -0.02998 0.00240 -0.00957
Er2 0.00046 0.00014 -0.00163
Er3 -0.00004 0.00012 -0.00068
Er4 -0.00033 0.00001 -0.00007
Er5 -0.00041 -0.00023 0.00053
Er6 -0.03373 0.00302 -0.01154
Bi1 0.00040 -0.00011 0.00124
Bi2 -0.00071 0.00010 0.00095
Bi3 -0.00177 -0.00007 -0.00102
Bi4 -0.00153 0.00005 -0.00128
Bi5 -0.00542 0.00011 0.00354
Bi6 -0.00171 0.00012 -0.00357
Bi7 0.00213 0.00015 -0.00123
Bi8 -0.00816 0.00169 0.00846
Bi9 0.00090 0.00141 0.00676
Bi10 -0.00166 -0.00008 0.00186
Bi11 -0.00139 0.00004 -0.00050
Bi12 -0.00104 0.00026 -0.00378
Bi13 -0.00300 -0.00015 0.00271
Bi14 0.09011 -0.00882 0.00832
Bi15 -0.00246 -0.00007 0.00077
Bi16 -0.00027 -0.00005 -0.00059

Bi15 moved by 0.00000 0.01500 0.00000
Sb1 0.00022 0.00072 0.00089
Sb2 0.00003 -0.00129 -0.00115
Er1 0.00155 -0.00024 0.00042
Er2 0.00042 0.00039 -0.00068
Er3 0.00037 0.00185 -0.00072
Er4 -0.00060 0.00161 0.00068
Er5 -0.00090 0.02046 0.00106
Er6 -0.00065 0.00317 -0.00085
Bi1 0.00078 -0.00084 0.00095
Bi2 0.00037 -0.00036 0.00013
Bi3 0.00010 -0.00119 -0.00158
Bi4 0.00000 0.00141 -0.00396
Bi5 0.00039 -0.00002 0.00092
Bi6 -0.00092 0.00064 -0.00097
Bi7 0.00176 -0.00001 0.00003
Bi8 0.00025 -0.00027 -0.00026
Bi9 0.00017 0.00122 0.00288
Bi10 -0.00180 -0.00008 0.00085
Bi11 -0.00081 0.00113 -0.00004
Bi12 0.00079 0.00283 -0.00046
Bi13 0.00088 0.02584 0.00006
Bi14 -0.00148 -0.00078 0.00267
Bi15 -0.00073 -0.05509 -0.00053
Bi16 -0.00020 -0.00115 -0.00035

Bi15 moved by 0.00000 -0.01500 0.00000
Sb1 0.00028 -0.00059 0.00096
Sb2 0.00009 0.00094 -0.00095
Er1 0.00152 0.00014 0.00049
Er2 0.00041 -0.00008 -0.00074
Er3 0.00028 -0.00163 -0.00069
Er4 -0.00057 -0.00160 0.00072
Er5 -0.00101 -0.02092 0.00084
Er6 -0.00066 -0.00287 -0.00073
Bi1 0.00069 0.00059 0.00089
Bi2 0.00054 0.00075 0.00013
Bi3 0.00013 0.00111 -0.00165
Bi4 0.00002 -0.00124 -0.00404
Bi5 0.00045 0.00023 0.00080
Bi6 -0.00101 -0.00072 -0.00092
Bi7 0.00183 0.00035 0.00000
Bi8 0.00025 -0.00019 -0.00037
Bi9 0.00009 -0.00088 0.00301
Bi10 -0.00156 0.00025 0.00086
Bi11 -0.00090 -0.00122 0.00001
Bi12 0.00066 -0.00311 -0.00040
Bi13 0.00072 -0.02622 -0.00011
Bi14 -0.00152 0.00065 0.00266
Bi15 -0.00059 0.05517 -0.00049
Bi16 -0.00015 0.00109 -0.00030

Bi15 moved by -0.00186 0.00000 0.01488
Sb1 -0.00290 0.00001 0.00173
Sb2 0.00489 -0.00017 0.00619
Er1 0.00240 0.00002 0.00013
Er2 0.00052 0.00012 -0.00075
Er3 0.00613 0.00018 -0.00074
Er4 -0.00051 0.00000 0.02546
Er5 -0.02179 -0.00030 0.01707
Er6 -0.01683 0.00012 -0.00027
Bi1 -0.00016 -0.00020 0.00072
Bi2 -0.00006 0.00021 0.00079
Bi3 0.00193 0.00005 -0.00040
Bi4 0.00103 0.00006 -0.00424
Bi5 -0.00047 0.00002 0.00100
Bi6 -0.00154 -0.00005 -0.00156
Bi7 0.00043 0.00019 -0.00122
Bi8 0.00121 -0.00026 0.00015
Bi9 -0.00045 0.00023 0.00237
Bi10 -0.00239 0.00006 0.00222
Bi11 -0.00247 -0.00001 0.00973
Bi12 -0.00583 -0.00016 0.00650
Bi13 0.01953 -0.00007 0.02886
Bi14 -0.00227 -0.00009 0.00223
Bi15 0.01946 0.00003 -0.09662
Bi16 0.00017 -0.00001 0.00065

Bi15 moved by 0.00186 0.00000 -0.01488
Sb1 0.00345 0.00012 0.00011
Sb2 -0.00472 -0.00018 -0.00806
Er1 0.00066 -0.00012 0.00080
Er2 0.00029 0.00018 -0.00065
Er3 -0.00548 0.00003 -0.00071
Er4 -0.00092 0.00002 -0.02517
Er5 0.02005 -0.00016 -0.01568
Er6 0.01614 0.00019 -0.00148
Bi1 0.00161 -0.00005 0.00109
Bi2 0.00094 0.00018 -0.00056
Bi3 -0.00162 -0.00013 -0.00274
Bi4 -0.00109 0.00011 -0.00389
Bi5 0.00133 0.00020 0.00072
Bi6 -0.00039 -0.00003 -0.00035
Bi7 0.00310 0.00015 0.00121
Bi8 -0.00076 -0.00020 -0.00079
Bi9 0.00066 0.00011 0.00355
Bi10 -0.00095 0.00012 -0.00047
Bi11 0.00077 -0.00008 -0.00940
Bi12 0.00729 -0.00012 -0.00731
Bi13 -0.01866 -0.00031 -0.02976
Bi14 -0.00075 -0.00003 0.00313
Bi15 -0.02040 0.00005 0.09771
Bi16 -0.00055 -0.00005 -0.00131

Bi15 moved by 0.01488 -0.00188 0.00000
Sb1 0.00498 0.00005 0.00158
Sb2 0.00869 -0.00010 0.00623
Er1 0.00136 -0.00007 0.00061
Er2 -0.00006 0.00014 -0.00076
Er3 0.00804 -0.00010 -0.00212
Er4 -0.00515 -0.00012 0.00429
Er5 0.01706 -0.00264 -0.02189
Er6 0.03624 -0.00019 -0.01276
Bi1 0.00005 -0.00004 0.00009
Bi2 0.00045 0.00025 -0.00049
Bi3 0.00093 0.00003 0.00009
Bi4 0.00065 -0.00001 -0.00413
Bi5 0.00006 0.00020 0.00073
Bi6 -0.00069 -0.00012 -0.00129
Bi7 0.00008 0.00014 -0.00151
Bi8 -0.00043 -0.00018 -0.00006
Bi9 0.00059 0.00001 0.00244
Bi10 -0.00068 0.00011 0.00146
Bi11 -0.00544 -0.00020 0.00308
Bi12 0.00209 -0.00055 -0.00561
Bi13 0.02308 -0.00364 0.02085
Bi14 0.00048 0.00000 0.00318
Bi15 -0.09310 0.00690 0.00838
Bi16 0.00074 0.00014 -0.00238

Bi15 moved by -0.01488 0.00188 0.00000
Sb1 -0.00456 0.00010 0.00035
Sb2 -0.00886 -0.00023 -0.00841
Er1 0.00172 -0.00003 0.00033
Er2 0.00087 0.00017 -0.00064
Er3 -0.00737 0.00032 0.00068
Er4 0.00393 0.00015 -0.00280
Er5 -0.01856 0.00240 0.02362
Er6 -0.03537 0.00053 0.01044
Bi1 0.00142 -0.00022 0.00176
Bi2 0.00040 0.00015 0.00073
Bi3 -0.00061 -0.00011 -0.00325
Bi4 -0.00069 0.00018 -0.00390
Bi5 0.00082 0.00002 0.00099
Bi6 -0.00125 0.00004 -0.00061
Bi7 0.00347 0.00019 0.00149
Bi8 0.00094 -0.00028 -0.00055
Bi9 -0.00033 0.00033 0.00346
Bi10 -0.00270 0.00006 0.00026
Bi11 0.00368 0.00011 -0.00302
Bi12 -0.00072 0.00026 0.00485
Bi13 -0.02243 0.00293 -0.02112
Bi14 -0.00346 -0.00012 0.00214
Bi15 0.09074 -0.00674 -0.00852
Bi16 -0.00107 -0.00019 0.00171

Bi16 moved by 0.00000 0.01500 0.00000
Sb1 0.00017 0.00373 0.00094
Sb2 0.00012 0.00032 -0.00094
Er1 0.00149 0.00015 0.00057
Er2 0.00040 0.00234 -0.00066
Er3 0.00041 0.00021 -0.00072
Er4 -0.00039 0.01780 0.00122
Er5 -0.00053 0.00099 0.00072
Er6 -0.00057 -0.00108 -0.00092
Bi1 0.00047 0.00992 0.00095
Bi2 0.00050 -0.00057 0.00008
Bi3 0.00018 0.00034 -0.00158
Bi4 0.00000 -0.00005 -0.00400
Bi5 0.00039 0.00038 0.00068
Bi6 -0.00098 -0.00063 -0.00095
Bi7 0.00167 0.00546 0.00007
Bi8 0.00028 -0.00017 -0.00029
Bi9 0.00013 0.00022 0.00288
Bi10 -0.00178 -0.00087 0.00089
Bi11 0.00009 0.04303 -0.00046
Bi12 0.00070 0.00093 -0.00038
Bi13 0.00014 0.00420 -0.00055
Bi14 -0.00146 -0.00005 0.00268
Bi15 -0.00045 -0.00108 0.00031
Bi16 -0.00099 -0.08551 -0.00053

Bi16 moved by 0.00000 -0.01500 0.00000
Sb1 0.00025 -0.00359 0.00092
Sb2 0.00013 -0.00067 -0.00090
Er1 0.00155 -0.00025 0.00037
Er2 0.00041 -0.00204 -0.00078
Er3 0.00036 0.00000 -0.00071
Er4 -0.00047 -0.01778 0.00111
Er5 -0.00049 -0.00145 0.00069
Er6 -0.00054 0.00139 -0.00089
Bi1 0.00035 -0.01016 0.00103
Bi2 0.00041 0.00096 0.00020
Bi3 0.00009 -0.00042 -0.00158
Bi4 -0.00002 0.00023 -0.00399
Bi5 0.00043 -0.00016 0.00098
Bi6 -0.00095 0.00055 -0.00095
Bi7 0.00183 -0.00512 -0.00005
Bi8 0.00026 -0.00029 -0.00029
Bi9 0.00014 0.00012 0.00296
Bi10 -0.00175 0.00105 0.00086
Bi11 -0.00004 -0.04312 -0.00027
Bi12 0.00073 -0.00121 -0.00041
Bi13 0.00015 -0.00457 -0.00064
Bi14 -0.00151 -0.00008 0.00263
Bi15 -0.00049 0.00115 0.00027
Bi16 -0.00082 0.08546 -0.00053

Bi16 moved by -0.00186 0.00000 0.01488
Sb1 0.00365 0.00007 0.00535
Sb2 -0.00136 -0.00017 0.00715
Er1 0.00132 -0.00004 -0.00014
Er2 0.00645 0.00015 0.00392
Er3 -0.00026 0.00010 0.00016
Er4 0.01002 0.00006 0.02754
Er5 -0.00753 -0.00016 0.03348
Er6 0.00079 0.00017 -0.00225
Bi1 -0.00703 -0.00017 0.00103
Bi2 -0.00028 0.00021 0.00025
Bi3 0.00070 -0.00004 -0.00102
Bi4 0.00000 0.00008 -0.00419
Bi5 0.00025 0.00008 0.00133
Bi6 -0.00068 -0.00008 -0.00099
Bi7 -0.00168 0.00021 0.00222
Bi8 0.00191 -0.00024 0.00204
Bi9 0.00010 0.00019 0.00324
Bi10 -0.00585 0.00006 -0.00237
Bi11 -0.02236 -0.00007 0.00887
Bi12 0.00296 -0.00013 0.00161
Bi13 -0.00068 -0.00024 0.00360
Bi14 -0.00127 -0.00004 0.00274
Bi15 -0.00263 0.00001 0.00095
Bi16 0.02347 -0.00002 -0.09453

Bi16 moved by 0.00186 0.00000 -0.01488
Sb1 -0.00316 0.00007 -0.00346
Sb2 0.00157 -0.00018 -0.00888
Er1 0.00175 -0.00006 0.00106
Er2 -0.00577 0.00016 -0.00527
Er3 0.00095 0.00012 -0.00162
Er4 -0.01077 -0.00004 -0.02517
Er5 0.00690 -0.00030 -0.03444
Er6 -0.00189 0.00014 0.00045
Bi1 0.00833 -0.00008 0.00077
Bi2 0.00112 0.00018 -0.00001
Bi3 -0.00038 -0.00004 -0.00212
Bi4 -0.00002 0.00010 -0.00383
Bi5 0.00057 0.00014 0.00043
Bi6 -0.00125 0.00000 -0.00090
Bi7 0.00522 0.00013 -0.00228
Bi8 -0.00139 -0.00022 -0.00270
Bi9 0.00017 0.00015 0.00263
Bi10 0.00245 0.00011 0.00416
Bi11 0.02085 -0.00003 -0.00856
Bi12 -0.00151 -0.00016 -0.00239
Bi13 0.00097 -0.00013 -0.00472
Bi14 -0.00173 -0.00008 0.00259
Bi15 0.00169 0.00006 -0.00038
Bi16 -0.02466 -0.00004 0.09462

Bi16 moved by 0.01488 -0.00188 0.00000
Sb1 0.00220 -0.00040 0.00438
Sb2 -0.00107 -0.00023 -0.00300
Er1 0.00145 -0.00008 -0.00070
Er2 0.00843 -0.00013 0.00310
Er3 0.00188 0.00011 -0.00024
Er4 0.00376 -0.00228 0.01366
Er5 -0.00137 -0.00039 -0.00740
Er6 -0.00144 0.00031 0.00099
Bi1 0.01468 -0.00125 -0.00499
Bi2 -0.00032 0.00036 -0.00091
Bi3 -0.00112 -0.00009 -0.00228
Bi4 0.00025 0.00010 -0.00326
Bi5 0.00106 0.00001 0.00248
Bi6 -0.00046 0.00004 -0.00041
Bi7 0.00878 -0.00051 -0.00333
Bi8 0.00043 -0.00020 0.00104
Bi9 0.00035 0.00013 0.00255
Bi10 -0.00143 0.00025 0.00208
Bi11 0.05336 -0.00560 -0.01489
Bi12 0.00379 -0.00028 0.00063
Bi13 0.00074 -0.00072 -0.00503
Bi14 -0.00139 -0.00007 0.00220
Bi15 0.00043 0.00015 0.00075
Bi16 -0.09299 0.01076 0.01257

Bi16 moved by -0.01488 0.00188 0.00000
Sb1 -0.00167 0.00055 -0.00241
Sb2 0.00134 -0.00013 0.00116
Er1 0.00159 -0.00001 0.00165
Er2 -0.00828 0.00043 -0.00487
Er3 -0.00118 0.00011 -0.00123
Er4 -0.00506 0.00223 -0.01229
Er5 0.00023 -0.00007 0.00853
Er6 0.00035 0.00001 -0.00281
Bi1 -0.01378 0.00115 0.00712
Bi2 0.00120 0.00003 0.00116
Bi3 0.00145 0.00001 -0.00089
Bi4 -0.00028 0.00007 -0.00473
Bi5 -0.00022 0.00020 -0.00082
Bi6 -0.00150 -0.00012 -0.00149
Bi7 -0.00541 0.00087 0.00339
Bi8 0.00014 -0.00027 -0.00159
Bi9 -0.00009 0.00021 0.00330
Bi10 -0.00208 -0.00008 -0.00041
Bi11 -0.05351 0.00506 0.01419
Bi12 -0.00231 -0.00001 -0.00134
Bi13 -0.00045 0.00032 0.00387
Bi14 -0.00159 -0.00005 0.00311
Bi15 -0.00137 -0.00008 -0.00019
Bi16 0.09248 -0.01044 -0.01238
```

### The modes' shifts

Each relaxed mode's eigenvector was applied to the two cells' dynamical matrices, which gives its frequency in each to first order and keeps the modes paired. The bulk modulus from the two cells is 1.0779/0.02400 = 44.9 GPa. For the highest mode the slope is (142.80 − 138.48)/1.0779 = 4.01 cm⁻¹ per GPa, and its Grüneisen parameter, the modulus times the slope over the frequency, is 44.9 × 4.01/140.6 = 1.28. An error bar is half the difference between the slopes from squeezing and from stretching, so it holds both the noise and the curvature.

| cm⁻¹ | Symmetry | Squeezed | Stretched | Slope (cm⁻¹ per GPa) | Grüneisen parameter | Kinetic energy and motion |
| --- | --- | --- | --- | --- | --- | --- |
| 18.78 | A | 18.23 | 19.35 | -1.04 ± 0.06 | -2.48 | Bi 93% |
| 26.55 | A | 26.89 | 26.22 | 0.62 ± 0.02 | 1.05 | Bi 78%, Er 21% |
| 28.44 | A | 29.51 | 27.48 | 1.89 ± 0.03 | 2.99 | Bi 87% |
| 29.50 | A | 29.35 | 29.82 | -0.44 ± 0.18 | -0.67 | Bi 86% |
| 30.17 | A | 31.59 | 28.91 | 2.48 ± 0.05 | 3.69 | Bi 92% |
| 35.59 | A | 36.92 | 34.36 | 2.37 ± 0.01 | 3.00 | Bi 84% |
| 36.24 | A | 37.42 | 35.11 | 2.14 ± 0.04 | 2.65 | Bi 85% |
| 36.27 | A | 37.20 | 35.39 | 1.67 ± 0.02 | 2.07 | Bi 92% |
| 36.36 | A | 37.02 | 35.79 | 1.14 ± 0.05 | 1.41 | Bi 86% |
| 39.44 | A | 39.81 | 39.09 | 0.66 ± 0.01 | 0.75 | Bi 70%, Er 27% |
| 41.41 | A | 42.02 | 40.88 | 1.06 ± 0.05 | 1.15 | Bi 68%, Er 25% |
| 42.64 | A | 44.14 | 41.50 | 2.45 ± 0.24 | 2.58 | Bi 96%; stretches Bi–Bi |
| 44.23 | A | 45.09 | 43.49 | 1.49 ± 0.07 | 1.51 | Bi 84% |
| 44.41 | A | 45.60 | 43.31 | 2.12 ± 0.01 | 2.14 | Bi 93% |
| 45.95 | A | 47.09 | 45.12 | 1.82 ± 0.22 | 1.78 | Bi 95% |
| 46.20 | A | 46.43 | 45.96 | 0.43 ± 0.03 | 0.42 | Bi 77%, Er 22% |
| 48.60 | A | 48.70 | 48.55 | 0.14 ± 0.04 | 0.13 | Bi 86% |
| 49.87 | A | 50.26 | 49.54 | 0.67 ± 0.03 | 0.60 | Bi 89%; stretches Bi–Bi |
| 52.59 | A | 53.64 | 51.59 | 1.91 ± 0.02 | 1.63 | Bi 96%; stretches Bi–Bi |
| 55.03 | A | 55.78 | 54.31 | 1.37 ± 0.03 | 1.12 | Bi 70%, Er 27% |
| 56.36 | A | 57.28 | 55.46 | 1.69 ± 0.06 | 1.34 | Bi 83%, Er 16% |
| 57.04 | A | 56.88 | 57.28 | -0.37 ± 0.10 | -0.29 | Bi 66%, Er 33%; stretches Bi–Bi |
| 58.94 | A | 59.54 | 58.35 | 1.11 ± 0.04 | 0.84 | Bi 93%; stretches Bi–Bi |
| 60.48 | A | 61.68 | 59.36 | 2.15 ± 0.01 | 1.60 | Bi 69%, Er 24%; stretches Bi–Bi |
| 60.70 | A | 61.77 | 59.68 | 1.94 ± 0.04 | 1.44 | Er 52%, Bi 30%, Sb 18% |
| 63.43 | A | 64.01 | 62.92 | 1.01 ± 0.02 | 0.71 | Bi 76%, Er 18%; stretches Bi–Bi |
| 65.80 | A | 66.62 | 64.97 | 1.53 ± 0.07 | 1.05 | Bi 68%, Er 28% |
| 67.42 | A | 68.38 | 66.53 | 1.72 ± 0.01 | 1.14 | Bi 76%, Er 22% |
| 67.78 | A | 68.85 | 66.73 | 1.97 ± 0.05 | 1.31 | Bi 46%, Er 40% |
| 72.44 | A | 74.01 | 70.91 | 2.87 ± 0.08 | 1.78 | Er 59%, Bi 37% |
| 73.75 | A | 74.25 | 73.29 | 0.89 ± 0.01 | 0.54 | Bi 84%; stretches Bi–Bi |
| 76.88 | A | 77.11 | 76.73 | 0.35 ± 0.06 | 0.20 | Bi 71%, Er 28%; stretches Bi–Bi |
| 77.28 | A | 78.49 | 76.14 | 2.18 ± 0.02 | 1.27 | Bi 73%, Er 26% |
| 78.81 | A | 79.04 | 78.67 | 0.34 ± 0.08 | 0.20 | Bi 84%; stretches Bi–Bi |
| 78.95 | A | 78.26 | 79.72 | -1.36 ± 0.13 | -0.77 | Bi 86%; stretches Bi–Bi |
| 79.58 | A | 81.08 | 78.15 | 2.72 ± 0.04 | 1.54 | Bi 58%, Er 37% |
| 81.67 | A | 82.39 | 81.01 | 1.28 ± 0.01 | 0.70 | Bi 64%, Er 35%; stretches Bi–Bi |
| 82.92 | A | 84.05 | 81.80 | 2.09 ± 0.08 | 1.13 | Bi 47%, Er 46% |
| 83.85 | A | 84.60 | 83.19 | 1.31 ± 0.05 | 0.70 | Bi 80%, Er 17%; stretches Bi–Bi |
| 86.18 | A | 87.35 | 85.07 | 2.11 ± 0.03 | 1.10 | Bi 78%, Er 16%; stretches Bi–Bi |
| 88.61 | A | 89.46 | 87.85 | 1.49 ± 0.03 | 0.76 | Bi 55%, Er 41%; stretches Bi–Bi |
| 90.02 | A | 90.72 | 89.39 | 1.23 ± 0.01 | 0.61 | Bi 76%, Er 24%; stretches Bi–Bi |
| 91.69 | A | 92.04 | 91.38 | 0.62 ± 0.02 | 0.30 | Bi 71%, Er 27%; stretches Bi–Bi |
| 93.29 | A | 94.72 | 91.94 | 2.58 ± 0.04 | 1.24 | Bi 66%, Er 34% |
| 93.40 | A | 94.49 | 92.35 | 1.98 ± 0.04 | 0.95 | Bi 58%, Sb 23%, Er 19% |
| 93.56 | A | 95.00 | 92.18 | 2.62 ± 0.06 | 1.26 | Bi 49%, Er 46% |
| 95.57 | A | 96.87 | 94.30 | 2.39 ± 0.08 | 1.12 | Bi 82% |
| 99.75 | A | 100.42 | 99.16 | 1.17 ± 0.03 | 0.53 | Bi 61%, Er 25%; stretches Bi–Bi |
| 101.36 | A | 102.22 | 100.52 | 1.58 ± 0.04 | 0.70 | Bi 75%, Er 23% |
| 103.10 | A | 104.07 | 102.16 | 1.77 ± 0.04 | 0.77 | Bi 90%; stretches Bi–Bi |
| 103.14 | A | 104.25 | 102.04 | 2.05 ± 0.06 | 0.89 | Bi 78%, Er 21%; stretches Bi–Bi |
| 104.36 | A | 105.42 | 103.33 | 1.94 ± 0.05 | 0.83 | Bi 78%, Er 21%; stretches Bi–Bi |
| 104.69 | A | 106.04 | 103.41 | 2.44 ± 0.04 | 1.05 | Bi 73%, Er 27%; stretches Bi–Bi |
| 106.12 | A | 108.54 | 103.74 | 4.46 ± 0.15 | 1.89 | Bi 60%, Er 38% |
| 107.87 | A | 109.37 | 106.41 | 2.74 ± 0.07 | 1.14 | Bi 51%, Er 38% |
| 108.77 | A | 111.30 | 106.32 | 4.62 ± 0.11 | 1.91 | Bi 57%, Er 42% |
| 112.57 | A | 114.26 | 110.93 | 3.09 ± 0.08 | 1.23 | Sb 44%, Er 40%, Bi 16%; stretches Er–Sb |
| 113.66 | A | 115.05 | 112.26 | 2.59 ± 0.10 | 1.02 | Bi 53%, Er 24%, Sb 23% |
| 116.38 | A | 117.36 | 115.42 | 1.80 ± 0.05 | 0.70 | Bi 71%, Sb 19%; stretches Bi–Bi |
| 119.41 | A | 120.62 | 118.22 | 2.23 ± 0.07 | 0.84 | Bi 55%, Er 44%; stretches Bi–Bi |
| 120.29 | A | 122.11 | 118.51 | 3.34 ± 0.09 | 1.25 | Er 54%, Bi 44% |
| 120.85 | A | 122.51 | 119.32 | 2.95 ± 0.01 | 1.10 | Bi 61%, Er 37%; stretches Bi–Bi |
| 124.43 | A | 126.65 | 122.27 | 4.07 ± 0.11 | 1.47 | Er 51%, Bi 40% |
| 130.69 | A | 132.96 | 128.47 | 4.17 ± 0.13 | 1.43 | Er 53%, Bi 38% |
| 131.28 | A | 133.76 | 128.85 | 4.55 ± 0.13 | 1.56 | Er 57%, Bi 35% |
| 136.41 | A | 138.47 | 134.36 | 3.81 ± 0.15 | 1.25 | Sb 68%, Er 29%; stretches Er–Sb |
| 137.17 | A | 139.32 | 135.02 | 3.99 ± 0.14 | 1.31 | Sb 68%, Er 30%; stretches Er–Sb |
| 139.58 | A | 141.96 | 137.22 | 4.40 ± 0.15 | 1.42 | Sb 52%, Er 40%; stretches Er–Sb |
| 140.63 | A | 142.80 | 138.48 | 4.01 ± 0.15 | 1.28 | Sb 71%, Er 28%; stretches Er–Sb |

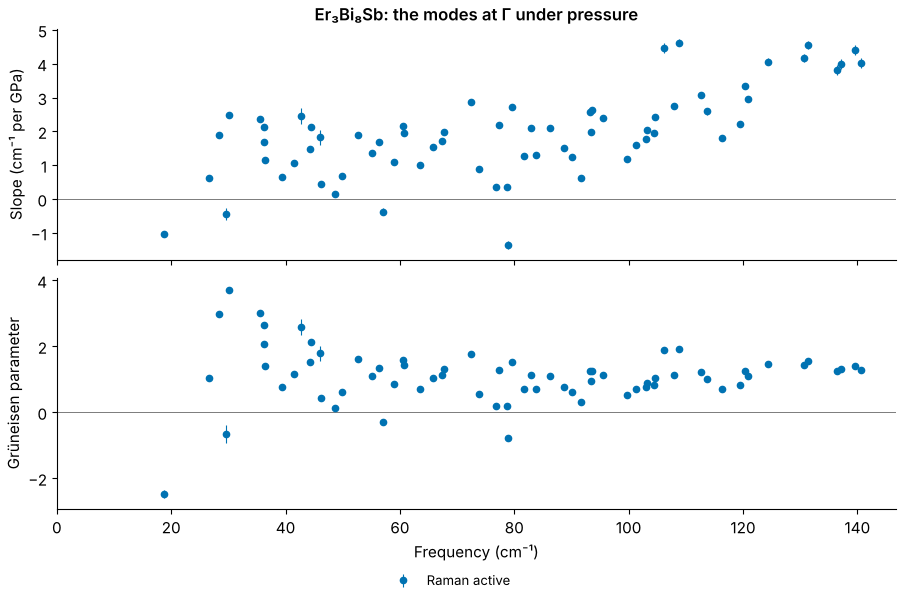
The slope with pressure (top) and the Grüneisen parameter (bottom) of each mode at Γ of ordering F1-1 (P1). An error bar is half the difference between the slopes from squeezing and from stretching.

The error bars are numerical, and rounded up. They leave out the functional's own error, which is usually the larger, and all effects of temperature.

```
Our DFT code, r²SCAN+rVV10, the stress and forces of a strained cell: 24 atoms (P1 at rest), 9×4×3 k-points, 500 eV, 14 s (median of 12 runs) on one NVIDIA H100 GPU
Our DFT code, r²SCAN+rVV10, the forces in the squeezed cell: 24 atoms (P1 at rest), 8×4×2 k-points, 500 eV, 6 s (median of 145 runs) on one NVIDIA H100 GPU
Our DFT code, r²SCAN+rVV10, the forces in the stretched cell: 24 atoms (P1 at rest), 8×4×2 k-points, 500 eV, 6 s (median of 145 runs) on one NVIDIA H100 GPU
```

## Thermal expansion and heat capacity of polymorph F1

The phonons here are calculated in the learned interatomic potential that was used for the structure search.

A harmonic crystal doesn't expand. A real one does because its frequencies change with strain, so that straining it can lower the phonons' free energy at the cost of some elastic energy. Two routes are taken. The first expands to first order about the static structure, which gives every direction. The second finds the least of the free energy over several volumes, which also gives the bulk modulus against temperature, but it keeps the static shape of the cell at each volume. Neither includes the change of frequency that the phonons' own amplitudes bring.

Polymorph F1 is an ensemble of orderings. The values are for ordering F1-1 (Cm, 24 atoms) and ordering F1-9 (P1, 48 atoms), which stand for 81% and 19% of its weight at 300 K, each for itself and for any uncalculated orderings that are assigned to it. Its values are their averages with those weights, scaled to add up to one, at every temperature, and a spread is their weighted standard deviation. Each is a periodic ordering, so disorder within a crystal isn't included.

### Ordering F1-1

The ordering (Cm, 24 atoms) was taken from DFT and relaxed again in the learned potential, since phonons need a structure at rest in the forces that are used. Its volume went from 30.759 to 30.128 Å³ per atom, a change of −2.0%, and the furthest that an atom moved within the cell was 0.274 Å. The conventional cell is then a = 33.175, b = 4.262 and c = 10.309 Å, with α = 90.0°, β = 97.1° and γ = 90.0°.

The force constants come from moving each of the 24 atoms of the primitive cell by ±0.02 Å along three axes, in a supercell of 1248 atoms whose shortest repeat is 36.3 Å. On a mesh of 18×8×4 wave vectors, which avoids Γ, the frequencies reach 4.37 THz and average 2.25 THz. The lowest is 0.04 THz, so none on this mesh is imaginary.

The softest interpolated modes were calculated again in supercells that hold their wave vectors, which are given in the conventional cell's reciprocal axes.

| q | Atoms in the supercell | Lowest mode as interpolated (THz) | Calculated directly (THz) |
| --- | --- | --- | --- |
| (−1/2, 1/2, 0) | 48 | 0.15i | 0.10i |

The mesh's modes are spread as follows, per atom of the crystal. Each mode is divided among the elements by their shares of its kinetic energy.

| Frequency (THz) | All | Sb | Er | Bi |
| --- | --- | --- | --- | --- |
| 0.00 to 0.15 | 0.0014 | 0.0000 | 0.0001 | 0.0014 |
| 0.15 to 0.29 | 0.0017 | 0.0001 | 0.0003 | 0.0014 |
| 0.29 to 0.44 | 0.0113 | 0.0004 | 0.0016 | 0.0094 |
| 0.44 to 0.58 | 0.0231 | 0.0006 | 0.0029 | 0.0196 |
| 0.58 to 0.73 | 0.0556 | 0.0008 | 0.0053 | 0.0494 |
| 0.73 to 0.87 | 0.0852 | 0.0012 | 0.0068 | 0.0772 |
| 0.87 to 1.02 | 0.1081 | 0.0013 | 0.0084 | 0.0984 |
| 1.02 to 1.16 | 0.1399 | 0.0018 | 0.0116 | 0.1265 |
| 1.16 to 1.31 | 0.1445 | 0.0025 | 0.0178 | 0.1243 |
| 1.31 to 1.46 | 0.1722 | 0.0031 | 0.0241 | 0.1450 |
| 1.46 to 1.60 | 0.1813 | 0.0028 | 0.0272 | 0.1513 |
| 1.60 to 1.75 | 0.1628 | 0.0043 | 0.0314 | 0.1271 |
| 1.75 to 1.89 | 0.1531 | 0.0064 | 0.0322 | 0.1145 |
| 1.89 to 2.04 | 0.1411 | 0.0089 | 0.0379 | 0.0943 |
| 2.04 to 2.18 | 0.1525 | 0.0080 | 0.0362 | 0.1083 |
| 2.18 to 2.33 | 0.1706 | 0.0092 | 0.0392 | 0.1222 |
| 2.33 to 2.47 | 0.1421 | 0.0072 | 0.0374 | 0.0975 |
| 2.47 to 2.62 | 0.1291 | 0.0089 | 0.0313 | 0.0889 |
| 2.62 to 2.76 | 0.1244 | 0.0087 | 0.0293 | 0.0864 |
| 2.76 to 2.91 | 0.1039 | 0.0054 | 0.0251 | 0.0733 |
| 2.91 to 3.06 | 0.1118 | 0.0114 | 0.0295 | 0.0709 |
| 3.06 to 3.20 | 0.1021 | 0.0120 | 0.0339 | 0.0562 |
| 3.20 to 3.35 | 0.0932 | 0.0091 | 0.0456 | 0.0385 |
| 3.35 to 3.49 | 0.0642 | 0.0071 | 0.0342 | 0.0229 |
| 3.49 to 3.64 | 0.0901 | 0.0072 | 0.0517 | 0.0313 |
| 3.64 to 3.78 | 0.0755 | 0.0093 | 0.0417 | 0.0245 |
| 3.78 to 3.93 | 0.0830 | 0.0061 | 0.0466 | 0.0303 |
| 3.93 to 4.07 | 0.0095 | 0.0006 | 0.0054 | 0.0035 |
| 4.07 to 4.22 | 0.0897 | 0.0547 | 0.0315 | 0.0035 |
| 4.22 to 4.37 | 0.0770 | 0.0510 | 0.0240 | 0.0020 |

#### Heat capacity and entropy

With x = hν/kT, a mode adds k·x²eˣ/(eˣ − 1)² to the heat capacity, k[x/(eˣ − 1) − ln(1 − e⁻ˣ)] to the entropy, and hν/2 + kT ln(1 − e⁻ˣ) to the free energy. These are averaged over the mesh, and given per atom. The mean square frequency is 6.03 THz², which corresponds to a Debye temperature of (h/k)·√(5⟨ν²⟩/3) = 152 K.

| T (K) | Free energy (meV) | Energy (meV) | Entropy (k) | Cv (k) | Cv (J/(g K)) |
| --- | --- | --- | --- | --- | --- |
| 0 | 13.96 | 13.96 | 0.0000 | 0.0000 | 0.0000 |
| 30 | 13.34 | 15.24 | 0.7326 | 1.2922 | 0.0562 |
| 40 | 12.53 | 16.55 | 1.1678 | 1.7313 | 0.0753 |
| 50 | 11.34 | 18.19 | 1.5899 | 2.0456 | 0.0889 |
| 75 | 6.88 | 23.13 | 2.5150 | 2.4862 | 0.1081 |
| 100 | 0.63 | 28.73 | 3.2612 | 2.6877 | 0.1168 |
| 125 | −7.08 | 34.65 | 3.8734 | 2.7922 | 0.1214 |
| 150 | −15.99 | 40.73 | 4.3882 | 2.8524 | 0.1240 |
| 200 | −36.77 | 53.17 | 5.2186 | 2.9149 | 0.1267 |
| 250 | −60.71 | 65.80 | 5.8726 | 2.9447 | 0.1280 |
| 300 | −87.21 | 78.53 | 6.4111 | 2.9612 | 0.1287 |
| 350 | −115.84 | 91.31 | 6.8683 | 2.9712 | 0.1291 |
| 400 | −146.31 | 104.13 | 7.2655 | 2.9777 | 0.1294 |
| 450 | −178.38 | 116.97 | 7.6165 | 2.9822 | 0.1296 |
| 500 | −211.89 | 129.83 | 7.9309 | 2.9854 | 0.1298 |
| 600 | −282.65 | 155.57 | 8.4756 | 2.9897 | 0.1300 |
| 700 | −357.73 | 181.35 | 8.9367 | 2.9922 | 0.1301 |
| 800 | −436.50 | 207.14 | 9.3364 | 2.9939 | 0.1301 |
| 900 | −518.50 | 232.94 | 9.6891 | 2.9950 | 0.1302 |
| 1000 | −603.38 | 258.76 | 10.0047 | 2.9958 | 0.1302 |

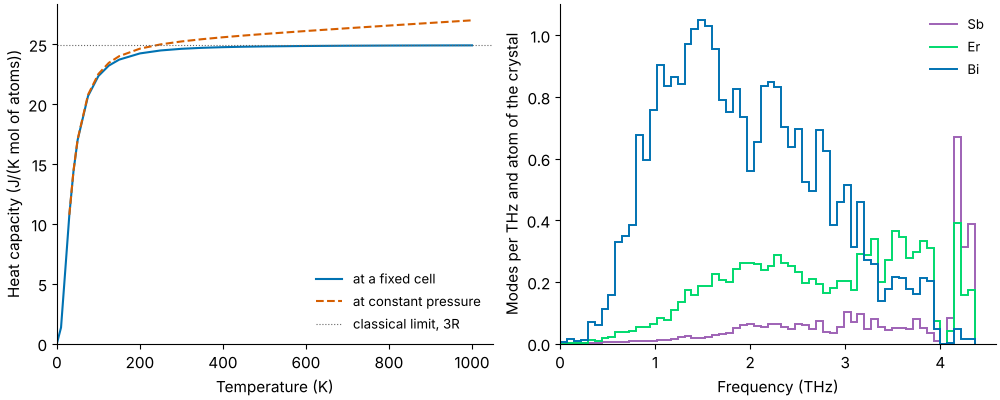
The lattice's heat capacity in ordering F1-1 (left), and the density of the phonons from which it comes, divided among the elements by their shares of each mode's kinetic energy (right).

#### Stiffness

The cell was strained by ±0.6% in each of the six Voigt directions, with shears as engineering strains, and its atoms were relaxed each time. x, y and z are the Cartesian axes in which the conventional cell's unit vectors are a = (−1.000, 0.000, 0.003), b = (0.000, 1.000, 0.000), c = (0.121, 0.000, −0.993). Stresses are in GPa, and positive in tension.

| Strain | xx | yy | zz | yz | xz | xy | Energy (meV/atom) | Largest shift (Å) |
| --- | --- | --- | --- | --- | --- | --- | --- | --- |
| +xx | 0.415 | 0.249 | 0.209 | 0.000 | 0.031 | 0.000 | 0.236 | 0.018 |
| −xx | −0.433 | −0.263 | −0.221 | 0.000 | −0.033 | 0.000 | 0.243 | 0.018 |
| +yy | 0.251 | 0.472 | 0.218 | 0.000 | −0.012 | 0.000 | 0.268 | 0.011 |
| −yy | −0.260 | −0.483 | −0.225 | 0.000 | 0.012 | 0.000 | 0.273 | 0.011 |
| +zz | 0.210 | 0.217 | 0.447 | 0.000 | −0.007 | 0.000 | 0.255 | 0.014 |
| −zz | −0.218 | −0.226 | −0.470 | 0.000 | 0.007 | 0.000 | 0.264 | 0.014 |
| +yz | −0.001 | −0.003 | −0.002 | 0.162 | 0.000 | −0.018 | 0.093 | 0.008 |
| −yz | −0.001 | −0.003 | −0.002 | −0.162 | 0.000 | 0.018 | 0.093 | 0.008 |
| +xz | 0.031 | −0.012 | −0.008 | 0.000 | 0.121 | 0.000 | 0.069 | 0.012 |
| −xz | −0.034 | 0.012 | 0.006 | 0.000 | −0.121 | 0.000 | 0.070 | 0.012 |
| +xy | −0.003 | −0.003 | −0.002 | −0.018 | 0.000 | 0.197 | 0.113 | 0.014 |
| −xy | −0.003 | −0.003 | −0.002 | 0.018 | 0.000 | −0.197 | 0.112 | 0.014 |

Each column of the stiffness is the difference between two such stresses over 0.012. So C₁₁ = (0.415 − (−0.433))/0.012 = 70.6 GPa. Making the matrix symmetric and giving it the relaxed structure's symmetry changes no entry by more than 0.1 GPa.

| C (GPa) | xx | yy | zz | yz | xz | xy |
| --- | --- | --- | --- | --- | --- | --- |
| xx | 70.6 | 42.6 | 35.7 | 0.0 | 5.4 | 0.0 |
| yy | 42.6 | 79.6 | 36.9 | 0.0 | −2.0 | 0.0 |
| zz | 35.7 | 36.9 | 76.4 | 0.0 | −1.2 | 0.0 |
| yz | 0.0 | 0.0 | 0.0 | 27.1 | 0.0 | −3.0 |
| xz | 5.4 | −2.0 | −1.2 | 0.0 | 20.2 | 0.0 |
| xy | 0.0 | 0.0 | 0.0 | −3.0 | 0.0 | 32.9 |

Its least eigenvalue is 17.9 GPa, so it resists every strain. Its inverse is the compliance S, and one over the sum of S's upper left nine entries is the static bulk modulus under even pressure, 50.5 GPa.

#### Grüneisen parameters

The force constants were calculated again in each of the twelve strained cells. A mode with eigenvector e and angular frequency ω then has γᵢ = −⟨e|∂D/∂εᵢ|e⟩/(2ω²) = −∂ln ω/∂εᵢ, where D is the dynamical matrix, and its volume parameter is the mean of γ along x, y and z. The optical modes at Γ are these. Each tensor is given the relaxed structure's symmetry, since a supercell can have less. Modes within 0.005 THz share their mean.

| Mode | THz | Mostly | γ xx | γ yy | γ zz | γ volume |
| --- | --- | --- | --- | --- | --- | --- |
| 4 | 0.40 | Bi 95% | 8.22 | 0.04 | 6.59 | 4.95 |
| 5 | 0.72 | Bi 98% | 4.01 | 10.48 | 2.67 | 5.72 |
| 6 | 0.74 | Bi 81% | 1.19 | −0.39 | 1.34 | 0.71 |
| 7 | 0.82 | Bi 85% | 2.16 | 2.22 | 3.95 | 2.78 |
| 8 | 0.90 | Bi 87% | 4.54 | 3.03 | 2.14 | 3.24 |
| 9 | 0.99 | Bi 96% | 1.75 | 0.58 | 2.22 | 1.52 |
| 10 | 1.03 | Bi 91% | 2.35 | 2.49 | 5.30 | 3.38 |
| 11 | 1.03 | Bi 91% | 3.19 | 2.59 | 0.93 | 2.24 |
| 12 | 1.10 | Bi 84% | 2.40 | 1.41 | 3.17 | 2.33 |
| 13 | 1.14 | Bi 57% | 2.15 | 0.99 | 0.99 | 1.38 |
| 14 | 1.18 | Bi 91% | 1.74 | 3.18 | 1.32 | 2.08 |
| 15 | 1.20 | Bi 74% | 3.18 | 1.04 | 3.39 | 2.54 |
| 16 | 1.29 | Bi 90% | 1.27 | 0.91 | 1.51 | 1.23 |
| 17 | 1.32 | Bi 75% | 3.51 | 2.39 | 2.97 | 2.96 |
| 18 | 1.33 | Bi 95% | 3.51 | 2.39 | 2.97 | 2.96 |
| 19 | 1.33 | Bi 81% | 3.51 | 2.39 | 2.97 | 2.96 |
| 20 | 1.41 | Bi 92% | 1.38 | 1.69 | 1.93 | 1.67 |
| 21 | 1.47 | Bi 96% | 0.90 | 2.36 | 3.02 | 2.09 |
| 22 | 1.50 | Bi 69% | 1.26 | 3.77 | 2.97 | 2.67 |
| 23 | 1.54 | Bi 88% | 0.85 | 1.91 | 2.73 | 1.83 |
| 24 | 1.57 | Bi 98% | 2.23 | 2.36 | 2.54 | 2.38 |
| 25 | 1.63 | Bi 95% | 2.99 | 3.17 | 2.17 | 2.78 |
| 26 | 1.66 | Bi 79% | 2.03 | 1.09 | 1.40 | 1.50 |
| 27 | 1.72 | Er 45% | 1.52 | 2.42 | 1.04 | 1.66 |
| 28 | 1.73 | Bi 47% | 1.89 | 1.32 | 2.33 | 1.85 |
| 29 | 1.79 | Bi 89% | 3.35 | 3.46 | 3.92 | 3.58 |
| 30 | 1.81 | Bi 81% | 2.20 | 1.64 | 2.16 | 2.00 |
| 31 | 1.82 | Bi 86% | 2.57 | 1.58 | 1.48 | 1.88 |
| 32 | 1.92 | Bi 67% | 1.78 | 0.96 | 0.93 | 1.22 |
| 33 | 1.94 | Bi 63% | 2.16 | 2.36 | 1.55 | 2.02 |
| 34 | 2.11 | Bi 80% | 2.86 | 2.03 | 1.92 | 2.27 |
| 35 | 2.12 | Bi 68% | 1.97 | 2.18 | 1.15 | 1.77 |
| 36 | 2.17 | Bi 85% | 2.31 | 1.81 | 1.86 | 1.99 |
| 37 | 2.18 | Bi 75% | 0.92 | 1.50 | 0.87 | 1.09 |
| 38 | 2.18 | Bi 83% | 0.97 | 1.68 | 1.75 | 1.47 |
| 39 | 2.22 | Bi 85% | 2.01 | 1.52 | 2.04 | 1.86 |
| 40 | 2.27 | Bi 51% | 1.46 | 1.48 | 0.69 | 1.21 |
| 41 | 2.29 | Bi 55% | 1.47 | 1.49 | 1.68 | 1.55 |
| 42 | 2.32 | Bi 80% | 1.53 | 1.13 | 1.77 | 1.48 |
| 43 | 2.37 | Bi 58% | 1.44 | 1.91 | 1.47 | 1.61 |
| 44 | 2.48 | Bi 83% | 1.38 | 1.99 | 1.03 | 1.47 |
| 45 | 2.50 | Bi 65% | 1.22 | 1.76 | 1.30 | 1.43 |
| 46 | 2.56 | Bi 60% | 0.77 | 1.25 | 1.51 | 1.18 |
| 47 | 2.64 | Bi 99% | 1.48 | 1.44 | 1.16 | 1.36 |
| 48 | 2.66 | Bi 70% | 1.04 | 1.56 | 1.48 | 1.36 |
| 49 | 2.66 | Bi 88% | 1.52 | 1.86 | 1.54 | 1.64 |
| 50 | 2.69 | Bi 72% | 0.72 | 0.89 | 1.48 | 1.03 |
| 51 | 2.70 | Bi 52% | 0.96 | 0.92 | 1.35 | 1.08 |
| 52 | 2.91 | Er 55% | 1.61 | 2.03 | 1.85 | 1.83 |
| 53 | 2.93 | Bi 83% | 1.30 | 1.07 | 1.43 | 1.27 |
| 54 | 2.95 | Bi 91% | 1.16 | 1.35 | 0.84 | 1.12 |
| 55 | 2.98 | Bi 56% | 1.18 | 1.54 | 1.34 | 1.35 |
| 56 | 3.08 | Er 60% | 2.27 | 2.26 | 1.66 | 2.06 |
| 57 | 3.16 | Bi 51% | 1.83 | 1.57 | 0.78 | 1.39 |
| 58 | 3.17 | Bi 74% | 0.97 | 1.46 | 1.23 | 1.22 |
| 59 | 3.22 | Bi 56% | 1.24 | 1.37 | 1.35 | 1.32 |
| 60 | 3.26 | Bi 49% | 2.25 | 2.18 | 1.52 | 1.99 |
| 61 | 3.34 | Sb 47% | 0.66 | 1.39 | 1.60 | 1.22 |
| 62 | 3.45 | Er 62% | 0.85 | 1.13 | 2.82 | 1.60 |
| 63 | 3.47 | Er 53% | 3.16 | 1.88 | 1.38 | 2.14 |
| 64 | 3.58 | Er 57% | 1.41 | 1.66 | 1.91 | 1.66 |
| 65 | 3.58 | Er 58% | 1.41 | 1.66 | 1.91 | 1.66 |
| 66 | 3.73 | Er 50% | 1.41 | 1.90 | 1.77 | 1.69 |
| 67 | 3.91 | Er 59% | 1.01 | 1.52 | 2.65 | 1.72 |
| 68 | 3.96 | Er 56% | 2.25 | 2.05 | 0.89 | 1.73 |
| 69 | 4.13 | Sb 65% | 1.47 | 1.58 | 1.05 | 1.37 |
| 70 | 4.13 | Sb 66% | 1.52 | 1.47 | 1.28 | 1.42 |
| 71 | 4.26 | Sb 52% | 1.13 | 1.89 | 1.70 | 1.57 |
| 72 | 4.26 | Sb 72% | 1.06 | 1.95 | 1.40 | 1.47 |

Over the whole mesh, with the branches numbered by frequency at each wave vector:

| Branch | Range (THz) | Mean γ | Its standard deviation | Heat capacity at 300 K (k) | Mostly |
| --- | --- | --- | --- | --- | --- |
| 1 | 0.04 to 0.73 | 4.36 | 7.83 | 0.982 | Bi 90% |
| 2 | 0.16 to 0.87 | 1.54 | 0.84 | 0.999 | Bi 89% |
| 3 | 0.31 to 0.91 | 1.74 | 1.04 | 0.999 | Bi 92% |
| 4 | 0.42 to 0.99 | 1.55 | 1.09 | 0.998 | Bi 90% |
| 5 | 0.61 to 1.07 | 2.30 | 1.01 | 0.998 | Bi 90% |
| 6 | 0.66 to 1.10 | 2.09 | 0.74 | 0.998 | Bi 90% |
| 7 | 0.75 to 1.12 | 2.12 | 0.87 | 0.998 | Bi 91% |
| 8 | 0.83 to 1.20 | 1.94 | 0.85 | 0.998 | Bi 90% |
| 9 | 0.89 to 1.23 | 2.06 | 0.62 | 0.997 | Bi 90% |
| 10 | 0.97 to 1.26 | 1.80 | 0.65 | 0.997 | Bi 89% |
| 11 | 1.03 to 1.32 | 1.92 | 0.56 | 0.997 | Bi 89% |
| 12 | 1.05 to 1.37 | 1.80 | 0.57 | 0.997 | Bi 85% |
| 13 | 1.08 to 1.40 | 1.84 | 0.66 | 0.997 | Bi 84% |
| 14 | 1.14 to 1.41 | 2.04 | 0.83 | 0.996 | Bi 85% |
| 15 | 1.19 to 1.44 | 2.05 | 0.68 | 0.996 | Bi 85% |
| 16 | 1.22 to 1.47 | 1.99 | 0.56 | 0.996 | Bi 85% |
| 17 | 1.24 to 1.52 | 2.00 | 0.42 | 0.996 | Bi 84% |
| 18 | 1.27 to 1.53 | 1.90 | 0.32 | 0.996 | Bi 81% |
| 19 | 1.35 to 1.56 | 2.05 | 0.50 | 0.995 | Bi 82% |
| 20 | 1.37 to 1.60 | 2.03 | 0.56 | 0.995 | Bi 83% |
| 21 | 1.41 to 1.63 | 2.11 | 0.63 | 0.995 | Bi 81% |
| 22 | 1.48 to 1.66 | 1.99 | 0.62 | 0.995 | Bi 79% |
| 23 | 1.49 to 1.71 | 1.99 | 0.44 | 0.995 | Bi 81% |
| 24 | 1.53 to 1.77 | 2.28 | 0.53 | 0.994 | Bi 82% |
| 25 | 1.57 to 1.80 | 2.11 | 0.46 | 0.994 | Bi 80% |
| 26 | 1.61 to 1.81 | 1.93 | 0.35 | 0.994 | Bi 78% |
| 27 | 1.67 to 1.84 | 2.07 | 0.38 | 0.993 | Bi 78% |
| 28 | 1.71 to 1.87 | 2.05 | 0.49 | 0.993 | Bi 76% |
| 29 | 1.76 to 1.92 | 2.13 | 0.49 | 0.993 | Bi 73% |
| 30 | 1.79 to 1.96 | 2.03 | 0.52 | 0.993 | Bi 71% |
| 31 | 1.82 to 2.00 | 1.93 | 0.46 | 0.992 | Bi 69% |
| 32 | 1.87 to 2.04 | 1.86 | 0.31 | 0.992 | Bi 67% |
| 33 | 1.89 to 2.07 | 1.67 | 0.29 | 0.992 | Bi 63% |
| 34 | 1.96 to 2.12 | 1.59 | 0.26 | 0.991 | Bi 65% |
| 35 | 2.01 to 2.14 | 1.56 | 0.22 | 0.991 | Bi 69% |
| 36 | 2.09 to 2.20 | 1.62 | 0.25 | 0.990 | Bi 74% |
| 37 | 2.12 to 2.23 | 1.60 | 0.28 | 0.990 | Bi 75% |
| 38 | 2.16 to 2.25 | 1.66 | 0.26 | 0.990 | Bi 73% |
| 39 | 2.18 to 2.30 | 1.57 | 0.25 | 0.989 | Bi 74% |
| 40 | 2.23 to 2.32 | 1.55 | 0.28 | 0.989 | Bi 70% |
| 41 | 2.27 to 2.36 | 1.54 | 0.24 | 0.989 | Bi 69% |
| 42 | 2.32 to 2.40 | 1.45 | 0.25 | 0.988 | Bi 69% |
| 43 | 2.34 to 2.46 | 1.45 | 0.16 | 0.988 | Bi 67% |
| 44 | 2.40 to 2.51 | 1.39 | 0.16 | 0.987 | Bi 70% |
| 45 | 2.42 to 2.53 | 1.36 | 0.18 | 0.987 | Bi 71% |
| 46 | 2.46 to 2.57 | 1.25 | 0.21 | 0.987 | Bi 70% |
| 47 | 2.52 to 2.64 | 1.19 | 0.16 | 0.986 | Bi 67% |
| 48 | 2.54 to 2.69 | 1.27 | 0.13 | 0.985 | Bi 63% |
| 49 | 2.62 to 2.73 | 1.24 | 0.11 | 0.985 | Bi 67% |
| 50 | 2.66 to 2.77 | 1.21 | 0.12 | 0.984 | Bi 73% |
| 51 | 2.71 to 2.84 | 1.16 | 0.17 | 0.984 | Bi 76% |
| 52 | 2.76 to 2.87 | 1.23 | 0.15 | 0.983 | Bi 75% |
| 53 | 2.82 to 2.95 | 1.37 | 0.13 | 0.982 | Bi 62% |
| 54 | 2.89 to 3.00 | 1.39 | 0.14 | 0.982 | Bi 65% |
| 55 | 2.93 to 3.07 | 1.38 | 0.13 | 0.981 | Bi 64% |
| 56 | 2.99 to 3.11 | 1.51 | 0.19 | 0.980 | Bi 60% |
| 57 | 3.04 to 3.20 | 1.44 | 0.16 | 0.979 | Bi 55% |
| 58 | 3.08 to 3.22 | 1.48 | 0.15 | 0.979 | Bi 55% |
| 59 | 3.16 to 3.33 | 1.60 | 0.07 | 0.978 | Er 50% |
| 60 | 3.22 to 3.37 | 1.68 | 0.11 | 0.977 | Er 51% |
| 61 | 3.31 to 3.51 | 1.65 | 0.15 | 0.976 | Er 52% |
| 62 | 3.37 to 3.57 | 1.70 | 0.14 | 0.975 | Er 53% |
| 63 | 3.44 to 3.62 | 1.71 | 0.10 | 0.974 | Er 58% |
| 64 | 3.49 to 3.70 | 1.73 | 0.05 | 0.973 | Er 56% |
| 65 | 3.61 to 3.77 | 1.73 | 0.07 | 0.972 | Er 55% |
| 66 | 3.66 to 3.82 | 1.76 | 0.08 | 0.970 | Er 56% |
| 67 | 3.79 to 3.90 | 1.79 | 0.05 | 0.969 | Er 56% |
| 68 | 3.85 to 3.98 | 1.83 | 0.07 | 0.968 | Er 56% |
| 69 | 4.13 to 4.22 | 1.52 | 0.07 | 0.964 | Sb 60% |
| 70 | 4.14 to 4.22 | 1.49 | 0.07 | 0.963 | Sb 62% |
| 71 | 4.21 to 4.35 | 1.40 | 0.09 | 0.962 | Sb 64% |
| 72 | 4.24 to 4.37 | 1.39 | 0.05 | 0.961 | Sb 67% |

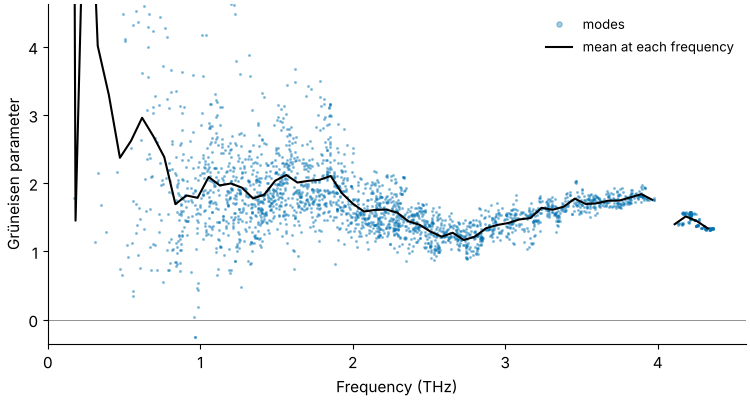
The volume Grüneisen parameters of 2,500 modes of ordering F1-1 picked at random from the mesh, of which 15 lie outside the plot. A positive one softens as the crystal swells. Modes with a negative one hold 0.1% of the heat capacity at 300 K.

#### Expansion to first order

Warming at a fixed cell builds up a thermal pressure, positive in compression, whose slope with temperature is Σ c·γᵢ/V over the modes, where c is a mode's heat capacity. Letting the cell yield turns that into α = S·Σ c·γ/V. At 300 K, Cv = 2.9612 k per atom and V = 30.128 Å³ per atom, so Cv/V = 1.3570 MPa/K.

| Direction | γ, weighted by heat capacity | Thermal pressure's slope (MPa/K) | α (10⁻⁶/K) |
| --- | --- | --- | --- |
| xx | 1.685 | 2.286 | 15.97 |
| yy | 1.707 | 2.316 | 11.15 |
| zz | 1.852 | 2.514 | 19.95 |
| yz | 0.000 | 0.000 | 0.00 |
| xz | −0.053 | −0.072 | −5.53 |
| xy | 0.000 | 0.000 | 0.00 |

The first three add up to a volume coefficient of 47.1×10⁻⁶/K, and the shears are engineering strains. The tensor's principal values are 11.2, 14.6, 21.4×10⁻⁶/K. Zero-point motion alone swells the static cell by 0.24% in volume. The heat capacity at constant pressure adds T·V·α·C·α, which is 0.0739 k per atom at 300 K.

| T (K) | γ = αBV/Cv | α along a (10⁻⁶/K) | along b | along c | α volume | Volume over the static one (%) | Cp (J/(K mol of atoms)) |
| --- | --- | --- | --- | --- | --- | --- | --- |
| 30 | 1.929 | 8.67 | 2.85 | 11.90 | 22.60 | 0.268 | 10.758 |
| 40 | 1.861 | 10.72 | 4.93 | 14.37 | 29.21 | 0.294 | 14.427 |
| 50 | 1.824 | 12.12 | 6.47 | 16.02 | 33.84 | 0.326 | 17.061 |
| 75 | 1.785 | 14.01 | 8.70 | 18.24 | 40.25 | 0.419 | 20.784 |
| 100 | 1.770 | 14.85 | 9.73 | 19.23 | 43.15 | 0.524 | 22.519 |
| 125 | 1.763 | 15.29 | 10.27 | 19.74 | 44.65 | 0.634 | 23.446 |
| 150 | 1.759 | 15.54 | 10.58 | 20.03 | 45.51 | 0.747 | 24.004 |
| 200 | 1.756 | 15.80 | 10.91 | 20.33 | 46.41 | 0.977 | 24.634 |
| 250 | 1.754 | 15.92 | 11.06 | 20.48 | 46.84 | 1.210 | 24.991 |
| 300 | 1.753 | 15.99 | 11.15 | 20.56 | 47.07 | 1.445 | 25.235 |
| 350 | 1.752 | 16.03 | 11.20 | 20.60 | 47.22 | 1.681 | 25.425 |
| 400 | 1.752 | 16.06 | 11.24 | 20.63 | 47.31 | 1.917 | 25.586 |
| 450 | 1.752 | 16.08 | 11.26 | 20.66 | 47.37 | 2.154 | 25.729 |
| 500 | 1.751 | 16.09 | 11.28 | 20.67 | 47.42 | 2.391 | 25.861 |
| 600 | 1.751 | 16.11 | 11.30 | 20.69 | 47.48 | 2.865 | 26.107 |
| 700 | 1.751 | 16.12 | 11.31 | 20.70 | 47.52 | 3.340 | 26.339 |
| 800 | 1.751 | 16.13 | 11.32 | 20.71 | 47.54 | 3.816 | 26.563 |
| 900 | 1.751 | 16.13 | 11.33 | 20.72 | 47.56 | 4.291 | 26.783 |
| 1000 | 1.751 | 16.13 | 11.33 | 20.72 | 47.57 | 4.767 | 27.000 |

Under 30 K the mesh is too coarse for the few modes that count.

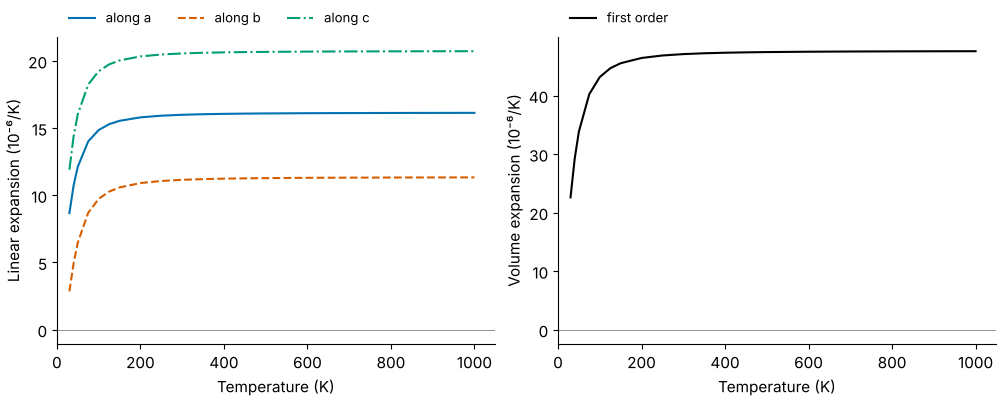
The coefficients of thermal expansion of ordering F1-1, along the conventional cell's axes to first order (left) and of its volume (right).

#### The quasi-harmonic approximation over volume

At each of these volumes the cell's shape and the atoms were relaxed in the static potential, and the phonons were calculated again. Energies are in meV per atom, the static one being measured from the static minimum.

| Change (%) | Volume (Å³/atom) | Static energy | Static pressure (GPa) | Lowest mode (THz) | Mean (THz) | Phonons' free energy at 0 K | 300 K | 600 K | 900 K | In the fit |
| --- | --- | --- | --- | --- | --- | --- | --- | --- | --- | --- |
| −3.5 | 29.074 | 6.28 | 1.981 | 0.13 | 2.385 | 14.80 | −82.56 | −273.46 | −504.77 | no |
| −2.0 | 29.526 | 1.98 | 1.078 | 0.13 | 2.326 | 14.43 | −84.55 | −277.41 | −510.67 | no |
| −1.0 | 29.827 | 0.49 | 0.522 | 0.13 | 2.287 | 14.19 | −85.92 | −280.14 | −514.76 | no |
| 0.0 | 30.128 | 0.00 | 0.000 | 0.06 | 2.250 | 13.96 | −87.22 | −282.69 | −518.56 | no |
| 1.0 | 30.430 | 0.46 | −0.489 | 0.17i | 2.213 | 13.73 | −88.55 | −285.30 | −522.45 | no |
| 2.0 | 30.731 | 1.82 | −0.944 | 0.25i | 2.178 | 13.51 | −89.96 | −288.10 | −526.65 | no |
| 3.5 | 31.183 | 5.40 | −1.581 | 0.35i | 2.125 | 13.18 | −92.04 | −292.10 | −532.54 | no |
| 5.0 | 31.635 | 10.57 | −2.092 | 0.01 | 2.095 | 13.00 | −93.03 | −294.18 | −535.75 | no |
| 7.0 | 32.237 | 19.61 | −2.694 | 0.12 | 2.051 | 12.73 | −94.80 | −297.73 | −541.11 | no |
| 9.5 | 32.991 | 33.75 | −3.300 | 0.12 | 2.005 | 12.44 | −96.71 | −301.53 | −546.80 | no |

Modes that are imaginary or under 0.1 THz are left out of the sums, and take their entropy with them. So the fit uses the longest run of volumes round the static one in which a real lowest mode keeps a third of its frequency, the share that is left out changes by under 0.05%, the cell relaxed, and the results lie on smooth curves.

Fewer than five volumes remain, or the least free energy lies outside them even at 0 K, so this route gives no value.

#### Error bars

The first-order calculation was repeated with a supercell of 720 atoms, a mesh of 14×6×4 and strains of ±1.0%. Its lowest mode is 0.15 THz. At 300 K the two runs give the following.

| Run | α along a (10⁻⁶/K) | along b | along c | α volume | γ = αBV/Cv | Static B (GPa) | Cp (J/(K mol of atoms)) | Entropy (J/(K mol of atoms)) |
| --- | --- | --- | --- | --- | --- | --- | --- | --- |
| Main | 15.99 | 11.15 | 20.56 | 47.07 | 1.75 | 50.53 | 25.24 | 53.30 |
| Repeated | 17.11 | 10.65 | 20.43 | 47.51 | 1.77 | 50.52 | 25.25 | 53.33 |

The potential was tested against r²SCAN+rVV10 in a cell of 24 atoms of ordering F1-1, at rest and with every atom moved at random by about 0.06 Å along each axis, one way and then the opposite way. The part of the forces that changes sign is harmonic, and the part that keeps its sign is anharmonic.

| Part | DFT's rms force (eV/Å) | The potential's over DFT's, by least squares | Rms miss |
| --- | --- | --- | --- |
| Harmonic | 0.2877 | 0.97 | 9% |
| Anharmonic | 0.0494 | 0.92 | 23% |

Scaling each set of constants to match DFT gives a further row. The expansion goes as the cubic constants over the square of the harmonic ones, γ as their plain ratio, B as the harmonic ones, and the entropy as −1.5R times their logarithm.

| Value | Source | Arithmetic | Change |
| --- | --- | --- | --- |
| Volume expansion, first order (10⁻⁶/K) | supercell, mesh and strain | 47.51 − 47.07 | 0.44 |
| Volume expansion, first order (10⁻⁶/K) | the potential against DFT | 47.07 × (0.97²/0.92 − 1) | 1.07 |
| Grüneisen parameter, αBV/Cv | supercell, mesh and strain | 1.77 − 1.75 | 0.02 |
| Grüneisen parameter, αBV/Cv | the potential against DFT | 1.75 × (0.97/0.92 − 1) | 0.10 |
| Cp (J/(K mol of atoms)) | supercell, mesh and strain | 25.25 − 25.24 | 0.01 |
| Cp (J/(K mol of atoms)) | the expansion's bar | 2 × 1.16/47.07 × 0.61, which is Cp − Cv | 0.03 |
| Vibrational entropy (J/(K mol of atoms)) | supercell, mesh and strain | 53.33 − 53.30 | 0.03 |
| Vibrational entropy (J/(K mol of atoms)) | the potential against DFT | 1.5R × ln 0.97 | −0.38 |
| Static bulk modulus (GPa) | supercell, mesh and strain | 50.52 − 50.53 | −0.01 |
| Static bulk modulus (GPa) | the potential against DFT | 50.53 × (1/0.97 − 1) | 1.56 |

A value's bar is the root of the sum of the squares of its changes, and at least one in the last place that is printed.

### Ordering F1-9

The ordering (P1, 48 atoms) was taken from DFT and relaxed again in the learned potential, since phonons need a structure at rest in the forces that are used. Its volume went from 30.614 to 30.116 Å³ per atom, a change of −1.6%, and the furthest that an atom moved within the cell was 0.121 Å. The conventional cell is then a = 8.525, b = 11.144 and c = 16.734 Å, with α = 93.8°, β = 97.3° and γ = 112.5°.

The force constants come from moving each of the 48 atoms of the primitive cell by ±0.02 Å along three axes, in a supercell of 1440 atoms whose shortest repeat is 37.0 Å. On a mesh of 10×8×4 wave vectors, which avoids Γ, the frequencies reach 4.34 THz and average 2.25 THz. The lowest is 0.11 THz, so none on this mesh is imaginary.

The mesh's modes are spread as follows, per atom of the crystal. Each mode is divided among the elements by their shares of its kinetic energy.

| Frequency (THz) | All | Sb | Er | Bi |
| --- | --- | --- | --- | --- |
| 0.00 to 0.14 | 0.0008 | 0.0000 | 0.0001 | 0.0007 |
| 0.14 to 0.29 | 0.0031 | 0.0001 | 0.0004 | 0.0026 |
| 0.29 to 0.43 | 0.0099 | 0.0003 | 0.0014 | 0.0081 |
| 0.43 to 0.58 | 0.0202 | 0.0006 | 0.0027 | 0.0169 |
| 0.58 to 0.72 | 0.0594 | 0.0010 | 0.0057 | 0.0527 |
| 0.72 to 0.87 | 0.0790 | 0.0012 | 0.0066 | 0.0712 |
| 0.87 to 1.01 | 0.1005 | 0.0015 | 0.0084 | 0.0906 |
| 1.01 to 1.16 | 0.1434 | 0.0029 | 0.0128 | 0.1276 |
| 1.16 to 1.30 | 0.1491 | 0.0030 | 0.0177 | 0.1284 |
| 1.30 to 1.45 | 0.1656 | 0.0031 | 0.0228 | 0.1397 |
| 1.45 to 1.59 | 0.1845 | 0.0034 | 0.0279 | 0.1532 |
| 1.59 to 1.74 | 0.1663 | 0.0045 | 0.0315 | 0.1304 |
| 1.74 to 1.88 | 0.1530 | 0.0054 | 0.0318 | 0.1158 |
| 1.88 to 2.03 | 0.1457 | 0.0071 | 0.0356 | 0.1029 |
| 2.03 to 2.17 | 0.1365 | 0.0072 | 0.0344 | 0.0949 |
| 2.17 to 2.32 | 0.1690 | 0.0087 | 0.0364 | 0.1239 |
| 2.32 to 2.46 | 0.1538 | 0.0073 | 0.0369 | 0.1096 |
| 2.46 to 2.61 | 0.1309 | 0.0073 | 0.0330 | 0.0906 |
| 2.61 to 2.75 | 0.1065 | 0.0057 | 0.0272 | 0.0737 |
| 2.75 to 2.90 | 0.1085 | 0.0063 | 0.0269 | 0.0753 |
| 2.90 to 3.04 | 0.0992 | 0.0087 | 0.0290 | 0.0614 |
| 3.04 to 3.19 | 0.1034 | 0.0119 | 0.0368 | 0.0546 |
| 3.19 to 3.33 | 0.0923 | 0.0141 | 0.0413 | 0.0370 |
| 3.33 to 3.48 | 0.0839 | 0.0144 | 0.0387 | 0.0307 |
| 3.48 to 3.62 | 0.0794 | 0.0090 | 0.0425 | 0.0279 |
| 3.62 to 3.77 | 0.0977 | 0.0172 | 0.0489 | 0.0315 |
| 3.77 to 3.91 | 0.0889 | 0.0082 | 0.0485 | 0.0323 |
| 3.91 to 4.05 | 0.0434 | 0.0110 | 0.0211 | 0.0113 |
| 4.05 to 4.20 | 0.0424 | 0.0252 | 0.0154 | 0.0019 |
| 4.20 to 4.34 | 0.0839 | 0.0537 | 0.0274 | 0.0027 |

#### Heat capacity and entropy

With x = hν/kT, a mode adds k·x²eˣ/(eˣ − 1)² to the heat capacity, k[x/(eˣ − 1) − ln(1 − e⁻ˣ)] to the entropy, and hν/2 + kT ln(1 − e⁻ˣ) to the free energy. These are averaged over the mesh, and given per atom. The mean square frequency is 6.01 THz², which corresponds to a Debye temperature of (h/k)·√(5⟨ν²⟩/3) = 152 K.

| T (K) | Free energy (meV) | Energy (meV) | Entropy (k) | Cv (k) | Cv (J/(g K)) |
| --- | --- | --- | --- | --- | --- |
| 0 | 13.95 | 13.95 | 0.0000 | 0.0000 | 0.0000 |
| 30 | 13.34 | 15.23 | 0.7312 | 1.2915 | 0.0561 |
| 40 | 12.52 | 16.54 | 1.1662 | 1.7314 | 0.0753 |
| 50 | 11.33 | 18.18 | 1.5885 | 2.0463 | 0.0889 |
| 75 | 6.88 | 23.13 | 2.5140 | 2.4875 | 0.1081 |
| 100 | 0.63 | 28.73 | 3.2607 | 2.6890 | 0.1169 |
| 125 | −7.07 | 34.65 | 3.8730 | 2.7934 | 0.1214 |
| 150 | −15.99 | 40.73 | 4.3881 | 2.8535 | 0.1240 |
| 200 | −36.76 | 53.18 | 5.2188 | 2.9158 | 0.1267 |
| 250 | −60.71 | 65.82 | 5.8730 | 2.9456 | 0.1280 |
| 300 | −87.21 | 78.55 | 6.4116 | 2.9620 | 0.1287 |
| 350 | −115.84 | 91.33 | 6.8690 | 2.9720 | 0.1292 |
| 400 | −146.31 | 104.15 | 7.2663 | 2.9785 | 0.1295 |
| 450 | −178.39 | 117.00 | 7.6174 | 2.9830 | 0.1297 |
| 500 | −211.90 | 129.86 | 7.9319 | 2.9862 | 0.1298 |
| 600 | −282.67 | 155.61 | 8.4767 | 2.9904 | 0.1300 |
| 700 | −357.76 | 181.39 | 8.9379 | 2.9930 | 0.1301 |
| 800 | −436.54 | 207.19 | 9.3377 | 2.9946 | 0.1302 |
| 900 | −518.55 | 233.00 | 9.6905 | 2.9957 | 0.1302 |
| 1000 | −603.44 | 258.82 | 10.0061 | 2.9965 | 0.1303 |

#### Stiffness

The cell was strained by ±0.6% in each of the six Voigt directions, with shears as engineering strains, and its atoms were relaxed each time. x, y and z are the Cartesian axes in which the conventional cell's unit vectors are a = (1.000, −0.001, −0.001), b = (−0.382, 0.924, −0.001), c = (−0.127, −0.123, 0.984). Stresses are in GPa, and positive in tension.

| Strain | xx | yy | zz | yz | xz | xy | Energy (meV/atom) | Largest shift (Å) |
| --- | --- | --- | --- | --- | --- | --- | --- | --- |
| +xx | 0.471 | 0.217 | 0.249 | −0.014 | 0.000 | 0.000 | 0.268 | 0.012 |
| −xx | −0.483 | −0.225 | −0.259 | 0.015 | 0.000 | 0.000 | 0.272 | 0.012 |
| +yy | 0.217 | 0.449 | 0.194 | −0.007 | 0.000 | 0.000 | 0.255 | 0.014 |
| −yy | −0.225 | −0.471 | −0.202 | 0.007 | 0.000 | 0.000 | 0.265 | 0.013 |
| +zz | 0.247 | 0.192 | 0.431 | 0.032 | 0.000 | 0.000 | 0.246 | 0.016 |
| −zz | −0.262 | −0.205 | −0.451 | −0.035 | 0.000 | 0.000 | 0.254 | 0.016 |
| +yz | −0.014 | −0.008 | 0.032 | 0.111 | 0.000 | 0.000 | 0.064 | 0.013 |
| −yz | 0.014 | 0.007 | −0.035 | −0.111 | 0.000 | 0.000 | 0.064 | 0.014 |
| +xz | −0.003 | −0.002 | −0.003 | 0.000 | 0.192 | −0.020 | 0.109 | 0.013 |
| −xz | −0.003 | −0.002 | −0.003 | 0.000 | −0.192 | 0.020 | 0.109 | 0.013 |
| +xy | −0.003 | −0.002 | −0.001 | 0.000 | −0.020 | 0.167 | 0.095 | 0.009 |
| −xy | −0.003 | −0.001 | −0.001 | 0.001 | 0.020 | −0.167 | 0.094 | 0.009 |

Each column of the stiffness is the difference between two such stresses over 0.012. So C₁₁ = (0.471 − (−0.483))/0.012 = 79.5 GPa. Making the matrix symmetric and giving it the relaxed structure's symmetry changes no entry by more than 0.1 GPa.

| C (GPa) | xx | yy | zz | yz | xz | xy |
| --- | --- | --- | --- | --- | --- | --- |
| xx | 79.5 | 36.8 | 42.4 | −2.4 | 0.0 | 0.0 |
| yy | 36.8 | 76.7 | 33.1 | −1.2 | 0.0 | −0.1 |
| zz | 42.4 | 33.1 | 73.5 | 5.6 | 0.0 | 0.0 |
| yz | −2.4 | −1.2 | 5.6 | 18.5 | 0.0 | 0.0 |
| xz | 0.0 | 0.0 | 0.0 | 0.0 | 32.0 | −3.3 |
| xy | 0.0 | −0.1 | 0.0 | 0.0 | −3.3 | 27.9 |

Its least eigenvalue is 16.5 GPa, so it resists every strain. Its inverse is the compliance S, and one over the sum of S's upper left nine entries is the static bulk modulus under even pressure, 50.2 GPa.

#### Grüneisen parameters

The force constants were calculated again in each of the twelve strained cells. A mode with eigenvector e and angular frequency ω then has γᵢ = −⟨e|∂D/∂εᵢ|e⟩/(2ω²) = −∂ln ω/∂εᵢ, where D is the dynamical matrix, and its volume parameter is the mean of γ along x, y and z. The optical modes at Γ are these. Modes within 0.005 THz share their mean.

| Mode | THz | Mostly | γ xx | γ yy | γ zz | γ volume |
| --- | --- | --- | --- | --- | --- | --- |
| 4 | 0.41 | Bi 95% | −0.83 | 4.23 | 5.45 | 2.95 |
| 5 | 0.72 | Bi 98% | 6.19 | 4.64 | 1.48 | 4.10 |
| 6 | 0.72 | Bi 99% | 6.19 | 4.64 | 1.48 | 4.10 |
| 7 | 0.73 | Bi 82% | 0.28 | 1.85 | 1.52 | 1.21 |
| 8 | 0.82 | Bi 82% | 2.26 | 4.05 | 1.70 | 2.67 |
| 9 | 0.85 | Bi 97% | 1.73 | 2.97 | 1.70 | 2.13 |
| 10 | 0.89 | Bi 97% | 1.63 | 0.84 | 2.25 | 1.58 |
| 11 | 0.90 | Bi 86% | 3.09 | 2.20 | 4.50 | 3.26 |
| 12 | 0.97 | Bi 98% | 0.05 | 0.08 | −0.23 | −0.03 |
| 13 | 0.99 | Bi 96% | 0.57 | 2.15 | 1.61 | 1.45 |
| 14 | 1.03 | Bi 91% | 2.68 | 1.20 | 2.89 | 2.26 |
| 15 | 1.04 | Bi 90% | 2.00 | 4.00 | 2.40 | 2.80 |
| 16 | 1.10 | Bi 89% | 0.99 | 2.43 | 2.04 | 1.82 |
| 17 | 1.11 | Bi 59% | 0.99 | 2.43 | 2.04 | 1.82 |
| 18 | 1.11 | Bi 85% | 1.28 | 3.30 | 2.20 | 2.26 |
| 19 | 1.12 | Bi 94% | 1.14 | 2.51 | 0.37 | 1.34 |
| 20 | 1.15 | Bi 88% | 2.85 | 4.49 | −0.56 | 2.26 |
| 21 | 1.17 | Bi 94% | 0.61 | 2.64 | 0.33 | 1.19 |
| 22 | 1.19 | Bi 90% | 2.86 | 1.46 | 1.36 | 1.89 |
| 23 | 1.22 | Bi 79% | 0.46 | 2.08 | 1.14 | 1.23 |
| 24 | 1.23 | Bi 79% | 0.77 | 2.73 | 2.40 | 1.97 |
| 25 | 1.25 | Bi 91% | −0.50 | 2.26 | 1.07 | 0.94 |
| 26 | 1.27 | Bi 91% | 1.57 | 1.65 | 0.85 | 1.36 |
| 27 | 1.28 | Bi 93% | 1.46 | 1.72 | 0.80 | 1.33 |
| 28 | 1.30 | Bi 87% | 1.10 | 1.85 | 1.57 | 1.51 |
| 29 | 1.31 | Bi 82% | 2.07 | 2.51 | 3.16 | 2.58 |
| 30 | 1.33 | Bi 81% | 2.17 | 4.64 | 3.98 | 3.59 |
| 31 | 1.36 | Bi 94% | 2.83 | 1.68 | 2.98 | 2.50 |
| 32 | 1.37 | Bi 82% | 0.93 | 1.21 | 1.77 | 1.30 |
| 33 | 1.38 | Bi 94% | 1.51 | 1.45 | 1.79 | 1.58 |
| 34 | 1.40 | Bi 92% | 1.44 | 2.40 | 1.16 | 1.67 |
| 35 | 1.41 | Bi 93% | 1.54 | 1.51 | 1.84 | 1.63 |
| 36 | 1.47 | Bi 85% | 1.84 | 2.54 | 1.29 | 1.89 |
| 37 | 1.47 | Bi 92% | 1.84 | 2.54 | 1.29 | 1.89 |
| 38 | 1.48 | Bi 92% | 2.21 | 2.09 | 1.35 | 1.88 |
| 39 | 1.50 | Bi 71% | 3.28 | 2.73 | 1.12 | 2.38 |
| 40 | 1.51 | Bi 77% | 1.44 | 1.61 | 1.04 | 1.36 |
| 41 | 1.53 | Bi 83% | 1.88 | 2.75 | 0.73 | 1.79 |
| 42 | 1.55 | Bi 81% | 1.02 | 1.82 | 2.36 | 1.73 |
| 43 | 1.58 | Bi 91% | 2.21 | 2.40 | 2.20 | 2.27 |
| 44 | 1.60 | Bi 61% | 0.57 | 1.48 | 0.83 | 0.96 |
| 45 | 1.61 | Bi 69% | 1.57 | 2.52 | 0.96 | 1.68 |
| 46 | 1.62 | Bi 78% | 2.05 | 1.97 | 1.75 | 1.92 |
| 47 | 1.63 | Bi 81% | 2.09 | 2.05 | 1.79 | 1.98 |
| 48 | 1.65 | Bi 79% | 1.43 | 2.04 | 0.89 | 1.45 |
| 49 | 1.67 | Bi 79% | 1.04 | 1.27 | 2.15 | 1.49 |
| 50 | 1.70 | Bi 58% | 2.71 | 1.50 | 2.33 | 2.18 |
| 51 | 1.72 | Bi 75% | 3.34 | 2.02 | 3.95 | 3.10 |
| 52 | 1.74 | Bi 58% | 1.38 | 2.27 | 1.68 | 1.78 |
| 53 | 1.77 | Bi 83% | 1.51 | 1.89 | 1.89 | 1.76 |
| 54 | 1.79 | Bi 83% | 2.79 | 2.62 | 1.94 | 2.45 |
| 55 | 1.79 | Bi 82% | 2.79 | 2.62 | 1.94 | 2.45 |
| 56 | 1.80 | Bi 84% | 3.11 | 3.28 | 2.79 | 3.06 |
| 57 | 1.81 | Bi 80% | 1.88 | 1.80 | 2.01 | 1.90 |
| 58 | 1.82 | Bi 85% | 1.67 | 1.70 | 2.48 | 1.95 |
| 59 | 1.85 | Bi 81% | 2.64 | 2.51 | 1.88 | 2.34 |
| 60 | 1.89 | Bi 69% | 2.11 | 1.80 | 1.53 | 1.81 |
| 61 | 1.91 | Bi 72% | 1.89 | 1.80 | 1.83 | 1.84 |
| 62 | 1.92 | Bi 78% | 2.02 | 1.94 | 1.84 | 1.93 |
| 63 | 1.94 | Bi 68% | 2.25 | 1.50 | 2.19 | 1.98 |
| 64 | 1.96 | Bi 77% | 2.37 | 2.07 | 1.50 | 1.98 |
| 65 | 2.05 | Bi 58% | 1.58 | 1.64 | 1.94 | 1.72 |
| 66 | 2.06 | Bi 77% | 1.88 | 1.62 | 1.76 | 1.76 |
| 67 | 2.08 | Bi 55% | 1.65 | 1.63 | 1.91 | 1.73 |
| 68 | 2.08 | Bi 72% | 1.65 | 1.63 | 1.91 | 1.73 |
| 69 | 2.11 | Bi 69% | 2.00 | 1.47 | 2.28 | 1.92 |
| 70 | 2.11 | Bi 79% | 2.00 | 1.47 | 2.28 | 1.92 |
| 71 | 2.14 | Bi 84% | 1.75 | 1.44 | 1.81 | 1.67 |
| 72 | 2.18 | Bi 74% | 1.69 | 0.75 | 0.96 | 1.13 |
| 73 | 2.19 | Bi 78% | 1.70 | 1.25 | 1.47 | 1.47 |
| 74 | 2.20 | Bi 78% | 1.70 | 1.25 | 1.47 | 1.47 |
| 75 | 2.23 | Bi 68% | 1.89 | 1.39 | 2.22 | 1.83 |
| 76 | 2.25 | Bi 86% | 1.95 | 1.75 | 1.95 | 1.88 |
| 77 | 2.25 | Bi 59% | 1.63 | 0.71 | 1.61 | 1.32 |
| 78 | 2.26 | Bi 75% | 1.56 | 1.38 | 1.64 | 1.52 |
| 79 | 2.29 | Bi 72% | 1.72 | 1.65 | 1.72 | 1.70 |
| 80 | 2.30 | Bi 81% | 0.94 | 1.03 | 1.56 | 1.18 |
| 81 | 2.31 | Bi 74% | 1.55 | 1.31 | 1.29 | 1.38 |
| 82 | 2.31 | Bi 70% | 1.55 | 1.31 | 1.29 | 1.38 |
| 83 | 2.34 | Bi 68% | 1.26 | 1.32 | 1.25 | 1.28 |
| 84 | 2.37 | Bi 72% | 1.61 | 1.20 | 1.49 | 1.43 |
| 85 | 2.39 | Bi 69% | 1.75 | 0.75 | 0.91 | 1.14 |
| 86 | 2.42 | Bi 61% | 1.84 | 1.27 | 1.36 | 1.49 |
| 87 | 2.45 | Bi 61% | 1.69 | 1.06 | 1.13 | 1.29 |
| 88 | 2.46 | Bi 65% | 1.80 | 1.15 | 1.20 | 1.39 |
| 89 | 2.49 | Bi 63% | 1.93 | 1.29 | 1.30 | 1.51 |
| 90 | 2.50 | Bi 80% | 2.12 | 1.11 | 1.19 | 1.47 |
| 91 | 2.50 | Bi 65% | 1.84 | 1.21 | 1.18 | 1.41 |
| 92 | 2.52 | Bi 71% | 2.10 | 1.47 | 1.18 | 1.58 |
| 93 | 2.56 | Bi 56% | 1.59 | 1.72 | 1.40 | 1.57 |
| 94 | 2.57 | Bi 60% | 1.76 | 1.33 | 1.17 | 1.42 |
| 95 | 2.63 | Bi 83% | 1.57 | 1.23 | 1.34 | 1.38 |
| 96 | 2.65 | Bi 58% | 1.28 | 1.04 | 1.30 | 1.21 |
| 97 | 2.67 | Bi 83% | 1.81 | 1.47 | 1.45 | 1.58 |
| 98 | 2.68 | Bi 77% | 1.59 | 0.99 | 1.29 | 1.29 |
| 99 | 2.71 | Bi 67% | 1.01 | 1.47 | 0.81 | 1.10 |
| 100 | 2.74 | Bi 74% | 1.36 | 1.19 | 1.14 | 1.23 |
| 101 | 2.75 | Bi 58% | 1.59 | 1.04 | 1.66 | 1.43 |
| 102 | 2.76 | Bi 62% | 1.34 | 1.37 | 0.77 | 1.16 |
| 103 | 2.82 | Bi 71% | 1.30 | 1.51 | 1.03 | 1.28 |
| 104 | 2.82 | Bi 52% | 1.42 | 1.21 | 1.38 | 1.34 |
| 105 | 2.90 | Bi 85% | 1.50 | 1.20 | 1.37 | 1.36 |
| 106 | 2.93 | Bi 77% | 1.45 | 1.37 | 1.46 | 1.42 |
| 107 | 2.94 | Bi 84% | 1.50 | 1.04 | 1.25 | 1.27 |
| 108 | 2.98 | Bi 61% | 1.48 | 1.14 | 1.17 | 1.26 |
| 109 | 3.01 | Bi 48% | 1.93 | 1.54 | 1.73 | 1.73 |
| 110 | 3.07 | Bi 63% | 1.48 | 1.37 | 0.96 | 1.27 |
| 111 | 3.08 | Bi 48% | 1.64 | 0.99 | 1.59 | 1.41 |
| 112 | 3.13 | Bi 48% | 1.83 | 1.55 | 1.47 | 1.62 |
| 113 | 3.15 | Bi 71% | 1.55 | 1.07 | 1.25 | 1.29 |
| 114 | 3.16 | Er 55% | 1.63 | 1.11 | 1.92 | 1.55 |
| 115 | 3.21 | Bi 57% | 1.99 | 1.33 | 1.87 | 1.73 |
| 116 | 3.22 | Bi 45% | 1.48 | 1.32 | 1.74 | 1.51 |
| 117 | 3.25 | Er 48% | 1.81 | 1.41 | 1.90 | 1.71 |
| 118 | 3.29 | Er 42% | 1.71 | 1.77 | 0.99 | 1.49 |
| 119 | 3.31 | Er 57% | 1.52 | 1.11 | 1.74 | 1.46 |
| 120 | 3.37 | Sb 38% | 1.34 | 2.18 | 1.12 | 1.55 |
| 121 | 3.41 | Er 45% | 1.79 | 1.48 | 1.93 | 1.73 |
| 122 | 3.45 | Er 53% | 1.67 | 1.67 | 2.37 | 1.90 |
| 123 | 3.47 | Er 51% | 1.50 | 1.76 | 1.63 | 1.63 |
| 124 | 3.51 | Er 64% | 1.73 | 1.40 | 1.66 | 1.60 |
| 125 | 3.53 | Er 61% | 1.85 | 1.34 | 1.79 | 1.66 |
| 126 | 3.57 | Er 55% | 1.88 | 1.50 | 1.55 | 1.64 |
| 127 | 3.59 | Er 54% | 1.84 | 1.56 | 1.67 | 1.69 |
| 128 | 3.62 | Er 55% | 1.69 | 1.51 | 1.38 | 1.53 |
| 129 | 3.66 | Er 45% | 1.44 | 1.43 | 1.31 | 1.39 |
| 130 | 3.70 | Er 39% | 1.74 | 1.46 | 1.45 | 1.55 |
| 131 | 3.71 | Er 44% | 1.75 | 1.85 | 1.43 | 1.68 |
| 132 | 3.77 | Er 53% | 1.73 | 1.81 | 1.55 | 1.70 |
| 133 | 3.79 | Er 53% | 1.58 | 1.01 | 2.44 | 1.68 |
| 134 | 3.84 | Er 50% | 1.71 | 1.87 | 1.38 | 1.65 |
| 135 | 3.90 | Er 56% | 1.81 | 1.94 | 1.77 | 1.84 |
| 136 | 3.92 | Er 55% | 1.83 | 1.65 | 2.08 | 1.85 |
| 137 | 3.96 | Er 55% | 1.94 | 1.47 | 1.92 | 1.78 |
| 138 | 4.02 | Er 43% | 1.76 | 1.83 | 1.35 | 1.65 |
| 139 | 4.09 | Sb 65% | 1.57 | 1.37 | 1.44 | 1.46 |
| 140 | 4.17 | Sb 59% | 1.82 | 1.97 | 1.23 | 1.68 |
| 141 | 4.22 | Sb 63% | 1.74 | 1.49 | 1.31 | 1.51 |
| 142 | 4.25 | Sb 56% | 1.78 | 1.76 | 1.11 | 1.55 |
| 143 | 4.27 | Sb 61% | 1.80 | 1.69 | 1.09 | 1.53 |
| 144 | 4.33 | Sb 71% | 1.83 | 1.01 | 1.17 | 1.33 |

Over the whole mesh, with the branches numbered by frequency at each wave vector:

| Branch | Range (THz) | Mean γ | Its standard deviation | Heat capacity at 300 K (k) | Mostly |
| --- | --- | --- | --- | --- | --- |
| 1 | 0.11 to 0.66 | 5.31 | 8.75 | 0.999 | Bi 88% |
| 2 | 0.15 to 0.72 | 2.23 | 1.36 | 0.999 | Bi 84% |
| 3 | 0.29 to 0.73 | 2.50 | 1.22 | 0.999 | Bi 87% |
| 4 | 0.42 to 0.81 | 1.98 | 1.02 | 0.999 | Bi 87% |
| 5 | 0.58 to 0.83 | 2.17 | 1.03 | 0.999 | Bi 89% |
| 6 | 0.64 to 0.86 | 2.20 | 0.93 | 0.999 | Bi 89% |
| 7 | 0.68 to 0.89 | 1.91 | 0.96 | 0.999 | Bi 90% |
| 8 | 0.75 to 0.90 | 1.95 | 1.16 | 0.998 | Bi 91% |
| 9 | 0.83 to 0.92 | 1.61 | 0.55 | 0.998 | Bi 91% |
| 10 | 0.85 to 0.96 | 1.92 | 0.57 | 0.998 | Bi 90% |
| 11 | 0.88 to 0.98 | 1.81 | 0.57 | 0.998 | Bi 91% |
| 12 | 0.90 to 1.02 | 1.78 | 0.83 | 0.998 | Bi 89% |
| 13 | 0.96 to 1.03 | 1.24 | 0.91 | 0.998 | Bi 91% |
| 14 | 0.98 to 1.06 | 2.20 | 0.97 | 0.998 | Bi 89% |
| 15 | 1.01 to 1.10 | 2.24 | 1.00 | 0.998 | Bi 90% |
| 16 | 1.04 to 1.11 | 2.03 | 0.57 | 0.998 | Bi 89% |
| 17 | 1.06 to 1.12 | 2.05 | 0.39 | 0.997 | Bi 88% |
| 18 | 1.07 to 1.14 | 1.97 | 0.46 | 0.997 | Bi 89% |
| 19 | 1.09 to 1.16 | 1.96 | 0.48 | 0.997 | Bi 89% |
| 20 | 1.11 to 1.18 | 1.85 | 0.48 | 0.997 | Bi 88% |
| 21 | 1.12 to 1.20 | 1.78 | 0.45 | 0.997 | Bi 88% |
| 22 | 1.15 to 1.22 | 1.86 | 0.62 | 0.997 | Bi 88% |
| 23 | 1.18 to 1.25 | 1.91 | 0.62 | 0.997 | Bi 86% |
| 24 | 1.21 to 1.26 | 1.96 | 0.70 | 0.997 | Bi 87% |
| 25 | 1.22 to 1.28 | 2.04 | 0.68 | 0.997 | Bi 85% |
| 26 | 1.23 to 1.30 | 1.93 | 0.57 | 0.997 | Bi 85% |
| 27 | 1.25 to 1.32 | 1.92 | 0.55 | 0.996 | Bi 83% |
| 28 | 1.27 to 1.34 | 1.83 | 0.59 | 0.996 | Bi 84% |
| 29 | 1.28 to 1.35 | 1.72 | 0.52 | 0.996 | Bi 82% |
| 30 | 1.31 to 1.38 | 1.81 | 0.42 | 0.996 | Bi 85% |
| 31 | 1.34 to 1.40 | 1.85 | 0.35 | 0.996 | Bi 84% |
| 32 | 1.36 to 1.41 | 1.83 | 0.35 | 0.996 | Bi 84% |
| 33 | 1.38 to 1.43 | 1.83 | 0.30 | 0.996 | Bi 85% |
| 34 | 1.39 to 1.45 | 1.86 | 0.31 | 0.996 | Bi 85% |
| 35 | 1.41 to 1.47 | 1.88 | 0.32 | 0.996 | Bi 86% |
| 36 | 1.43 to 1.49 | 1.91 | 0.29 | 0.995 | Bi 84% |
| 37 | 1.44 to 1.51 | 2.06 | 0.39 | 0.995 | Bi 84% |
| 38 | 1.46 to 1.52 | 2.08 | 0.42 | 0.995 | Bi 83% |
| 39 | 1.47 to 1.53 | 2.09 | 0.38 | 0.995 | Bi 83% |
| 40 | 1.50 to 1.55 | 2.09 | 0.39 | 0.995 | Bi 83% |
| 41 | 1.51 to 1.56 | 2.03 | 0.36 | 0.995 | Bi 83% |
| 42 | 1.53 to 1.58 | 2.02 | 0.39 | 0.995 | Bi 82% |
| 43 | 1.54 to 1.59 | 2.12 | 0.42 | 0.995 | Bi 84% |
| 44 | 1.55 to 1.61 | 2.07 | 0.45 | 0.995 | Bi 81% |
| 45 | 1.57 to 1.62 | 2.04 | 0.43 | 0.995 | Bi 80% |
| 46 | 1.59 to 1.64 | 2.07 | 0.42 | 0.994 | Bi 80% |
| 47 | 1.62 to 1.66 | 1.92 | 0.49 | 0.994 | Bi 78% |
| 48 | 1.63 to 1.68 | 2.02 | 0.43 | 0.994 | Bi 79% |
| 49 | 1.64 to 1.69 | 1.94 | 0.33 | 0.994 | Bi 78% |
| 50 | 1.67 to 1.72 | 2.12 | 0.41 | 0.994 | Bi 78% |
| 51 | 1.69 to 1.75 | 2.11 | 0.47 | 0.994 | Bi 77% |
| 52 | 1.70 to 1.76 | 1.98 | 0.38 | 0.994 | Bi 76% |
| 53 | 1.72 to 1.78 | 1.93 | 0.35 | 0.993 | Bi 76% |
| 54 | 1.74 to 1.80 | 1.94 | 0.38 | 0.993 | Bi 75% |
| 55 | 1.76 to 1.81 | 1.96 | 0.36 | 0.993 | Bi 76% |
| 56 | 1.78 to 1.84 | 2.10 | 0.48 | 0.993 | Bi 77% |
| 57 | 1.81 to 1.86 | 2.15 | 0.34 | 0.993 | Bi 76% |
| 58 | 1.83 to 1.87 | 2.17 | 0.42 | 0.993 | Bi 77% |
| 59 | 1.85 to 1.89 | 2.03 | 0.40 | 0.993 | Bi 74% |
| 60 | 1.86 to 1.91 | 1.89 | 0.24 | 0.992 | Bi 72% |
| 61 | 1.87 to 1.93 | 1.89 | 0.29 | 0.992 | Bi 72% |
| 62 | 1.90 to 1.95 | 1.84 | 0.23 | 0.992 | Bi 71% |
| 63 | 1.91 to 1.97 | 1.81 | 0.29 | 0.992 | Bi 72% |
| 64 | 1.93 to 2.00 | 1.77 | 0.21 | 0.992 | Bi 71% |
| 65 | 1.95 to 2.04 | 1.74 | 0.20 | 0.992 | Bi 70% |
| 66 | 1.97 to 2.05 | 1.65 | 0.16 | 0.991 | Bi 67% |
| 67 | 2.00 to 2.07 | 1.64 | 0.20 | 0.991 | Bi 66% |
| 68 | 2.03 to 2.10 | 1.60 | 0.15 | 0.991 | Bi 67% |
| 69 | 2.05 to 2.12 | 1.58 | 0.17 | 0.991 | Bi 68% |
| 70 | 2.07 to 2.14 | 1.54 | 0.17 | 0.991 | Bi 68% |
| 71 | 2.08 to 2.16 | 1.53 | 0.18 | 0.990 | Bi 70% |
| 72 | 2.11 to 2.19 | 1.51 | 0.16 | 0.990 | Bi 72% |
| 73 | 2.14 to 2.20 | 1.45 | 0.15 | 0.990 | Bi 73% |
| 74 | 2.15 to 2.22 | 1.46 | 0.15 | 0.990 | Bi 74% |
| 75 | 2.17 to 2.24 | 1.49 | 0.13 | 0.990 | Bi 75% |
| 76 | 2.19 to 2.25 | 1.52 | 0.15 | 0.990 | Bi 74% |
| 77 | 2.21 to 2.26 | 1.50 | 0.15 | 0.989 | Bi 72% |
| 78 | 2.23 to 2.29 | 1.52 | 0.14 | 0.989 | Bi 73% |
| 79 | 2.25 to 2.31 | 1.49 | 0.14 | 0.989 | Bi 73% |
| 80 | 2.26 to 2.32 | 1.50 | 0.16 | 0.989 | Bi 73% |
| 81 | 2.28 to 2.34 | 1.54 | 0.16 | 0.989 | Bi 73% |
| 82 | 2.30 to 2.35 | 1.57 | 0.14 | 0.989 | Bi 74% |
| 83 | 2.32 to 2.37 | 1.57 | 0.15 | 0.988 | Bi 74% |
| 84 | 2.34 to 2.39 | 1.56 | 0.17 | 0.988 | Bi 73% |
| 85 | 2.36 to 2.41 | 1.49 | 0.14 | 0.988 | Bi 73% |
| 86 | 2.37 to 2.43 | 1.49 | 0.10 | 0.988 | Bi 69% |
| 87 | 2.40 to 2.46 | 1.42 | 0.12 | 0.988 | Bi 68% |
| 88 | 2.41 to 2.47 | 1.44 | 0.10 | 0.987 | Bi 68% |
| 89 | 2.43 to 2.50 | 1.46 | 0.10 | 0.987 | Bi 72% |
| 90 | 2.46 to 2.51 | 1.43 | 0.12 | 0.987 | Bi 71% |
| 91 | 2.47 to 2.53 | 1.38 | 0.13 | 0.987 | Bi 71% |
| 92 | 2.50 to 2.55 | 1.37 | 0.15 | 0.986 | Bi 71% |
| 93 | 2.52 to 2.60 | 1.30 | 0.13 | 0.986 | Bi 68% |
| 94 | 2.53 to 2.61 | 1.31 | 0.12 | 0.986 | Bi 67% |
| 95 | 2.56 to 2.65 | 1.34 | 0.11 | 0.986 | Bi 65% |
| 96 | 2.58 to 2.68 | 1.33 | 0.09 | 0.985 | Bi 66% |
| 97 | 2.64 to 2.70 | 1.29 | 0.07 | 0.985 | Bi 68% |
| 98 | 2.66 to 2.72 | 1.26 | 0.08 | 0.985 | Bi 70% |
| 99 | 2.69 to 2.77 | 1.24 | 0.10 | 0.984 | Bi 71% |
| 100 | 2.70 to 2.79 | 1.26 | 0.10 | 0.984 | Bi 72% |
| 101 | 2.74 to 2.81 | 1.28 | 0.09 | 0.984 | Bi 70% |
| 102 | 2.76 to 2.83 | 1.22 | 0.09 | 0.983 | Bi 73% |
| 103 | 2.78 to 2.85 | 1.25 | 0.08 | 0.983 | Bi 70% |
| 104 | 2.81 to 2.89 | 1.31 | 0.08 | 0.983 | Bi 67% |
| 105 | 2.86 to 2.92 | 1.33 | 0.07 | 0.982 | Bi 67% |
| 106 | 2.87 to 2.95 | 1.35 | 0.07 | 0.982 | Bi 66% |
| 107 | 2.90 to 2.97 | 1.38 | 0.08 | 0.982 | Bi 66% |
| 108 | 2.94 to 3.00 | 1.39 | 0.08 | 0.981 | Bi 60% |
| 109 | 2.97 to 3.05 | 1.45 | 0.09 | 0.981 | Bi 58% |
| 110 | 3.00 to 3.07 | 1.39 | 0.10 | 0.981 | Bi 58% |
| 111 | 3.02 to 3.10 | 1.46 | 0.09 | 0.980 | Bi 55% |
| 112 | 3.05 to 3.13 | 1.48 | 0.12 | 0.980 | Bi 55% |
| 113 | 3.09 to 3.15 | 1.49 | 0.09 | 0.979 | Bi 55% |
| 114 | 3.11 to 3.19 | 1.52 | 0.07 | 0.979 | Bi 48% |
| 115 | 3.14 to 3.21 | 1.57 | 0.07 | 0.979 | Bi 47% |
| 116 | 3.19 to 3.25 | 1.60 | 0.05 | 0.978 | Er 47% |
| 117 | 3.21 to 3.29 | 1.65 | 0.06 | 0.978 | Er 47% |
| 118 | 3.25 to 3.31 | 1.58 | 0.09 | 0.977 | Er 45% |
| 119 | 3.29 to 3.34 | 1.54 | 0.09 | 0.977 | Er 42% |
| 120 | 3.31 to 3.41 | 1.57 | 0.09 | 0.976 | Er 42% |
| 121 | 3.34 to 3.44 | 1.61 | 0.11 | 0.976 | Er 45% |
| 122 | 3.37 to 3.47 | 1.67 | 0.12 | 0.975 | Er 47% |
| 123 | 3.41 to 3.50 | 1.64 | 0.06 | 0.975 | Er 50% |
| 124 | 3.44 to 3.55 | 1.68 | 0.05 | 0.974 | Er 52% |
| 125 | 3.47 to 3.58 | 1.67 | 0.07 | 0.974 | Er 54% |
| 126 | 3.53 to 3.60 | 1.67 | 0.07 | 0.973 | Er 53% |
| 127 | 3.59 to 3.63 | 1.67 | 0.06 | 0.973 | Er 53% |
| 128 | 3.61 to 3.67 | 1.62 | 0.05 | 0.972 | Er 51% |
| 129 | 3.66 to 3.69 | 1.64 | 0.07 | 0.972 | Er 51% |
| 130 | 3.69 to 3.73 | 1.66 | 0.05 | 0.971 | Er 49% |
| 131 | 3.70 to 3.74 | 1.65 | 0.06 | 0.971 | Er 48% |
| 132 | 3.73 to 3.79 | 1.73 | 0.06 | 0.970 | Er 53% |
| 133 | 3.77 to 3.82 | 1.77 | 0.05 | 0.970 | Er 54% |
| 134 | 3.79 to 3.85 | 1.79 | 0.06 | 0.969 | Er 54% |
| 135 | 3.82 to 3.90 | 1.81 | 0.04 | 0.969 | Er 55% |
| 136 | 3.87 to 3.93 | 1.82 | 0.04 | 0.968 | Er 56% |
| 137 | 3.91 to 3.96 | 1.79 | 0.03 | 0.968 | Er 54% |
| 138 | 4.00 to 4.06 | 1.71 | 0.04 | 0.966 | Sb 45% |
| 139 | 4.09 to 4.14 | 1.63 | 0.09 | 0.965 | Sb 59% |
| 140 | 4.14 to 4.20 | 1.55 | 0.07 | 0.964 | Sb 61% |
| 141 | 4.21 to 4.22 | 1.50 | 0.03 | 0.963 | Sb 62% |
| 142 | 4.22 to 4.25 | 1.52 | 0.04 | 0.963 | Sb 63% |
| 143 | 4.25 to 4.27 | 1.46 | 0.03 | 0.962 | Sb 64% |
| 144 | 4.31 to 4.34 | 1.35 | 0.01 | 0.961 | Sb 68% |

#### Expansion to first order

Warming at a fixed cell builds up a thermal pressure, positive in compression, whose slope with temperature is Σ c·γᵢ/V over the modes, where c is a mode's heat capacity. Letting the cell yield turns that into α = S·Σ c·γ/V. At 300 K, Cv = 2.9620 k per atom and V = 30.116 Å³ per atom, so Cv/V = 1.3579 MPa/K.

| Direction | γ, weighted by heat capacity | Thermal pressure's slope (MPa/K) | α (10⁻⁶/K) |
| --- | --- | --- | --- |
| xx | 1.710 | 2.323 | 11.56 |
| yy | 1.841 | 2.500 | 20.46 |
| zz | 1.667 | 2.264 | 15.17 |
| yz | −0.018 | −0.024 | −3.06 |
| xz | 0.012 | 0.016 | 0.53 |
| xy | 0.004 | 0.005 | 0.31 |

The first three add up to a volume coefficient of 47.2×10⁻⁶/K, and the shears are engineering strains. The tensor's principal values are 11.5, 14.8, 20.9×10⁻⁶/K. Zero-point motion alone swells the static cell by 0.24% in volume. The heat capacity at constant pressure adds T·V·α·C·α, which is 0.0736 k per atom at 300 K.

| T (K) | γ = αBV/Cv | α along a (10⁻⁶/K) | along b | along c | α volume | Volume over the static one (%) | Cp (J/(K mol of atoms)) |
| --- | --- | --- | --- | --- | --- | --- | --- |
| 30 | 1.905 | 2.76 | 10.42 | 8.51 | 22.48 | 0.270 | 10.752 |
| 40 | 1.842 | 4.98 | 12.83 | 10.45 | 29.14 | 0.296 | 14.428 |
| 50 | 1.808 | 6.63 | 14.47 | 11.79 | 33.81 | 0.327 | 17.067 |
| 75 | 1.772 | 8.98 | 16.70 | 13.60 | 40.28 | 0.421 | 20.794 |
| 100 | 1.759 | 10.07 | 17.70 | 14.41 | 43.22 | 0.526 | 22.529 |
| 125 | 1.753 | 10.64 | 18.22 | 14.83 | 44.74 | 0.636 | 23.455 |
| 150 | 1.749 | 10.96 | 18.52 | 15.07 | 45.61 | 0.749 | 24.011 |
| 200 | 1.746 | 11.30 | 18.83 | 15.32 | 46.52 | 0.980 | 24.640 |
| 250 | 1.744 | 11.47 | 18.98 | 15.43 | 46.95 | 1.213 | 24.996 |
| 300 | 1.743 | 11.55 | 19.06 | 15.50 | 47.19 | 1.449 | 25.239 |
| 350 | 1.743 | 11.61 | 19.11 | 15.54 | 47.33 | 1.685 | 25.428 |
| 400 | 1.743 | 11.64 | 19.14 | 15.57 | 47.43 | 1.922 | 25.588 |
| 450 | 1.742 | 11.67 | 19.16 | 15.58 | 47.49 | 2.159 | 25.731 |
| 500 | 1.742 | 11.69 | 19.18 | 15.60 | 47.54 | 2.397 | 25.863 |
| 600 | 1.742 | 11.71 | 19.20 | 15.61 | 47.60 | 2.873 | 26.108 |
| 700 | 1.742 | 11.72 | 19.21 | 15.62 | 47.64 | 3.349 | 26.339 |
| 800 | 1.742 | 11.73 | 19.22 | 15.63 | 47.66 | 3.825 | 26.562 |
| 900 | 1.742 | 11.74 | 19.23 | 15.63 | 47.68 | 4.302 | 26.781 |
| 1000 | 1.742 | 11.74 | 19.23 | 15.64 | 47.69 | 4.779 | 26.997 |

Under 30 K the mesh is too coarse for the few modes that count.

#### The quasi-harmonic approximation over volume

At each of these volumes the cell's shape and the atoms were relaxed in the static potential, and the phonons were calculated again. Energies are in meV per atom, the static one being measured from the static minimum.

| Change (%) | Volume (Å³/atom) | Static energy | Static pressure (GPa) | Lowest mode (THz) | Mean (THz) | Phonons' free energy at 0 K | 300 K | 600 K | 900 K | In the fit |
| --- | --- | --- | --- | --- | --- | --- | --- | --- | --- | --- |
| −3.5 | 29.062 | 6.24 | 1.970 | 0.13 | 2.384 | 14.79 | −82.54 | −273.43 | −504.72 | no |
| −2.0 | 29.514 | 1.97 | 1.072 | 0.13 | 2.325 | 14.42 | −84.49 | −277.29 | −510.50 | no |
| −1.0 | 29.815 | 0.48 | 0.518 | 0.13 | 2.287 | 14.18 | −85.84 | −279.97 | −514.51 | no |
| 0.0 | 30.116 | 0.00 | 0.000 | 0.10 | 2.249 | 13.95 | −87.21 | −282.68 | −518.56 | no |
| 1.0 | 30.417 | 0.46 | −0.486 | 0.12i | 2.213 | 13.73 | −88.52 | −285.25 | −522.40 | no |
| 2.0 | 30.718 | 1.81 | −0.941 | 0.19i | 2.179 | 13.52 | −89.78 | −287.73 | −526.09 | no |
| 3.5 | 31.170 | 5.35 | −1.559 | 0.25i | 2.129 | 13.21 | −91.75 | −291.62 | −531.91 | no |
| 5.0 | 31.622 | 10.51 | −2.086 | 0.05 | 2.093 | 12.99 | −93.06 | −294.26 | −535.89 | no |
| 7.0 | 32.224 | 19.51 | −2.687 | 0.12 | 2.049 | 12.71 | −94.77 | −297.68 | −541.03 | no |
| 9.5 | 32.977 | 33.62 | −3.293 | 0.12 | 2.007 | 12.45 | −96.49 | −301.08 | −546.13 | no |

Modes that are imaginary or under 0.1 THz are left out of the sums, and take their entropy with them. So the fit uses the longest run of volumes round the static one in which a real lowest mode keeps a third of its frequency, the share that is left out changes by under 0.05%, the cell relaxed, and the results lie on smooth curves.

Fewer than five volumes remain, or the least free energy lies outside them even at 0 K, so this route gives no value.

#### Error bars

The first-order calculation was repeated with a supercell of 672 atoms, a mesh of 8×6×4 and strains of ±1.0%. Its lowest mode is 0.06 THz. At 300 K the two runs give the following.

| Run | α along a (10⁻⁶/K) | along b | along c | α volume | γ = αBV/Cv | Static B (GPa) | Cp (J/(K mol of atoms)) | Entropy (J/(K mol of atoms)) |
| --- | --- | --- | --- | --- | --- | --- | --- | --- |
| Main | 11.55 | 19.06 | 15.50 | 47.19 | 1.74 | 50.17 | 25.24 | 53.31 |
| Repeated | 11.62 | 18.89 | 15.78 | 47.23 | 1.75 | 50.21 | 25.24 | 53.29 |

The potential was tested against r²SCAN+rVV10 in a cell of 48 atoms of ordering F1-9, at rest and with every atom moved at random by about 0.06 Å along each axis, one way and then the opposite way. The part of the forces that changes sign is harmonic, and the part that keeps its sign is anharmonic.

| Part | DFT's rms force (eV/Å) | The potential's over DFT's, by least squares | Rms miss |
| --- | --- | --- | --- |
| Harmonic | 0.3340 | 0.95 | 8% |
| Anharmonic | 0.0534 | 0.97 | 10% |

Scaling each set of constants to match DFT gives a further row. The expansion goes as the cubic constants over the square of the harmonic ones, γ as their plain ratio, B as the harmonic ones, and the entropy as −1.5R times their logarithm.

| Value | Source | Arithmetic | Change |
| --- | --- | --- | --- |
| Volume expansion, first order (10⁻⁶/K) | supercell, mesh and strain | 47.23 − 47.19 | 0.04 |
| Volume expansion, first order (10⁻⁶/K) | the potential against DFT | 47.19 × (0.95²/0.97 − 1) | −3.28 |
| Grüneisen parameter, αBV/Cv | supercell, mesh and strain | 1.75 − 1.74 | 0.01 |
| Grüneisen parameter, αBV/Cv | the potential against DFT | 1.74 × (0.95/0.97 − 1) | −0.04 |
| Cp (J/(K mol of atoms)) | supercell, mesh and strain | 25.24 − 25.24 | 0.00 |
| Cp (J/(K mol of atoms)) | the expansion's bar | 2 × 3.28/47.19 × 0.61, which is Cp − Cv | 0.08 |
| Vibrational entropy (J/(K mol of atoms)) | supercell, mesh and strain | 53.29 − 53.31 | −0.02 |
| Vibrational entropy (J/(K mol of atoms)) | the potential against DFT | 1.5R × ln 0.95 | −0.64 |
| Static bulk modulus (GPa) | supercell, mesh and strain | 50.21 − 50.17 | 0.04 |
| Static bulk modulus (GPa) | the potential against DFT | 50.17 × (1/0.95 − 1) | 2.64 |

A value's bar is the root of the sum of the squares of its changes, and at least one in the last place that is printed.

### The polymorph's values

| At 300 K | Value | Error bar | The bar covers | Spread among orderings |
| --- | --- | --- | --- | --- |
| Volume expansion, first order (10⁻⁶/K) | 47.1 | ±1.6 | supercell, mesh and strain; the potential against DFT | 0.0 |
| Grüneisen parameter, αBV/Cv | 1.75 | ±0.09 | supercell, mesh and strain; the potential against DFT | 0.00 |
| Cp (J/(K mol of atoms)) | 25.24 | ±0.04 | supercell, mesh and strain; the expansion's bar | 0.00 |
| Vibrational entropy (J/(K mol of atoms)) | 53.31 | ±0.43 | supercell, mesh and strain; the potential against DFT | 0.00 |
| Static bulk modulus (GPa) | 50.5 | ±1.8 | supercell, mesh and strain; the potential against DFT | 0.1 |
| Cp (J/(g K)) | 0.132 | ±0.001 | supercell, mesh and strain; the expansion's bar | 0.000 |
| Debye temperature of the hot limit, from the mean square frequency (K) | 152 | not calculated | nothing | 0 |

The linear expansion of ordering F1-1 at 300 K, to first order and in 10⁻⁶/K, is:

| Run | Along a | Along b | Along c | Least principal value | Middle | Greatest |
| --- | --- | --- | --- | --- | --- | --- |
| Main | 16.0 | 11.2 | 20.6 | 11.2 | 14.6 | 21.4 |
| Repeated with other settings | 17.1 | 10.6 | 20.4 | 10.6 | 15.2 | 21.6 |

As a test, six supercells were drawn from the harmonic phonons' own distribution of displacements, with zero-point motion. This is the rms force that the harmonic constants miss in them, as a share of the whole, at the first of 100, 300 and 600 K where it passes 40%. The test's supercell is smaller than the phonons', and has harmonic constants of its own. A large share need not shift an element's mean frequency much.

| T (K) | All atoms of ordering F1-1 | Sb | Er | Bi |
| --- | --- | --- | --- | --- |
| 600 | 41% | 31% | 32% | 46% |

| T (K) | All atoms of ordering F1-9 | Sb | Er | Bi |
| --- | --- | --- | --- | --- |
| 600 | 41% | 32% | 33% | 45% |

Each error bar is the weighted mean of the orderings' own. No bar covers anharmonicity beyond the quasi-harmonic level or the functional's error. The test against DFT enters only as overall ratios of the forces in a fixed cell, and strains nothing, so the potential's error can be far over these bars, most of all in the bulk modulus. For ordering F1-1 the route over volume gave too little to compare with, so the expansion's bar lacks the two theories' difference, which may be its largest part. For ordering F1-9 the route over volume gave too little to compare with, so the expansion's bar lacks the two theories' difference, which may be its largest part. With the force constants interpolated between the supercell's own wave vectors, ordering F1-1 has imaginary modes down to 0.15i THz, which are left out of any sum that meets them. At q = (−1/2, 1/2, 0) in the conventional cell's reciprocal axes, interpolation gives 0.15i THz, and a supercell that holds that wave vector gives 0.10i THz. That is too slight to show an instability. With the force constants interpolated between the supercell's own wave vectors, ordering F1-9 has imaginary modes down to 0.03i THz, which are left out of any sum that meets them. They may be artefacts of that interpolation. In ordering F1-1 41% of the rms force at 600 K isn't harmonic, so its values at that temperature and above are rough. In ordering F1-9 41% of the rms force at 600 K isn't harmonic, so its values at that temperature and above are rough. Values above room temperature assume that the phase survives. The electrons' heat capacity is left out.

## Surface energies, cleavage and equilibrium shape of Er₃Bi₈Sb, polymorph F1

### Set-up

The slabs are cut from F1-1, the ordering of polymorph F1 that stands for the most weight at 300 K, 81%. Miller indices refer to the conventional Cm cell with a = 33.701, b = 4.251 and c = 10.386 Å, α = 90.0°, β = 97.1° and γ = 90.0°.

A face's energy γ is what it costs to make a unit of its area, found from a slab with two faces: γ = (E_slab − N e_crystal)/2A, where the slab has N atoms and A is the area of one side. It sets which faces a crystal shows, where it cleaves, and how much small particles or thin films pay for their surface.

The many faces and cuts are ranked first in PET-MAD, an open machine-learned potential trained on r²SCAN, with the D3 dispersion correction added. The faces tried are the lattice's densest planes and those whose planes of atoms lie furthest apart. Each is cut between every two planes of atoms, through a plane whose atoms can be shared between the two sides, and along the path that breaks the weakest bonds, which needn't be flat. Every slab has the crystal's own composition. The lowest cuts are relaxed with their middle held, first in their own symmetry and then after a random shake of 0.1 Å.

### The ranking in PET-MAD

| Face | Spacing of lattice planes (Å) | Widest empty space between planes of atoms (Å) | Faces of its kind, with their opposites |
| --- | --- | --- | --- |
| (100) | 16.72 | 1.95 | 2 |
| (001) | 10.30 | 0.96 | 2 |
| (2 0 −1) | 9.30 | 1.44 | 2 |
| (201) | 8.32 | 1.25 | 2 |
| (4 0 −1) | 6.93 | 0.79 | 2 |
| (401) | 6.13 | 0.83 | 2 |
| (6 0 −1) | 5.18 | 0.81 | 2 |
| (1 0 −1) | 5.11 | 0.66 | 2 |
| (101) | 4.76 | 0.65 | 2 |
| (601) | 4.67 | 1.20 | 2 |
| (010) | 2.13 | 2.13 | 2 |

For the cuts that were relaxed the program returned the following, with energies in J/m². Each relaxation has at most 90 steps, and a shake is kept only if it gains over 0.02 J/m² and 4%. A result is rejected if an atom moves over 3 Å, atoms come too close, the slab swells by 2.4 Å or its surface energy falls below −0.03 J/m², which may also drop a real reconstruction. Broken bonds are counted for one surface cell, whose area is given. A bond's cutoff is put in the widest gap among that pair's distances in the crystal, between 1.15 and 1.4 times the shortest, which gives 3.95 Å for Bi–Bi, 3.88 Å for Bi–Er, 5.13 Å for Er–Er and 3.90 Å for Er–Sb.

| Face | Atoms | Area (Å²) | Like sides | Broken bonds | Largest move (Å) | As cut | Relaxed | Shaken |
| --- | --- | --- | --- | --- | --- | --- | --- | --- |
| (001) | 96 | 143.3 | no | 16 Bi–Bi, 12 Bi–Er | 1.58 | 0.666 | 0.542 | 0.542 |
| (001) | 48 | 71.6 | no | 8 Bi–Bi, 6 Bi–Er | 0.54 | 0.618 | 0.546 | 0.543 |
| (001) | 48 | 71.6 | no | 8 Bi–Bi, 7 Bi–Er | 0.67 | 0.637 | 0.547 | 0.547 |
| (001) | 96 | 143.3 | no | 16 Bi–Bi, 12 Bi–Er | 0.86 | 0.656 | 0.551 | 0.548 |
| (001) | 96 | 143.3 | no | 16 Bi–Bi, 12 Bi–Er | 1.30 | 0.682 | 0.564 | 0.562 |
| (100) | 24 | 44.1 | no | 4 Bi–Er, 5 Bi–Bi, 1 Er–Er | 0.60 | 0.664 | 0.569 | 0.569 |
| (201) | 96 | 177.4 | no | 22 Bi–Er, 20 Bi–Bi, 2 Er–Er | 0.98 | 0.665 | 0.572 | 0.572 |
| (201) | 48 | 88.7 | no | 11 Bi–Er, 10 Bi–Bi, 1 Er–Er | 0.98 | 0.665 | 0.572 | 0.572 |
| (401) | 72 | 120.4 | no | 8 Bi–Bi, 10 Bi–Er, 2 Er–Sb, 5 Er–Er | 0.69 | 0.657 | 0.573 | 0.573 |
| (401) | 144 | 240.8 | no | 16 Bi–Bi, 20 Bi–Er, 4 Er–Sb, 10 Er–Er | 1.12 | 0.680 | 0.575 | 0.575 |
| (101) | 72 | 155.1 | no | 15 Bi–Bi, 17 Bi–Er, 4 Er–Er, 2 Er–Sb | 0.85 | 0.700 | 0.575 | 0.575 |
| (201) | 48 | 88.7 | no | 14 Bi–Bi, 12 Bi–Er, 1 Er–Er | 1.11 | 0.673 | 0.579 | 0.576 |
| (401) | 144 | 240.8 | no | 16 Bi–Bi, 20 Bi–Er, 4 Er–Sb, 10 Er–Er | 1.32 | 0.676 | 0.580 | 0.580 |
| (101) | 144 | 310.1 | no | 32 Bi–Er, 30 Bi–Bi, 8 Er–Er, 4 Er–Sb | 1.05 | 0.692 | 0.589 | 0.589 |
| (101) | 72 | 155.1 | no | 16 Bi–Er, 15 Bi–Bi, 4 Er–Er, 2 Er–Sb | 1.05 | 0.692 | 0.589 | 0.589 |
| (201) | 48 | 88.7 | no | 10 Bi–Er, 10 Bi–Bi, 1 Er–Er | 0.59 | 0.663 | 0.589 | 0.589 |
| (100) | 24 | 44.1 | no | 4 Bi–Er, 1 Er–Er, 5 Bi–Bi | 0.80 | 0.688 | 0.590 | 0.590 |
| (2 0 −1) | 96 | 158.7 | no | 20 Bi–Bi, 12 Bi–Er, 4 Er–Er, 4 Er–Sb | 1.85 | 0.717 | 0.598 | 0.598 |
| (2 0 −1) | 48 | 79.3 | no | 10 Bi–Bi, 6 Bi–Er, 2 Er–Er, 2 Er–Sb | 0.48 | 0.674 | 0.608 | 0.608 |
| (601) | 72 | 158.2 | no | 13 Bi–Bi, 14 Bi–Er, 6 Er–Er, 2 Er–Sb | 0.62 | 0.686 | 0.612 | 0.612 |
| (401) | 144 | 240.8 | no | 10 Er–Er, 21 Bi–Er, 5 Er–Sb, 16 Bi–Bi | 0.71 | 0.698 | 0.613 | 0.613 |
| (1 0 −1) | 72 | 144.6 | no | 18 Bi–Bi, 13 Bi–Er, 2 Er–Er, 2 Er–Sb | 0.69 | 0.686 | 0.613 | 0.613 |
| (2 0 −1) | 96 | 158.7 | no | 20 Bi–Bi, 12 Bi–Er, 4 Er–Er, 4 Er–Sb | 0.65 | 0.707 | 0.614 | 0.614 |
| (101) | 72 | 155.1 | no | 18 Bi–Bi, 18 Bi–Er, 1 Er–Er | 0.81 | 0.674 | 0.615 | 0.615 |
| (101) | 72 | 155.1 | no | 16 Bi–Er, 18 Bi–Bi, 1 Er–Er | 0.57 | 0.664 | 0.616 | 0.615 |
| (1 0 −1) | 72 | 144.6 | no | 18 Bi–Bi, 12 Bi–Er, 2 Er–Er, 2 Er–Sb | 0.46 | 0.676 | 0.616 | 0.615 |
| (1 0 −1) | 144 | 289.2 | no | 31 Bi–Er, 32 Bi–Bi, 6 Er–Er, 8 Er–Sb | 1.30 | 0.781 | 0.621 | 0.621 |
| (1 0 −1) | 72 | 144.6 | no | 16 Bi–Er, 3 Er–Er, 16 Bi–Bi, 4 Er–Sb | 1.33 | 0.756 | 0.624 | 0.624 |
| (601) | 72 | 158.2 | no | 10 Bi–Bi, 24 Bi–Er, 3 Er–Er | 0.71 | 0.740 | 0.635 | 0.635 |
| (1 0 −1) | 144 | 289.2 | no | 31 Bi–Er, 32 Bi–Bi, 6 Er–Er, 8 Er–Sb | 0.93 | 0.783 | 0.635 | 0.635 |
| (601) | 144 | 316.4 | no | 30 Bi–Bi, 44 Bi–Er, 6 Er–Er | 0.90 | 0.748 | 0.643 | 0.643 |
| (601) | 72 | 158.2 | no | 15 Bi–Bi, 22 Bi–Er, 3 Er–Er | 0.92 | 0.748 | 0.643 | 0.643 |
| (100) | 48 | 88.3 | no | 8 Bi–Bi, 12 Bi–Er, 2 Er–Er | 0.57 | 0.708 | 0.643 | 0.643 |
| (100) | 24 | 44.1 | no | 4 Bi–Bi, 6 Bi–Er, 1 Er–Er | 0.57 | 0.708 | 0.643 | 0.643 |
| (2 0 −1) | 96 | 158.7 | no | 5 Er–Sb, 5 Er–Er, 12 Bi–Er, 20 Bi–Bi | 0.99 | 0.739 | 0.644 | 0.644 |
| (401) | 72 | 120.4 | no | 15 Bi–Bi, 15 Bi–Er, 2 Er–Er | 0.79 | 0.730 | 0.655 | 0.655 |
| (4 0 −1) | 48 | 106.6 | no | 13 Bi–Bi, 10 Bi–Er, 2 Er–Er, 2 Er–Sb | 0.77 | 0.784 | 0.689 | 0.689 |
| (4 0 −1) | 96 | 213.2 | no | 26 Bi–Bi, 22 Bi–Er, 4 Er–Er, 4 Er–Sb | 1.02 | 0.795 | 0.689 | 0.689 |
| (4 0 −1) | 48 | 106.6 | no | 15 Bi–Bi, 10 Bi–Er, 3 Er–Er, 2 Er–Sb | 0.50 | 0.764 | 0.693 | 0.693 |
| (4 0 −1) | 96 | 213.2 | no | 26 Bi–Bi, 22 Bi–Er, 4 Er–Er, 4 Er–Sb | 1.12 | 0.796 | 0.693 | 0.693 |
| (6 0 −1) | 144 | 285.1 | no | 35 Bi–Bi, 25 Bi–Er, 6 Er–Er, 8 Er–Sb | 1.01 | 0.836 | 0.701 | 0.701 |
| (6 0 −1) | 72 | 142.6 | no | 16 Bi–Bi, 12 Bi–Er, 3 Er–Er, 4 Er–Sb | 0.65 | 0.804 | 0.704 | 0.704 |
| (010) | 120 | 347.3 | yes | 8 Er–Sb, 14 Er–Er, 28 Bi–Er, 38 Bi–Bi | 2.48 | 0.883 | 0.712 | 0.707 |
| (6 0 −1) | 144 | 285.1 | no | 32 Bi–Bi, 26 Bi–Er, 6 Er–Er, 8 Er–Sb | 0.56 | 0.838 | 0.715 | 0.715 |
| (6 0 −1) | 72 | 142.6 | no | 16 Bi–Bi, 13 Bi–Er, 3 Er–Er, 4 Er–Sb | 0.56 | 0.838 | 0.715 | 0.715 |

A face's best cut is its lowest, though a tie within 5% goes to one with like sides, and then to the one with fewest atoms.

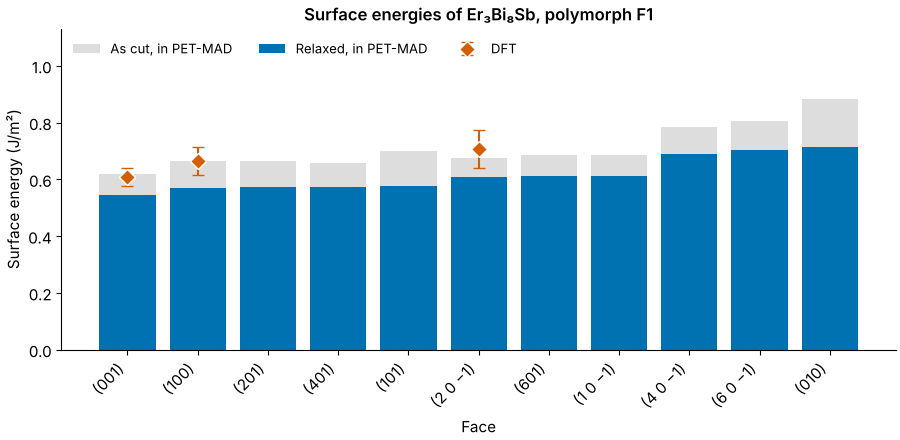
The energy of each face's best cut, before and after relaxing in PET-MAD, and in DFT for the faces that were run there, with their numerical errors where those are larger than the markers.

### The equilibrium shape

By Wulff's construction, the shape of least surface energy for its volume has each face at a distance from the centre in proportion to its γ. A face whose plane lies outside the others' doesn't appear. Where a slab's sides differ, both get their mean energy.

| Face | γ (J/m²) | Share of the area |
| --- | --- | --- |
| (001) | 0.546 | 17% |
| (100) | 0.569 | 22% |
| (201) | 0.572 | 6% |
| (401) | 0.573 | 10% |
| (101) | 0.575 | 1% |
| (2 0 −1) | 0.608 | 15% |
| (601) | 0.612 | none |
| (1 0 −1) | 0.613 | none |
| (4 0 −1) | 0.689 | none |
| (6 0 −1) | 0.704 | none |
| (010) | 0.712 | 29% |

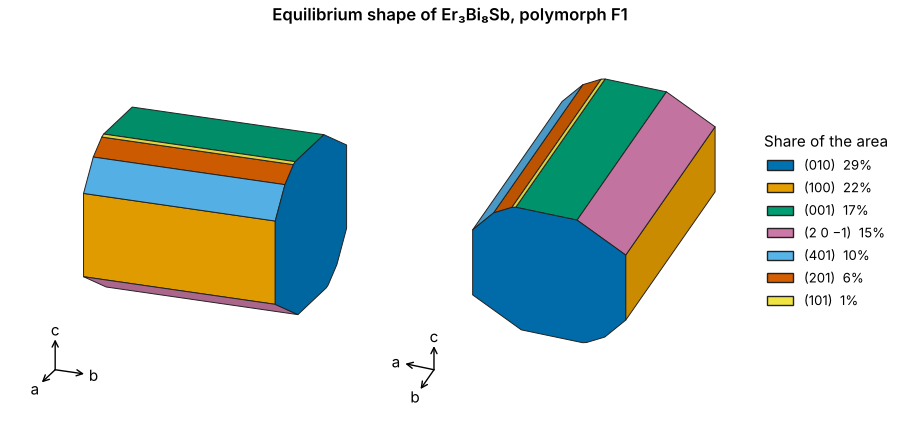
The equilibrium shape by Wulff's construction from PET-MAD's surface energies, seen from two directions. Faces that symmetry makes equal share a colour with their opposites, and the arrows are the cell's edges.

The mean over the area is Σ share × γ = 0.613 J/m², and the faces' spread about it is 11% of that. With the distances in units of γ, the shape has an area of 7.658 and a volume of 1.564, so its shape factor A/V^(2/3) is 5.68, against (36π)^(1/3) = 4.84 for a sphere. The crystal has 30.76 Å³ an atom, so a particle whose volume is that of a cube of side L has a surface energy per atom of 38.24 meV/Å² × 5.68 × 30.76 Å³/L, which is 134 meV for 5 nm, 33 meV for 20 nm and 7 meV for 100 nm.

### Slabs in DFT

The faces (001), (100) and (2 0 −1) are calculated in r²SCAN+rVV10, in VASP with a 600 eV cutoff. As it is calculated here, without spin or U, the crystal is a metal, so its levels are smeared by a Gaussian of 0.1 eV, and the energies used are energy(sigma->0). Each run starts from PET-MAD's slab. After each DFT point, the next geometry is the least of PET-MAD's energy with its slope corrected to DFT's forces, within 0.2 Å.

#### The (001) face

The slab has 48 atoms in 2 repeats of the crystal, and as cut is 19.9 Å thick between its outermost atoms, with 15.3 Å of vacuum. Its surface cell is 4.251 by 16.984 Å at 82.8°, with an area of 71.63 Å², and its k-mesh is 8×2×1. The cut breaks 8 Bi–Bi bonds and 6 Bi–Er bonds in each surface cell. For speed the projectors are applied in real space, here and in the crystal's run. Its two sides differ, so a dipole correction is applied, and the energy is the mean of the two. The 19 atoms nearest the middle are held.

The crystal itself is calculated first, in a cell with the same surface vectors and a 8×2×4 mesh, so that errors of the mesh cancel. VASP printed:

```
  FREE ENERGIE OF THE ION-ELECTRON SYSTEM (eV)
  ---------------------------------------------------
  free  energy   TOTEN  =     -1190.27707549 eV

  energy  without entropy=    -1190.24852242  energy(sigma->0) =    -1190.26279895

 POSITION                                       TOTAL-FORCE (eV/Angst)
 -----------------------------------------------------------------------------------
      4.25106      6.61230      9.82745         0.000000      0.006015      0.001076
      2.12553      7.36280      2.67450        -0.000000     -0.011704      0.000629
      2.12553      0.22979      0.47800         0.000000      0.005439     -0.003125
      2.12553      5.11403      8.15121        -0.000000     -0.000886      0.004856
      4.25106      5.16238      2.70432        -0.000000     -0.000448     -0.000661
      4.25106      8.85603      4.35064        -0.000000     -0.001347      0.000588
      2.12553      8.81892      9.79880        -0.000000     -0.007664     -0.000300
      4.25106     12.45003      1.73425         0.000000      0.001000      0.003146
      4.25106      5.78615      5.79758         0.000000      0.002932      0.000840
      2.12553      3.32818      1.11932        -0.000000     -0.005762     -0.002774
      2.12553      1.12402      7.15689         0.000000      0.000372     -0.002942
      4.25106     15.29490      8.87457         0.000000      0.011452      0.012684
      4.25106      1.67273      2.73142        -0.000000     -0.011245     -0.002061
      4.25106      2.75508      8.77821         0.000000      0.001175      0.001637
      2.12553      3.72501      4.91870         0.000000      0.001398      0.002758
      4.25106     15.50307      3.58403        -0.000000     -0.002057      0.010845
      2.12553     15.29322      6.51854        -0.000000     -0.012730     -0.011532
      4.25106     12.85963      5.35239         0.000000      0.005870      0.007370
      4.25106     10.25233      7.58196        -0.000000     -0.001749     -0.006450
      2.12553     11.20890      3.71728         0.000000      0.001805     -0.003557
      2.12553     12.31661      9.77065         0.000000      0.017500     -0.007200
      2.12553     14.78823      1.24232        -0.000000     -0.007387     -0.003652
      4.25106      9.36318      1.07531         0.000000      0.008798     -0.002218
      2.12553      8.18970      6.70879        -0.000000     -0.000775      0.000041
 -----------------------------------------------------------------------------------
    total drift:                                0.005274      0.008778      0.001063
```

Its 24 atoms have −1190.2628 eV, or −49.59428 eV each, and its largest force is 0.019 eV/Å. Those leftover forces are taken off the slab's, and the work that they do is added back to its energy, so that only the face moves the atoms.

The slab's point 1:

```
       N       E                     dE             d eps       ncg     rms          rms(c)
DAV:   1    -0.237797842463E+04   -0.23780E+04   -0.24950E+01 11145   0.232E+01    0.700E+00
DAV:   2    -0.240609881757E+04   -0.28120E+02   -0.12342E+02 12270   0.345E+01    0.229E+01
DAV:   3    -0.237313586930E+04    0.32963E+02   -0.12381E+02 13665   0.181E+01    0.334E+00
DAV:   4    -0.237493139173E+04   -0.17955E+01   -0.24043E+00 13065   0.593E+00    0.308E+00
DAV:   5    -0.237491111795E+04    0.20274E-01   -0.36132E-01 15000   0.277E+00    0.265E+00
DAV:   6    -0.237487783657E+04    0.33281E-01   -0.13244E-01 13740   0.180E+00    0.168E+00
DAV:   7    -0.237487864865E+04   -0.81207E-03   -0.14659E-01 13320   0.162E+00    0.652E-01
DAV:   8    -0.237487930073E+04   -0.65208E-03   -0.41408E-02 12165   0.133E+00    0.368E-01
DAV:   9    -0.237488095640E+04   -0.16557E-02   -0.12652E-02 14400   0.506E-01    0.181E-01
DAV:  10    -0.237488175448E+04   -0.79808E-03   -0.24963E-03 12780   0.373E-01    0.153E-01
DAV:  11    -0.237488290606E+04   -0.11516E-02   -0.17576E-03 14340   0.167E-01    0.101E-01
DAV:  12    -0.237488346393E+04   -0.55787E-03   -0.60896E-04 10755   0.141E-01    0.823E-02
DAV:  13    -0.237488465274E+04   -0.11888E-02   -0.52909E-04 10695   0.993E-02    0.360E-02
DAV:  14    -0.237488517566E+04   -0.52292E-03   -0.31620E-04 10425   0.710E-02    0.231E-02
DAV:  15    -0.237488527355E+04   -0.97893E-04   -0.36867E-05  6570   0.389E-02    0.203E-02
DAV:  16    -0.237488589529E+04   -0.62174E-03   -0.19084E-04  7155   0.451E-02    0.107E-02
DAV:  17    -0.237488637254E+04   -0.47725E-03   -0.24249E-04  7935   0.380E-02    0.119E-02
DAV:  18    -0.237488641351E+04   -0.40971E-04   -0.23277E-05  6300   0.370E-02    0.986E-03
DAV:  19    -0.237488675620E+04   -0.34268E-03   -0.22437E-04  6825   0.345E-02    0.751E-03
DAV:  20    -0.237488684417E+04   -0.87977E-04   -0.91581E-05  6900   0.296E-02    0.665E-03
DAV:  21    -0.237488686387E+04   -0.19699E-04   -0.11662E-05  5955   0.260E-02    0.593E-03
DAV:  22    -0.237488690544E+04   -0.41567E-04   -0.34226E-05  6480   0.282E-02    0.316E-03
DAV:  23    -0.237488691145E+04   -0.60045E-05   -0.13668E-05  6030   0.247E-02
   1 F= -.23748869E+04 E0= -.23748583E+04  d E =-.572831E-01

  FREE ENERGIE OF THE ION-ELECTRON SYSTEM (eV)
  ---------------------------------------------------
  free  energy   TOTEN  =     -2374.88691145 eV

  energy  without entropy=    -2374.82962830  energy(sigma->0) =    -2374.85826987

 dipolmoment           0.000000      0.000000     -0.026757 electrons x Angstroem

 POSITION                                       TOTAL-FORCE (eV/Angst)
 -----------------------------------------------------------------------------------
      4.25106      6.65366     10.91253        -0.000000     -0.086310     -0.046841
      2.12553      8.65041     14.10140        -0.000000     -0.082368     -0.142579
      4.25106      7.89991     21.25435         0.000000      0.084138      0.187898
      2.12553      9.90495     24.45073         0.000000      0.188762      0.158390
      2.12553      5.14817      9.37308         0.000000      0.159639      0.288807
      2.12553      8.87775     10.75631        -0.000000     -0.064703     -0.192283
      2.12553      1.60157     11.83335         0.000000      0.078024     -0.155191
      4.25106     13.70913     13.14653        -0.000000     -0.014777     -0.047014
      4.25106      6.44999     14.13122         0.000000      0.019414      0.078103
      4.25106     10.14365     15.77754         0.000000      0.016835     -0.085301
      2.12553      6.40165     19.57811        -0.000000     -0.034645      0.069884
      2.12553     10.10653     21.22570         0.000000      0.017779     -0.010137
      2.12553      2.85568     22.25197         0.000000      0.049940     -0.065551
      4.25106     14.96409     23.45609         0.000000      0.072337      0.177178
      4.25106      7.68365     24.60463         0.000000      0.026476      0.267786
      4.25106     11.30881     26.05078        -0.000000     -0.420580     -0.269021
      2.12553     14.90552      7.89984         0.000000      0.221142     -0.018100
      2.12553      8.01035      7.54699        -0.000000     -0.194852      0.265315
      2.12553      0.83748      8.28435        -0.000000     -0.059634     -0.023878
      4.25106      9.99488      8.23225        -0.000000     -0.046016      0.195546
      4.25106      2.76469      9.64616         0.000000      0.113286      0.066047
      4.25106     15.23288     10.02512        -0.000000     -0.297999      0.114920
      2.12553     12.22886     10.93861         0.000000      0.108510     -0.088783
      4.25106     10.59281     12.49474        -0.000000     -0.019104     -0.009435
      2.12553      4.63832     12.57234         0.000000      0.013250     -0.101588
      2.12553     16.14398     12.77284        -0.000000     -0.084645     -0.181940
      4.25106      2.96034     14.15832         0.000000      0.079233     -0.119495
      4.25106     16.79069     15.01093         0.000000      0.174476      0.116378
      2.12553     12.49651     15.14418         0.000000      0.000998     -0.015936
      2.12553      5.01263     16.34560         0.000000      0.007336      0.059092
      4.25106     14.14725     16.77929        -0.000000     -0.035334      0.042433
      4.25106      7.07377     17.22448         0.000000      0.000555      0.013673
      2.12553     16.58083     17.94544        -0.000000     -0.072270     -0.045390
      2.12553      9.47732     18.13569         0.000000      0.028526      0.014820
      2.12553      2.41163     18.58379         0.000000      0.052303     -0.020008
      4.25106     11.53995     19.00886        -0.000000     -0.043875     -0.049276
      4.25106      4.04269     20.20511         0.000000      0.001552      0.037295
      4.25106     16.58251     20.30147        -0.000000     -0.009302      0.070632
      2.12553     13.60422     21.19755        -0.000000     -0.011984      0.174484
      4.25106     11.92522     22.82138        -0.000000     -0.092680     -0.120077
      2.12553      5.96804     22.86899         0.000000      0.037598     -0.023296
      4.25106      0.47804     22.97435        -0.000000     -0.102229     -0.154575
      4.25106      4.35204     24.43596        -0.000000     -0.216097      0.047360
      2.12553      1.21319     25.21815         0.000000      0.172743      0.286992
      2.12553     13.77745     25.65896        -0.000000     -0.153756     -0.159522
      2.12553      6.53744     27.07083         0.000000      0.050047     -0.167150
      4.25106     15.60962     26.94446         0.000000      0.084733     -0.067746
      4.25106      8.48684     27.86910         0.000000      0.283528     -0.352922
 -----------------------------------------------------------------------------------
    total drift:                                0.022477      0.004805      0.022047
```

The slab's point 2:

```
       N       E                     dE             d eps       ncg     rms          rms(c)
DAV:   1    -0.227880654847E+04   -0.22788E+04   -0.16423E+04 12120   0.443E+02    0.146E+01
DAV:   2    -0.236237390386E+04   -0.83567E+02   -0.82513E+02 14910   0.100E+02    0.585E+00
DAV:   3    -0.237293534315E+04   -0.10561E+02   -0.10930E+02 14640   0.365E+01    0.397E+00
DAV:   4    -0.237483261014E+04   -0.18973E+01   -0.25422E+01 14595   0.186E+01    0.381E+00
DAV:   5    -0.237496526425E+04   -0.13265E+00   -0.50178E+00 14595   0.882E+00    0.347E+00
DAV:   6    -0.237505316526E+04   -0.87901E-01   -0.10523E+00 14130   0.423E+00    0.298E+00
DAV:   7    -0.237508315580E+04   -0.29991E-01   -0.51509E-01 13860   0.287E+00    0.150E+00
DAV:   8    -0.237510807218E+04   -0.24916E-01   -0.24665E-01 13845   0.234E+00    0.771E-01
DAV:   9    -0.237511348722E+04   -0.54150E-02   -0.90284E-02 13410   0.130E+00    0.495E-01
DAV:  10    -0.237511378128E+04   -0.29406E-03   -0.26721E-02 13740   0.798E-01    0.331E-01
DAV:  11    -0.237511469052E+04   -0.90924E-03   -0.12171E-02 13695   0.380E-01    0.269E-01
DAV:  12    -0.237511531021E+04   -0.61969E-03   -0.27923E-03 13515   0.256E-01    0.132E-01
DAV:  13    -0.237511594914E+04   -0.63893E-03   -0.15158E-03 13605   0.159E-01    0.583E-02
DAV:  14    -0.237511617931E+04   -0.23017E-03   -0.33653E-04 11760   0.973E-02    0.405E-02
DAV:  15    -0.237511644221E+04   -0.26290E-03   -0.13801E-04 10005   0.536E-02    0.226E-02
DAV:  16    -0.237511668474E+04   -0.24253E-03   -0.65131E-05  8085   0.388E-02    0.139E-02
DAV:  17    -0.237511694635E+04   -0.26161E-03   -0.45715E-05  6675   0.338E-02    0.746E-03
DAV:  18    -0.237511719014E+04   -0.24379E-03   -0.56611E-05  7290   0.298E-02    0.586E-03
DAV:  19    -0.237511741995E+04   -0.22981E-03   -0.48241E-05  6660   0.274E-02    0.545E-03
DAV:  20    -0.237511764281E+04   -0.22285E-03   -0.72197E-05  7245   0.249E-02    0.469E-03
DAV:  21    -0.237511775336E+04   -0.11055E-03   -0.34325E-05  6465   0.234E-02    0.371E-03
DAV:  22    -0.237511779842E+04   -0.45059E-04   -0.93950E-06  5865   0.206E-02    0.257E-03
DAV:  23    -0.237511783049E+04   -0.32077E-04   -0.78001E-06  5820   0.206E-02    0.185E-03
DAV:  24    -0.237511785418E+04   -0.23693E-04   -0.60852E-06  5640   0.200E-02    0.117E-03
DAV:  25    -0.237511786970E+04   -0.15511E-04   -0.56058E-06  5610   0.192E-02    0.816E-04
DAV:  26    -0.237511788225E+04   -0.12558E-04   -0.51979E-06  5520   0.188E-02
   1 F= -.23751179E+04 E0= -.23750928E+04  d E =-.502026E-01

  FREE ENERGIE OF THE ION-ELECTRON SYSTEM (eV)
  ---------------------------------------------------
  free  energy   TOTEN  =     -2375.11788225 eV

  energy  without entropy=    -2375.06767962  energy(sigma->0) =    -2375.09278094

 dipolmoment           0.000000      0.000000      0.012085 electrons x Angstroem
```

The slab's point 3, which is its lowest:

```
       N       E                     dE             d eps       ncg     rms          rms(c)
DAV:   1    -0.236113879380E+04   -0.23611E+04   -0.34496E+03 12195   0.166E+02    0.955E+00
DAV:   2    -0.237394867133E+04   -0.12810E+02   -0.12969E+02 14805   0.433E+01    0.295E+00
DAV:   3    -0.237495708360E+04   -0.10084E+01   -0.99155E+00 14790   0.135E+01    0.206E+00
DAV:   4    -0.237512672602E+04   -0.16964E+00   -0.21042E+00 14655   0.636E+00    0.175E+00
DAV:   5    -0.237510331366E+04    0.23412E-01   -0.75396E-01 14655   0.389E+00    0.138E+00
DAV:   6    -0.237510720551E+04   -0.38919E-02   -0.22696E-01 14700   0.208E+00    0.690E-01
DAV:   7    -0.237511542540E+04   -0.82199E-02   -0.68640E-02 13620   0.105E+00    0.447E-01
DAV:   8    -0.237511839103E+04   -0.29656E-02   -0.20149E-02 14655   0.555E-01    0.219E-01
DAV:   9    -0.237511972570E+04   -0.13347E-02   -0.90417E-03 14430   0.301E-01    0.858E-02
DAV:  10    -0.237511988969E+04   -0.16399E-03   -0.24118E-03 13785   0.203E-01    0.632E-02
DAV:  11    -0.237511999594E+04   -0.10626E-03   -0.90506E-04 12555   0.125E-01    0.334E-02
DAV:  12    -0.237512003991E+04   -0.43969E-04   -0.28516E-04 10275   0.769E-02    0.240E-02
DAV:  13    -0.237512010161E+04   -0.61698E-04   -0.11577E-04  7500   0.472E-02    0.133E-02
DAV:  14    -0.237512014500E+04   -0.43392E-04   -0.51283E-05  6660   0.360E-02    0.699E-03
DAV:  15    -0.237512017900E+04   -0.34003E-04   -0.23414E-05  6015   0.327E-02    0.514E-03
DAV:  16    -0.237512024790E+04   -0.68900E-04   -0.33700E-05  6645   0.256E-02    0.302E-03
DAV:  17    -0.237512027243E+04   -0.24521E-04   -0.84251E-06  5835   0.243E-02    0.275E-03
DAV:  18    -0.237512029435E+04   -0.21926E-04   -0.56387E-06  5670   0.188E-02    0.222E-03
DAV:  19    -0.237512035626E+04   -0.61904E-04   -0.24347E-05  6285   0.209E-02    0.205E-03
DAV:  20    -0.237512037817E+04   -0.21916E-04   -0.60255E-06  5820   0.179E-02    0.157E-03
DAV:  21    -0.237512039899E+04   -0.20819E-04   -0.74929E-06  5550   0.177E-02    0.130E-03
DAV:  22    -0.237512042003E+04   -0.21041E-04   -0.93632E-06  6030   0.166E-02    0.928E-04
DAV:  23    -0.237512042978E+04   -0.97513E-05   -0.39899E-06  5685   0.169E-02
   1 F= -.23751204E+04 E0= -.23750941E+04  d E =-.525888E-01

  FREE ENERGIE OF THE ION-ELECTRON SYSTEM (eV)
  ---------------------------------------------------
  free  energy   TOTEN  =     -2375.12042978 eV

  energy  without entropy=    -2375.06784095  energy(sigma->0) =    -2375.09413537

 dipolmoment           0.000000      0.000000     -0.019631 electrons x Angstroem

 POSITION                                       TOTAL-FORCE (eV/Angst)
 -----------------------------------------------------------------------------------
      4.25106      6.61081     10.98597         0.000000      0.071732     -0.089006
      2.12553      8.65041     14.10140        -0.000000     -0.112797     -0.077865
      4.25106      7.89991     21.25435         0.000000      0.086139      0.146733
      2.12553      9.94736     24.39951        -0.000000     -0.074843      0.095130
      2.12553      5.11748      9.47970         0.000000      0.020042      0.013220
      2.12553      8.81680     10.76575         0.000000      0.000599      0.050028
      2.12553      1.60962     11.77021        -0.000000     -0.024899     -0.001823
      4.25106     13.69538     13.11683        -0.000000     -0.018272      0.018089
      4.25106      6.44999     14.13122        -0.000000     -0.011250      0.241010
      4.25106     10.14365     15.77754         0.000000      0.040083     -0.046094
      2.12553      6.40165     19.57811        -0.000000     -0.050908      0.049620
      2.12553     10.10653     21.22570         0.000000      0.003163     -0.140036
      2.12553      2.84789     22.26199         0.000000      0.056625     -0.062681
      4.25106     14.98367     23.45741         0.000000      0.034130      0.087299
      4.25106      7.72570     24.59760        -0.000000     -0.107149     -0.079290
      4.25106     11.26681     25.99708        -0.000000     -0.003213     -0.157134
      2.12553     15.09340      7.81945         0.000000      0.019656     -0.007200
      2.12553      7.86401      7.66733        -0.000000     -0.062975      0.047921
      2.12553      0.79500      8.40248        -0.000000     -0.029796     -0.016914
      4.25106      9.86964      8.30560         0.000000      0.012090      0.038667
      4.25106      2.80574      9.68767         0.000000      0.031596      0.024796
      4.25106     15.00529      9.98938        -0.000000     -0.025056      0.070025
      2.12553     12.18423     10.92009         0.000000      0.034235     -0.046461
      4.25106     10.55323     12.50280         0.000000      0.072749     -0.036177
      2.12553      4.62850     12.61240        -0.000000     -0.056024     -0.021980
      2.12553     16.13053     12.73708        -0.000000     -0.047594     -0.112528
      4.25106      2.96034     14.15832        -0.000000     -0.025211     -0.018756
      4.25106     16.79069     15.01093         0.000000      0.102947     -0.052797
      2.12553     12.49651     15.14418         0.000000      0.010833     -0.049717
      2.12553      5.01263     16.34560        -0.000000     -0.004326      0.078347
      4.25106     14.14725     16.77929        -0.000000     -0.005132      0.005649
      4.25106      7.07377     17.22448         0.000000      0.009658      0.024211
      2.12553     16.58083     17.94544        -0.000000     -0.090489     -0.021753
      2.12553      9.47732     18.13569         0.000000      0.022064      0.016461
      2.12553      2.41163     18.58379         0.000000      0.077174     -0.000380
      4.25106     11.53995     19.00886        -0.000000     -0.055822     -0.068571
      4.25106      4.04269     20.20511         0.000000      0.003585      0.050500
      4.25106     16.58251     20.30147         0.000000      0.012662      0.062558
      2.12553     13.60422     21.19755         0.000000      0.057902      0.070611
      4.25106     11.92545     22.78338         0.000000      0.060201     -0.050491
      2.12553      5.99848     22.86772        -0.000000     -0.108967     -0.035567
      4.25106      0.49212     22.99444        -0.000000     -0.012012     -0.086595
      4.25106      4.33219     24.42698        -0.000000     -0.060386      0.042959
      2.12553      1.32119     25.26654         0.000000      0.044639      0.073916
      2.12553     13.74817     25.57151        -0.000000     -0.077980      0.003324
      2.12553      6.54852     26.97943         0.000000      0.047758     -0.054401
      4.25106     15.60938     26.84562         0.000000      0.021061     -0.017190
      4.25106      8.54183     27.69979         0.000000      0.111779      0.040330
 -----------------------------------------------------------------------------------
    total drift:                                0.022212      0.005138     -0.008418
```

The slab's point 4:

```
       N       E                     dE             d eps       ncg     rms          rms(c)
DAV:   1    -0.235469533917E+04   -0.23547E+04   -0.44682E+03 11970   0.203E+02    0.108E+01
DAV:   2    -0.237344135370E+04   -0.18746E+02   -0.18746E+02 14610   0.548E+01    0.295E+00
DAV:   3    -0.237486905180E+04   -0.14277E+01   -0.14241E+01 14670   0.170E+01    0.248E+00
DAV:   4    -0.237510582037E+04   -0.23677E+00   -0.34384E+00 14880   0.770E+00    0.245E+00
DAV:   5    -0.237508367839E+04    0.22142E-01   -0.91153E-01 14220   0.414E+00    0.216E+00
DAV:   6    -0.237509496113E+04   -0.11283E-01   -0.36470E-01 14745   0.239E+00    0.123E+00
DAV:   7    -0.237510517391E+04   -0.10213E-01   -0.11510E-01 14175   0.149E+00    0.462E-01
DAV:   8    -0.237510978782E+04   -0.46139E-02   -0.33884E-02 13545   0.706E-01    0.286E-01
DAV:   9    -0.237511110172E+04   -0.13139E-02   -0.16838E-02 14775   0.516E-01    0.140E-01
DAV:  10    -0.237511166065E+04   -0.55893E-03   -0.31703E-03 13170   0.235E-01    0.835E-02
DAV:  11    -0.237511194009E+04   -0.27944E-03   -0.17598E-03 13995   0.183E-01    0.419E-02
DAV:  12    -0.237511212473E+04   -0.18464E-03   -0.53623E-04 12675   0.850E-02    0.321E-02
DAV:  13    -0.237511222128E+04   -0.96549E-04   -0.12387E-04  8655   0.619E-02    0.177E-02
DAV:  14    -0.237511235942E+04   -0.13814E-03   -0.93811E-05  8580   0.435E-02    0.101E-02
DAV:  15    -0.237511243871E+04   -0.79290E-04   -0.36291E-05  6840   0.330E-02    0.713E-03
DAV:  16    -0.237511249730E+04   -0.58588E-04   -0.14122E-05  6060   0.260E-02    0.461E-03
DAV:  17    -0.237511259186E+04   -0.94566E-04   -0.39150E-05  7215   0.233E-02    0.366E-03
DAV:  18    -0.237511264689E+04   -0.55024E-04   -0.12115E-05  6165   0.203E-02    0.291E-03
DAV:  19    -0.237511271070E+04   -0.63813E-04   -0.20547E-05  6225   0.199E-02    0.216E-03
DAV:  20    -0.237511276108E+04   -0.50379E-04   -0.21785E-05  6510   0.182E-02    0.165E-03
DAV:  21    -0.237511279650E+04   -0.35422E-04   -0.12301E-05  6060   0.175E-02    0.129E-03
DAV:  22    -0.237511281278E+04   -0.16279E-04   -0.41601E-06  5625   0.170E-02    0.966E-04
DAV:  23    -0.237511282387E+04   -0.11087E-04   -0.41248E-06  5565   0.157E-02
   1 F= -.23751128E+04 E0= -.23750882E+04  d E =-.491819E-01

  FREE ENERGIE OF THE ION-ELECTRON SYSTEM (eV)
  ---------------------------------------------------
  free  energy   TOTEN  =     -2375.11282387 eV

  energy  without entropy=    -2375.06364200  energy(sigma->0) =    -2375.08823293

 dipolmoment           0.000000      0.000000      0.017149 electrons x Angstroem
```

The slab's point 5:

```
       N       E                     dE             d eps       ncg     rms          rms(c)
DAV:   1    -0.234888189256E+04   -0.23489E+04   -0.54973E+03 12225   0.240E+02    0.132E+01
DAV:   2    -0.237293796678E+04   -0.24056E+02   -0.24362E+02 14895   0.639E+01    0.389E+00
DAV:   3    -0.237477253841E+04   -0.18346E+01   -0.18510E+01 14880   0.212E+01    0.261E+00
DAV:   4    -0.237512131376E+04   -0.34878E+00   -0.46055E+00 14700   0.939E+00    0.243E+00
DAV:   5    -0.237506576950E+04    0.55544E-01   -0.14722E+00 14520   0.516E+00    0.199E+00
DAV:   6    -0.237507967828E+04   -0.13909E-01   -0.36915E-01 14130   0.275E+00    0.130E+00
DAV:   7    -0.237509283297E+04   -0.13155E-01   -0.15632E-01 14580   0.153E+00    0.729E-01
DAV:   8    -0.237509882192E+04   -0.59889E-02   -0.37825E-02 13875   0.885E-01    0.266E-01
DAV:   9    -0.237510139858E+04   -0.25767E-02   -0.22254E-02 13710   0.447E-01    0.168E-01
DAV:  10    -0.237510171307E+04   -0.31449E-03   -0.46463E-03 14175   0.247E-01    0.120E-01
DAV:  11    -0.237510181391E+04   -0.10083E-03   -0.10348E-03 14160   0.136E-01    0.698E-02
DAV:  12    -0.237510194441E+04   -0.13050E-03   -0.29384E-04 11205   0.852E-02    0.310E-02
DAV:  13    -0.237510205048E+04   -0.10607E-03   -0.13785E-04  9930   0.519E-02    0.165E-02
DAV:  14    -0.237510212008E+04   -0.69602E-04   -0.40085E-05  6810   0.401E-02    0.108E-02
DAV:  15    -0.237510220376E+04   -0.83674E-04   -0.25810E-05  6450   0.305E-02    0.576E-03
DAV:  16    -0.237510225462E+04   -0.50867E-04   -0.12899E-05  6000   0.259E-02    0.439E-03
DAV:  17    -0.237510236043E+04   -0.10581E-03   -0.41268E-05  6510   0.256E-02    0.318E-03
DAV:  18    -0.237510243393E+04   -0.73493E-04   -0.14428E-05  6240   0.208E-02    0.320E-03
DAV:  19    -0.237510248501E+04   -0.51080E-04   -0.78202E-06  5850   0.199E-02    0.283E-03
DAV:  20    -0.237510254791E+04   -0.62904E-04   -0.24275E-05  6570   0.192E-02    0.227E-03
DAV:  21    -0.237510259109E+04   -0.43174E-04   -0.10150E-05  6075   0.180E-02    0.179E-03
DAV:  22    -0.237510261652E+04   -0.25438E-04   -0.57924E-06  5730   0.170E-02    0.120E-03
DAV:  23    -0.237510263373E+04   -0.17207E-04   -0.49868E-06  5745   0.170E-02    0.872E-04
DAV:  24    -0.237510264906E+04   -0.15327E-04   -0.60792E-06  5595   0.161E-02    0.636E-04
DAV:  25    -0.237510265997E+04   -0.10910E-04   -0.53513E-06  5760   0.163E-02
   1 F= -.23751027E+04 E0= -.23750759E+04  d E =-.534846E-01

  FREE ENERGIE OF THE ION-ELECTRON SYSTEM (eV)
  ---------------------------------------------------
  free  energy   TOTEN  =     -2375.10265997 eV

  energy  without entropy=    -2375.04917536  energy(sigma->0) =    -2375.07591767

 dipolmoment           0.000000      0.000000     -0.019614 electrons x Angstroem
```

The slab's point 6:

```
       N       E                     dE             d eps       ncg     rms          rms(c)
DAV:   1    -0.233444570132E+04   -0.23344E+04   -0.74391E+03 12015   0.302E+02    0.173E+01
DAV:   2    -0.237052943055E+04   -0.36084E+02   -0.35960E+02 14520   0.803E+01    0.436E+00
DAV:   3    -0.237450759459E+04   -0.39782E+01   -0.39653E+01 14730   0.287E+01    0.358E+00
DAV:   4    -0.237496807029E+04   -0.46048E+00   -0.50413E+00 14895   0.951E+00    0.333E+00
DAV:   5    -0.237507209116E+04   -0.10402E+00   -0.14831E+00 14580   0.515E+00    0.299E+00
DAV:   6    -0.237505851822E+04    0.13573E-01   -0.69425E-01 14415   0.343E+00    0.235E+00
DAV:   7    -0.237506494254E+04   -0.64243E-02   -0.32674E-01 14700   0.250E+00    0.732E-01
DAV:   8    -0.237507645304E+04   -0.11511E-01   -0.77378E-02 13950   0.122E+00    0.510E-01
DAV:   9    -0.237507629216E+04    0.16089E-03   -0.33820E-02 13830   0.747E-01    0.345E-01
DAV:  10    -0.237507824154E+04   -0.19494E-02   -0.17894E-02 14430   0.543E-01    0.282E-01
DAV:  11    -0.237507822341E+04    0.18133E-04   -0.49647E-03 13590   0.404E-01    0.867E-02
DAV:  12    -0.237507852136E+04   -0.29795E-03   -0.16705E-03 14595   0.182E-01    0.789E-02
DAV:  13    -0.237507873927E+04   -0.21791E-03   -0.53236E-04 14070   0.105E-01    0.269E-02
DAV:  14    -0.237507885731E+04   -0.11804E-03   -0.11211E-04  9540   0.490E-02    0.169E-02
DAV:  15    -0.237507902754E+04   -0.17023E-03   -0.77072E-05  7995   0.411E-02    0.912E-03
DAV:  16    -0.237507910360E+04   -0.76059E-04   -0.28642E-05  6780   0.275E-02    0.674E-03
DAV:  17    -0.237507919156E+04   -0.87957E-04   -0.20131E-05  6105   0.255E-02    0.704E-03
DAV:  18    -0.237507930325E+04   -0.11169E-03   -0.47901E-05  7125   0.241E-02    0.617E-03
DAV:  19    -0.237507934701E+04   -0.43761E-04   -0.89982E-06  6015   0.201E-02    0.398E-03
DAV:  20    -0.237507940032E+04   -0.53301E-04   -0.93522E-06  5550   0.182E-02    0.285E-03
DAV:  21    -0.237507947228E+04   -0.71969E-04   -0.39349E-05  6900   0.204E-02    0.365E-03
DAV:  22    -0.237507950024E+04   -0.27960E-04   -0.67005E-06  5850   0.171E-02    0.277E-03
DAV:  23    -0.237507952274E+04   -0.22497E-04   -0.51420E-06  5475   0.157E-02    0.175E-03
DAV:  24    -0.237507953981E+04   -0.17066E-04   -0.68092E-06  5730   0.162E-02    0.111E-03
DAV:  25    -0.237507955266E+04   -0.12852E-04   -0.49502E-06  5580   0.155E-02
   1 F= -.23750796E+04 E0= -.23750546E+04  d E =-.498397E-01

  FREE ENERGIE OF THE ION-ELECTRON SYSTEM (eV)
  ---------------------------------------------------
  free  energy   TOTEN  =     -2375.07955266 eV

  energy  without entropy=    -2375.02971300  energy(sigma->0) =    -2375.05463283

 dipolmoment           0.000000      0.000000      0.013308 electrons x Angstroem
```

The slab's point 7:

```
       N       E                     dE             d eps       ncg     rms          rms(c)
DAV:   1    -0.230316078414E+04   -0.23032E+04   -0.94800E+03 12420   0.364E+02    0.439E+01
DAV:   2    -0.236507810422E+04   -0.61917E+02   -0.62351E+02 15000   0.919E+01    0.101E+01
DAV:   3    -0.237291650187E+04   -0.78384E+01   -0.82334E+01 14340   0.364E+01    0.777E+00
DAV:   4    -0.237493271228E+04   -0.20162E+01   -0.23820E+01 14760   0.174E+01    0.728E+00
DAV:   5    -0.237502961382E+04   -0.96902E-01   -0.45276E+00 14115   0.863E+00    0.628E+00
DAV:   6    -0.237505976491E+04   -0.30151E-01   -0.87908E-01 14385   0.421E+00    0.542E+00
DAV:   7    -0.237505529193E+04    0.44730E-02   -0.36672E-01 14160   0.252E+00    0.361E+00
DAV:   8    -0.237506217259E+04   -0.68807E-02   -0.18447E-01 14475   0.201E+00    0.152E+00
DAV:   9    -0.237507099683E+04   -0.88242E-02   -0.67216E-02 14490   0.107E+00    0.493E-01
DAV:  10    -0.237506887684E+04    0.21200E-02   -0.18237E-02 12735   0.760E-01    0.285E-01
DAV:  11    -0.237506960804E+04   -0.73120E-03   -0.18577E-02 14610   0.382E-01    0.178E-01
DAV:  12    -0.237506936155E+04    0.24649E-03   -0.16185E-03 11745   0.260E-01    0.140E-01
DAV:  13    -0.237506944748E+04   -0.85933E-04   -0.10674E-03 12810   0.153E-01    0.815E-02
DAV:  14    -0.237506957510E+04   -0.12761E-03   -0.53868E-04 12870   0.879E-02    0.380E-02
DAV:  15    -0.237506960310E+04   -0.28008E-04   -0.48148E-05  8250   0.350E-02    0.344E-02
DAV:  16    -0.237506974634E+04   -0.14324E-03   -0.39594E-05  7350   0.343E-02    0.154E-02
DAV:  17    -0.237506983794E+04   -0.91596E-04   -0.26695E-05  7485   0.299E-02    0.781E-03
DAV:  18    -0.237506989100E+04   -0.53065E-04   -0.89630E-06  5805   0.258E-02    0.626E-03
DAV:  19    -0.237507001115E+04   -0.12015E-03   -0.32517E-05  6660   0.242E-02    0.465E-03
DAV:  20    -0.237507009388E+04   -0.82731E-04   -0.15193E-05  6045   0.207E-02    0.462E-03
DAV:  21    -0.237507014167E+04   -0.47789E-04   -0.60844E-06  5715   0.192E-02    0.323E-03
DAV:  22    -0.237507023199E+04   -0.90315E-04   -0.35585E-05  6735   0.194E-02    0.302E-03
DAV:  23    -0.237507025778E+04   -0.25796E-04   -0.48152E-06  5745   0.172E-02    0.282E-03
DAV:  24    -0.237507028598E+04   -0.28201E-04   -0.55915E-06  5580   0.155E-02    0.222E-03
DAV:  25    -0.237507031656E+04   -0.30577E-04   -0.10233E-05  6120   0.165E-02    0.154E-03
DAV:  26    -0.237507033243E+04   -0.15868E-04   -0.40797E-06  5670   0.159E-02    0.124E-03
DAV:  27    -0.237507034711E+04   -0.14682E-04   -0.52029E-06  5610   0.156E-02    0.723E-04
DAV:  28    -0.237507035727E+04   -0.10161E-04   -0.33151E-06  5460   0.149E-02
   1 F= -.23750704E+04 E0= -.23750431E+04  d E =-.545161E-01

  FREE ENERGIE OF THE ION-ELECTRON SYSTEM (eV)
  ---------------------------------------------------
  free  energy   TOTEN  =     -2375.07035727 eV

  energy  without entropy=    -2375.01584117  energy(sigma->0) =    -2375.04309922

 dipolmoment           0.000000      0.000000     -0.019463 electrons x Angstroem
```

The slab's point 8:

```
       N       E                     dE             d eps       ncg     rms          rms(c)
DAV:   1    -0.229403658960E+04   -0.22940E+04   -0.10826E+04 12120   0.441E+02    0.268E+01
DAV:   2    -0.236457593197E+04   -0.70539E+02   -0.70390E+02 14790   0.107E+02    0.620E+00
DAV:   3    -0.237283979368E+04   -0.82639E+01   -0.83875E+01 14580   0.379E+01    0.556E+00
DAV:   4    -0.237473552321E+04   -0.18957E+01   -0.20973E+01 14475   0.181E+01    0.503E+00
DAV:   5    -0.237498310446E+04   -0.24758E+00   -0.52547E+00 14535   0.872E+00    0.450E+00
DAV:   6    -0.237501519826E+04   -0.32094E-01   -0.11724E+00 14175   0.450E+00    0.399E+00
DAV:   7    -0.237502427244E+04   -0.90742E-02   -0.40372E-01 14295   0.259E+00    0.264E+00
DAV:   8    -0.237503327649E+04   -0.90040E-02   -0.25616E-01 14220   0.238E+00    0.102E+00
DAV:   9    -0.237504115983E+04   -0.78833E-02   -0.78093E-02 14175   0.124E+00    0.809E-01
DAV:  10    -0.237503765223E+04    0.35076E-02   -0.25657E-02 13650   0.100E+00    0.389E-01
DAV:  11    -0.237504014102E+04   -0.24888E-02   -0.27855E-02 14895   0.602E-01    0.483E-01
DAV:  12    -0.237503924840E+04    0.89262E-03   -0.69967E-03 13200   0.534E-01    0.195E-01
DAV:  13    -0.237503952384E+04   -0.27545E-03   -0.27549E-03 13380   0.234E-01    0.963E-02
DAV:  14    -0.237503982226E+04   -0.29842E-03   -0.11204E-03 13995   0.120E-01    0.658E-02
DAV:  15    -0.237503988547E+04   -0.63211E-04   -0.94355E-05  8400   0.542E-02    0.479E-02
DAV:  16    -0.237504014043E+04   -0.25496E-03   -0.15924E-04 10065   0.661E-02    0.146E-02
DAV:  17    -0.237504021240E+04   -0.71971E-04   -0.52797E-05  8430   0.354E-02    0.168E-02
DAV:  18    -0.237504024911E+04   -0.36713E-04   -0.11454E-05  6165   0.251E-02    0.126E-02
DAV:  19    -0.237504035746E+04   -0.10834E-03   -0.34913E-05  6855   0.270E-02    0.627E-03
DAV:  20    -0.237504042445E+04   -0.66991E-04   -0.13764E-05  6135   0.213E-02    0.534E-03
DAV:  21    -0.237504049008E+04   -0.65635E-04   -0.14689E-05  6045   0.204E-02    0.366E-03
DAV:  22    -0.237504056397E+04   -0.73890E-04   -0.28867E-05  6780   0.189E-02    0.399E-03
DAV:  23    -0.237504061886E+04   -0.54885E-04   -0.14650E-05  6180   0.176E-02    0.360E-03
DAV:  24    -0.237504065206E+04   -0.33197E-04   -0.77086E-06  5835   0.173E-02    0.241E-03
DAV:  25    -0.237504067420E+04   -0.22147E-04   -0.83225E-06  5715   0.161E-02    0.151E-03
DAV:  26    -0.237504069694E+04   -0.22735E-04   -0.10270E-05  6015   0.173E-02    0.151E-03
DAV:  27    -0.237504071074E+04   -0.13807E-04   -0.48951E-06  5655   0.149E-02
   1 F= -.23750407E+04 E0= -.23750155E+04  d E =-.504004E-01

  FREE ENERGIE OF THE ION-ELECTRON SYSTEM (eV)
  ---------------------------------------------------
  free  energy   TOTEN  =     -2375.04071074 eV

  energy  without entropy=    -2374.99031034  energy(sigma->0) =    -2375.01551054

 dipolmoment           0.000000      0.000000      0.009540 electrons x Angstroem
```

For each point the relaxation's driver returned the following. Its force is the largest on a free atom, after the crystal's are taken off.

| Point | Energy (eV) | Work added back (eV) | Largest force (eV/Å) | Surface energy (J/m²) | Expected further fall (J/m²) | Electronic cycles |
| --- | --- | --- | --- | --- | --- | --- |
| 1 | −2374.8583 | −0.0011 | 0.499 | 0.6337 | 0.0379 | 23 |
| 2 | −2375.0928 | 0.0005 | 0.181 | 0.6076 | 0.0081 | 26 |
| 3 | −2375.0941 | −0.0054 | 0.158 | 0.6068 | 0.0085 | 23 |
| 4 | −2375.0882 | 0.0000 | 0.215 | 0.6081 | 0.0113 | 23 |
| 5 | −2375.0759 | −0.0062 | 0.302 | 0.6088 | 0.0139 | 25 |
| 6 | −2375.0546 | 0.0007 | 0.398 | 0.6119 | 0.0197 | 25 |
| 7 | −2375.0431 | −0.0066 | 0.475 | 0.6124 | 0.0218 | 28 |
| 8 | −2375.0155 | 0.0013 | 0.550 | 0.6164 | 0.0284 | 27 |

At the lowest point, γ = (E_slab + W − N e_crystal)/2A = (−2375.0941 + (−0.0054) − 48 × (−49.59428))/(2 × 71.63) = 0.03787 eV/Å², or 0.607 J/m². The later steps didn't lower it. PET-MAD gave 0.546. The largest force on a held atom is 0.24 eV/Å. The relaxation was stopped before it finished, and a further step is expected to gain 0.008 J/m², so this is an upper bound.

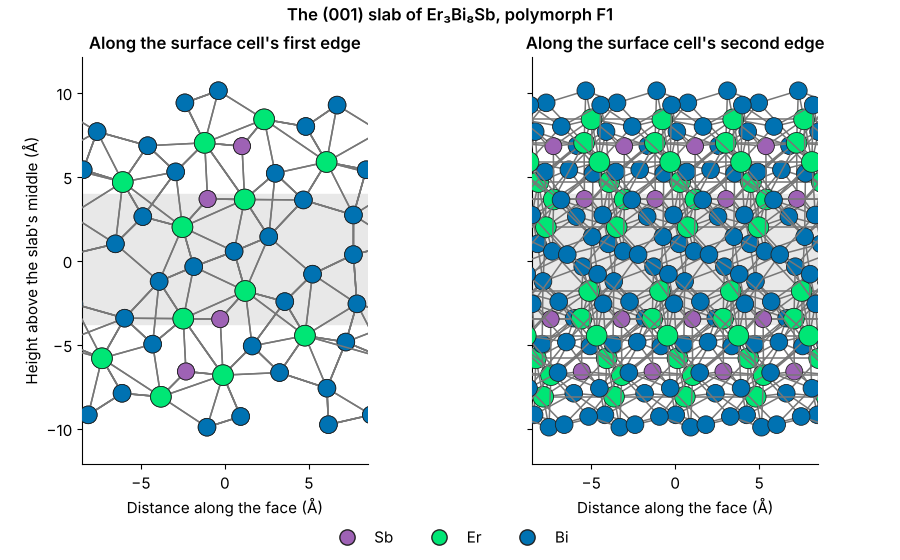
The (001) slab at its lowest point in DFT, seen edge on from two directions, with vacuum above and below. The grey band spans the atoms that were held where the crystal has them.

To test the thickness, the same cut is relaxed in PET-MAD with more repeats and a deeper skin of free atoms, in the cut's own symmetry. It returned:

| Atoms | Thickness (Å) | Energy (eV) | Crystal's energy per atom (eV) | γ (J/m²) |
| --- | --- | --- | --- | --- |
| 48 | 19.89 | −207.3819 | −4.422189 | 0.5461 |
| 72 | 30.20 | −313.5422 | −4.422189 | 0.5430 |
| 96 | 40.50 | −419.9181 | −4.422189 | 0.5158 |

The last repeat changes γ about as much as the one before, or more, so this test hasn't settled. The freed atoms may be relaxing as they would in the crystal, and not because of the face.

Once relaxed it has Bi outermost. The atom that moved most is Bi 20, by 0.55 Å. The atoms are numbered in the order of VASP's output. In the table x and y lie in the face and z is the height above the slab's middle, all in Å. The move is from the atom's place in the crystal, and a positive outward move is away from the middle. Neighbours are counted out to the bonds' cutoffs.

| Atom | x | y | z | Move | Outward | Neighbours in the crystal, as cut and relaxed |
| --- | --- | --- | --- | --- | --- | --- |
| Sb 1 | 4.251 | 6.611 | −6.599 | 0.037 | −0.037 | 5, 5, 5 |
| Sb 2 | 2.126 | 8.650 | −3.484 | held |  | 5, 5, 5 |
| Sb 3 | 4.251 | 7.900 | 3.669 | held |  | 5, 5, 5 |
| Sb 4 | 2.126 | 9.947 | 6.815 | 0.012 | −0.007 | 5, 5, 5 |
| Er 5 | 2.126 | 5.117 | −8.105 | 0.207 | −0.207 | 13, 10, 10 |
| Er 6 | 2.126 | 8.817 | −6.819 | 0.155 | +0.155 | 14, 14, 14 |
| Er 7 | 2.126 | 1.610 | −5.815 | 0.163 | +0.135 | 14, 14, 13 |
| Er 8 | 4.251 | 13.695 | −4.468 | 0.061 | +0.044 | 14, 14, 14 |
| Er 9 | 4.251 | 6.450 | −3.454 | held |  | 14, 14, 14 |
| Er 10 | 4.251 | 10.144 | −1.807 | held |  | 13, 13, 13 |
| Er 11 | 2.126 | 6.402 | 1.993 | held |  | 13, 13, 13 |
| Er 12 | 2.126 | 10.107 | 3.641 | held |  | 14, 14, 14 |
| Er 13 | 2.126 | 2.848 | 4.677 | 0.067 | +0.052 | 14, 14, 14 |
| Er 14 | 4.251 | 14.984 | 5.872 | 0.043 | −0.009 | 14, 14, 14 |
| Er 15 | 4.251 | 7.726 | 7.013 | 0.161 | +0.161 | 14, 14, 14 |
| Er 16 | 4.251 | 11.267 | 8.412 | 0.186 | −0.086 | 13, 10, 10 |
| Bi 17 | 2.126 | 15.093 | −9.766 | 0.269 | −0.179 | 8, 4, 4 |
| Bi 18 | 2.126 | 7.864 | −9.918 | 0.364 | +0.163 | 8, 4, 4 |
| Bi 19 | 2.126 | 0.795 | −9.182 | 0.352 | −0.124 | 7, 6, 6 |
| Bi 20 | 4.251 | 9.870 | −9.279 | 0.552 | +0.398 | 9, 7, 4 |
| Bi 21 | 4.251 | 2.806 | −7.897 | 0.218 | +0.212 | 8, 8, 6 |
| Bi 22 | 4.251 | 15.005 | −7.596 | 0.290 | +0.007 | 9, 9, 8 |
| Bi 23 | 2.126 | 12.184 | −6.665 | 0.135 | −0.028 | 9, 9, 7 |
| Bi 24 | 4.251 | 10.553 | −5.082 | 0.098 | −0.001 | 9, 9, 8 |
| Bi 25 | 2.126 | 4.628 | −4.973 | 0.067 | −0.066 | 9, 9, 7 |
| Bi 26 | 2.126 | 16.131 | −4.848 | 0.087 | −0.068 | 8, 8, 9 |
| Bi 27 | 4.251 | 2.960 | −3.427 | held |  | 9, 9, 10 |
| Bi 28 | 4.251 | 16.791 | −2.574 | held |  | 9, 9, 9 |
| Bi 29 | 2.126 | 12.497 | −2.441 | held |  | 8, 8, 8 |
| Bi 30 | 2.126 | 5.013 | −1.239 | held |  | 9, 9, 9 |
| Bi 31 | 4.251 | 14.147 | −0.806 | held |  | 7, 7, 7 |
| Bi 32 | 4.251 | 7.074 | −0.360 | held |  | 8, 8, 8 |
| Bi 33 | 2.126 | 16.581 | 0.360 | held |  | 8, 8, 8 |
| Bi 34 | 2.126 | 9.477 | 0.551 | held |  | 8, 8, 8 |
| Bi 35 | 2.126 | 2.412 | 0.999 | held |  | 7, 7, 7 |
| Bi 36 | 4.251 | 11.540 | 1.424 | held |  | 9, 9, 9 |
| Bi 37 | 4.251 | 4.043 | 2.620 | held |  | 8, 8, 8 |
| Bi 38 | 4.251 | 16.583 | 2.717 | held |  | 9, 9, 9 |
| Bi 39 | 2.126 | 13.604 | 3.613 | held |  | 9, 9, 9 |
| Bi 40 | 4.251 | 11.925 | 5.198 | 0.028 | −0.024 | 9, 9, 7 |
| Bi 41 | 2.126 | 5.998 | 5.283 | 0.096 | +0.016 | 9, 9, 8 |
| Bi 42 | 4.251 | 0.492 | 5.409 | 0.029 | +0.020 | 8, 8, 8 |
| Bi 43 | 4.251 | 4.332 | 6.842 | 0.092 | −0.037 | 9, 9, 7 |
| Bi 44 | 2.126 | 1.321 | 7.682 | 0.106 | −0.050 | 9, 7, 7 |
| Bi 45 | 2.126 | 13.748 | 7.987 | 0.127 | +0.122 | 8, 8, 6 |
| Bi 46 | 2.126 | 6.549 | 9.394 | 0.412 | +0.328 | 9, 7, 4 |
| Bi 47 | 4.251 | 15.609 | 9.261 | 0.296 | −0.239 | 7, 4, 4 |
| Bi 48 | 4.251 | 8.542 | 10.115 | 0.248 | +0.170 | 8, 4, 4 |

These are the cut slab's bonds that have an atom within 2 Å of the outermost ones, with the same pairs of atoms after relaxing.

| Bond | Count | Mean and range as cut (Å) | Relaxed (Å) |
| --- | --- | --- | --- |
| Bi–Bi | 20 | 3.347 (3.09 to 3.82) | 3.403 (2.99 to 4.25) |
| Bi–Er | 16 | 3.344 (3.15 to 3.65) | 3.302 (3.15 to 3.46) |
| Er–Er | 6 | 4.251 (4.04 to 4.46) | 4.153 (3.81 to 4.50) |
| Er–Sb | 4 | 3.093 (3.09) | 2.986 (2.97 to 3.00) |

The surface stress f is the face's pull on the crystal along it. VASP printed these stresses for the slab's lowest point and then for the crystal, where a negative one is tension. x and y are those of the coordinates above, in which the surface cell's edges are (4.251, 0.000) and (2.126, 16.851) Å.

```
  Direction    XX          YY          ZZ          XY          YZ          ZX
  in kB      -3.37421    -3.35985    -1.30348    -0.00000     0.32478     0.00000

  Direction    XX          YY          ZZ          XY          YZ          ZX
  in kB      -1.20791    -1.09501    -1.12242    -0.00000    -0.07188     0.00000
```

With the slab's cell of 2519.3 Å³, and the 1476.4 Å³ that its atoms fill in the crystal, f = −0.01 (σ_slab V_slab − σ_crystal V_crystal)/2A in N/m. So f_xx = −0.01 × (−3.374 × 2519.3 − (−1.208) × 1476.4)/(2 × 71.63) = 0.47 N/m, and likewise f_yy = 0.48 and f_xy = 0.00. Its principal values are 0.47 and 0.48 N/m. A positive value means that the face would shrink, and each is the mean of the slab's two sides.

At point 2, one step from the lowest, the slab's stress was:

```
  Direction    XX          YY          ZZ          XY          YZ          ZX
  in kB      -2.78687    -2.68805    -0.22187    -0.00000    -0.03491    -0.00000
```

That step changes a principal value by at most 0.11 N/m.

The error bar of this face's principal stresses, in N/m, is 0.112 for the last step. It leaves out the mesh, the thickness and the held atoms.

#### The (100) face

The slab has 24 atoms in 1 repeat of the crystal, and as cut is 14.8 Å thick between its outermost atoms, with 15.3 Å of vacuum. Its surface cell is 4.251 by 10.386 Å at 90.0°, with an area of 44.15 Å², and its k-mesh is 12×5×1. The cut breaks 4 Bi–Er bonds, 5 Bi–Bi bonds and 1 Er–Er bond in each surface cell. Its two sides differ, so a dipole correction is applied, and the energy is the mean of the two. The 8 atoms nearest the middle are held.

The crystal itself is calculated first, in a cell with the same surface vectors and a 12×5×3 mesh, so that errors of the mesh cancel. VASP printed:

```
  FREE ENERGIE OF THE ION-ELECTRON SYSTEM (eV)
  ---------------------------------------------------
  free  energy   TOTEN  =     -1190.26462757 eV

  energy  without entropy=    -1190.24210118  energy(sigma->0) =    -1190.25336438

 POSITION                                       TOTAL-FORCE (eV/Angst)
 -----------------------------------------------------------------------------------
      2.12553      7.70902     10.57132         0.000000      0.012067     -0.015971
      4.25106      0.70431      8.93979        -0.000000     -0.007537      0.016190
      4.25106      8.02597     15.74544         0.000000      0.001580     -0.007480
      4.25106      5.85997     11.85021        -0.000000      0.020173      0.000827
      2.12553      0.46109     11.12693         0.000000      0.009288     -0.006669
      2.12553      2.55265      7.66588        -0.000000     -0.009531      0.002961
      4.25106      7.95417      8.37818        -0.000000     -0.013779      0.021832
      2.12553      0.40204      3.77523        -0.000000     -0.014629      0.012270
      2.12553      3.60783     10.89147         0.000000     -0.020824     -0.006831
      4.25106     -1.33909     12.75046        -0.000000     -0.028170      0.013445
      4.25106      4.37863     15.68616         0.000000     -0.010872     -0.015592
      2.12553      7.83998      1.83758        -0.000000      0.023305      0.012802
      2.12553      0.05533     14.59301         0.000000     -0.005009     -0.001677
      2.12553      6.18966     14.26870         0.000000      0.002535     -0.002566
      4.25106      2.48017     12.82774        -0.000000      0.012188      0.004704
      2.12553      2.61606      0.97508        -0.000000      0.037052      0.004034
      4.25106      5.50192      1.54714         0.000000     -0.026834     -0.011011
      2.12553      4.04304      3.81737        -0.000000     -0.011381      0.026556
      2.12553      5.93216      6.68098         0.000000     -0.017448     -0.000434
      4.25106      2.21588      5.25264         0.000000      0.013225     -0.007991
      4.25106      8.35989      4.90399         0.000000      0.005541     -0.012667
      4.25106      0.20379      1.39408        -0.000000     -0.012168      0.000379
      2.12553     -0.63453      6.75657         0.000000      0.028056     -0.027086
      4.25106      4.81000      8.61944         0.000000      0.013171     -0.000024
 -----------------------------------------------------------------------------------
    total drift:                                0.005773     -0.000578      0.004870
```

Its 24 atoms have −1190.2534 eV, or −49.59389 eV each, and its largest force is 0.039 eV/Å. Those leftover forces are taken off the slab's, and the work that they do is added back to its energy, so that only the face moves the atoms.

The slab's point 1:

```
       N       E                     dE             d eps       ncg     rms          rms(c)
DAV:   1    -0.118707459769E+04   -0.11871E+04   -0.86150E+00 13005   0.216E+01    0.324E+00
DAV:   2    -0.118775404197E+04   -0.67944E+00   -0.17786E+01 14295   0.201E+01    0.685E+00
DAV:   3    -0.118622769758E+04    0.15263E+01   -0.11883E+01 15525   0.930E+00    0.211E+00
DAV:   4    -0.118634930791E+04   -0.12161E+00   -0.46048E-01 15075   0.417E+00    0.180E+00
DAV:   5    -0.118635255807E+04   -0.32502E-02   -0.16849E-01 17340   0.263E+00    0.107E+00
DAV:   6    -0.118635819203E+04   -0.56340E-02   -0.38995E-02 14610   0.152E+00    0.575E-01
DAV:   7    -0.118635862623E+04   -0.43420E-03   -0.12438E-02 15270   0.136E+00    0.153E-01
DAV:   8    -0.118635930779E+04   -0.68157E-03   -0.62135E-03 15135   0.609E-01    0.111E-01
DAV:   9    -0.118635966732E+04   -0.35952E-03   -0.16170E-03 16365   0.276E-01    0.649E-02
DAV:  10    -0.118636018695E+04   -0.51963E-03   -0.38846E-04 13995   0.192E-01    0.560E-02
DAV:  11    -0.118636124482E+04   -0.10579E-02   -0.68271E-04 14970   0.113E-01    0.437E-02
DAV:  12    -0.118636143440E+04   -0.18958E-03   -0.15415E-04 12105   0.872E-02    0.428E-02
DAV:  13    -0.118636220406E+04   -0.76966E-03   -0.34060E-04  9090   0.717E-02    0.405E-02
DAV:  14    -0.118636266464E+04   -0.46059E-03   -0.33639E-04 11280   0.600E-02    0.356E-02
DAV:  15    -0.118636275335E+04   -0.88705E-04   -0.53278E-05  8970   0.393E-02    0.312E-02
DAV:  16    -0.118636312624E+04   -0.37289E-03   -0.21638E-04  8490   0.443E-02    0.216E-02
DAV:  17    -0.118636330159E+04   -0.17535E-03   -0.18412E-04  8955   0.379E-02    0.132E-02
DAV:  18    -0.118636336102E+04   -0.59427E-04   -0.43849E-05  8625   0.310E-02    0.905E-03
DAV:  19    -0.118636342664E+04   -0.65621E-04   -0.41776E-05  8055   0.308E-02    0.444E-03
DAV:  20    -0.118636345261E+04   -0.25974E-04   -0.32217E-05  8205   0.246E-02    0.332E-03
DAV:  21    -0.118636346436E+04   -0.11752E-04   -0.82486E-06  7080   0.274E-02    0.204E-03
DAV:  22    -0.118636347020E+04   -0.58389E-05   -0.38611E-06  6960   0.202E-02
   1 F= -.11863635E+04 E0= -.11863403E+04  d E =-.463823E-01

  FREE ENERGIE OF THE ION-ELECTRON SYSTEM (eV)
  ---------------------------------------------------
  free  energy   TOTEN  =     -1186.36347020 eV

  energy  without entropy=    -1186.31708792  energy(sigma->0) =    -1186.34027906

 dipolmoment           0.000000      0.000000     -0.400348 electrons x Angstroem

 POSITION                                       TOTAL-FORCE (eV/Angst)
 -----------------------------------------------------------------------------------
      4.25106      0.70431     15.60470        -0.000000      0.108436      0.290994
      2.12553      7.70902     17.23624        -0.000000     -0.283381      0.261200
      2.12553      0.25481     10.42664        -0.000000      0.026767     -0.475288
      2.12553      2.55265     14.33080        -0.000000     -0.072383     -0.263567
      4.25106      7.95417     15.04309        -0.000000     -0.012727     -0.195251
      2.12553      0.43397     17.76358        -0.000000     -0.135740     -0.228173
      4.25106      5.81228     18.51830        -0.000000     -0.082947      0.283878
      4.25106      8.11896     22.21352        -0.000000     -0.011746     -0.668182
      2.12553      2.24689      7.63076        -0.000000      0.050072      0.203093
      4.25106      0.09106      7.82807         0.000000     -0.065396      0.099652
      4.25106      5.62704      8.28183         0.000000      0.126558     -0.029977
      2.12553      7.65664      8.91114         0.000000     -0.020978      0.049112
      2.12553      3.83595     10.34743         0.000000      0.059986     -0.064387
      4.25106      8.27198     11.62984         0.000000     -0.086378     -0.015443
      4.25106      2.10508     11.88546         0.000000      0.071863      0.015968
      2.12553      5.93216     13.34589         0.000000      0.037300      0.071984
      2.12553      9.75104     13.42149        -0.000000     -0.040782      0.029990
      4.25106      4.81000     15.28435         0.000000     -0.023002      0.136087
      2.12553      3.60783     17.55639        -0.000000      0.279462     -0.184624
      4.25106      8.97563     19.27952         0.000000      0.020201      0.220660
      4.25106      2.34166     19.39183        -0.000000      0.000184      0.320878
      2.12553      5.97770     21.15499        -0.000000      0.721049     -0.278228
      2.12553     10.31183     21.32046        -0.000000     -0.073301      0.320322
      4.25106      3.94342     21.93602        -0.000000     -0.593115      0.099302
 -----------------------------------------------------------------------------------
    total drift:                                0.016694      0.008438     -0.023877
```

The slab's point 2:

```
       N       E                     dE             d eps       ncg     rms          rms(c)
DAV:   1    -0.116826134941E+04   -0.11683E+04   -0.44867E+03 13710   0.331E+02    0.105E+01
DAV:   2    -0.118534825738E+04   -0.17087E+02   -0.17138E+02 17625   0.754E+01    0.348E+00
DAV:   3    -0.118640652017E+04   -0.10583E+01   -0.10730E+01 17130   0.165E+01    0.281E+00
DAV:   4    -0.118654452063E+04   -0.13800E+00   -0.17591E+00 17460   0.727E+00    0.222E+00
DAV:   5    -0.118654988365E+04   -0.53630E-02   -0.54857E-01 16350   0.447E+00    0.150E+00
DAV:   6    -0.118655976939E+04   -0.98857E-02   -0.23515E-01 17070   0.335E+00    0.432E-01
DAV:   7    -0.118656482301E+04   -0.50536E-02   -0.53816E-02 16245   0.142E+00    0.319E-01
DAV:   8    -0.118656533366E+04   -0.51065E-03   -0.13287E-02 17610   0.828E-01    0.221E-01
DAV:   9    -0.118656633349E+04   -0.99983E-03   -0.47185E-03 17205   0.381E-01    0.860E-02
DAV:  10    -0.118656649415E+04   -0.16066E-03   -0.12143E-03 15045   0.335E-01    0.608E-02
DAV:  11    -0.118656667438E+04   -0.18022E-03   -0.51239E-04 16920   0.150E-01    0.278E-02
DAV:  12    -0.118656673216E+04   -0.57779E-04   -0.12072E-04 10755   0.987E-02    0.170E-02
DAV:  13    -0.118656680824E+04   -0.76081E-04   -0.76304E-05  9915   0.563E-02    0.849E-03
DAV:  14    -0.118656686146E+04   -0.53228E-04   -0.24383E-05  8325   0.431E-02    0.574E-03
DAV:  15    -0.118656690198E+04   -0.40520E-04   -0.11748E-05  7950   0.301E-02    0.325E-03
DAV:  16    -0.118656694485E+04   -0.42862E-04   -0.11353E-05  7695   0.276E-02    0.261E-03
DAV:  17    -0.118656697393E+04   -0.29080E-04   -0.74298E-06  7320   0.238E-02    0.190E-03
DAV:  18    -0.118656699950E+04   -0.25570E-04   -0.64637E-06  6990   0.210E-02    0.131E-03
DAV:  19    -0.118656702080E+04   -0.21300E-04   -0.71881E-06  7230   0.187E-02    0.957E-04
DAV:  20    -0.118656703042E+04   -0.96235E-05   -0.37255E-06  7005   0.184E-02    0.888E-04
DAV:  21    -0.118656703714E+04   -0.67232E-05   -0.40617E-06  6825   0.165E-02
   1 F= -.11865670E+04 E0= -.11865540E+04  d E =-.261129E-01

  FREE ENERGIE OF THE ION-ELECTRON SYSTEM (eV)
  ---------------------------------------------------
  free  energy   TOTEN  =     -1186.56703714 eV

  energy  without entropy=    -1186.54092428  energy(sigma->0) =    -1186.55398071

 dipolmoment           0.000000      0.000000     -0.373396 electrons x Angstroem
```

The slab's point 3, which is its lowest:

```
       N       E                     dE             d eps       ncg     rms          rms(c)
DAV:   1    -0.118441883095E+04   -0.11844E+04   -0.60092E+02 12285   0.811E+01    0.366E+00
DAV:   2    -0.118647501519E+04   -0.20562E+01   -0.20608E+01 17460   0.275E+01    0.120E+00
DAV:   3    -0.118657914305E+04   -0.10413E+00   -0.10598E+00 16470   0.548E+00    0.981E-01
DAV:   4    -0.118658724181E+04   -0.80988E-02   -0.15657E-01 17400   0.257E+00    0.839E-01
DAV:   5    -0.118658213371E+04    0.51081E-02   -0.46957E-02 16890   0.127E+00    0.483E-01
DAV:   6    -0.118658281629E+04   -0.68259E-03   -0.23802E-02 17250   0.833E-01    0.175E-01
DAV:   7    -0.118658297041E+04   -0.15411E-03   -0.32389E-03 15900   0.369E-01    0.994E-02
DAV:   8    -0.118658308819E+04   -0.11778E-03   -0.14667E-03 17565   0.218E-01    0.462E-02
DAV:   9    -0.118658309382E+04   -0.56367E-05   -0.32315E-04 16245   0.133E-01    0.223E-02
DAV:  10    -0.118658310873E+04   -0.14909E-04   -0.89535E-05 12450   0.672E-02    0.137E-02
DAV:  11    -0.118658311897E+04   -0.10241E-04   -0.25942E-05  9180   0.387E-02    0.871E-03
DAV:  12    -0.118658312934E+04   -0.10361E-04   -0.95205E-06  7680   0.335E-02    0.451E-03
DAV:  13    -0.118658313661E+04   -0.72706E-05   -0.41057E-06  6945   0.210E-02    0.300E-03
DAV:  14    -0.118658314180E+04   -0.51896E-05   -0.30759E-06  6810   0.224E-02
   1 F= -.11865831E+04 E0= -.11865697E+04  d E =-.267865E-01

  FREE ENERGIE OF THE ION-ELECTRON SYSTEM (eV)
  ---------------------------------------------------
  free  energy   TOTEN  =     -1186.58314180 eV

  energy  without entropy=    -1186.55635529  energy(sigma->0) =    -1186.56974854

 dipolmoment           0.000000      0.000000     -0.387651 electrons x Angstroem

 POSITION                                       TOTAL-FORCE (eV/Angst)
 -----------------------------------------------------------------------------------
      4.25106      0.70431     15.60470        -0.000000      0.122990      0.124822
      2.12553      7.70902     17.23624         0.000000     -0.309737      0.332540
      2.12553      0.28298     10.34391        -0.000000     -0.019917     -0.021772
      2.12553      2.55265     14.33080        -0.000000     -0.046675     -0.321181
      4.25106      7.95417     15.04309        -0.000000     -0.052206     -0.162749
      2.12553      0.42119     17.71924        -0.000000     -0.020157     -0.027731
      4.25106      5.78628     18.57009        -0.000000      0.000631      0.009990
      4.25106      8.00548     22.04059        -0.000000     -0.032525     -0.106141
      2.12553      2.29520      7.65270         0.000000      0.010671      0.004928
      4.25106      0.11645      7.80146         0.000000     -0.021018      0.023752
      4.25106      5.76292      8.15780         0.000000     -0.017059      0.002107
      2.12553      7.70501      8.93633        -0.000000      0.016668      0.000575
      2.12553      3.90029     10.31435        -0.000000     -0.000509      0.024860
      4.25106      8.27508     11.65104         0.000000      0.001947     -0.026341
      4.25106      2.15408     11.84256         0.000000      0.024626     -0.005645
      2.12553      5.93216     13.34589         0.000000      0.022199      0.086520
      2.12553      9.75104     13.42149         0.000000      0.119306     -0.172233
      4.25106      4.81000     15.28435        -0.000000      0.008424      0.154868
      2.12553      3.60783     17.55639         0.000000      0.139035     -0.039736
      4.25106      9.01997     19.27322        -0.000000      0.057041     -0.003042
      4.25106      2.32399     19.43645        -0.000000     -0.012585      0.020965
      2.12553      6.01916     20.99597        -0.000000      0.069864      0.003447
      2.12553     10.27201     21.42976        -0.000000      0.009462      0.029369
      4.25106      3.87455     21.94344        -0.000000     -0.070477      0.067827
 -----------------------------------------------------------------------------------
    total drift:                                0.016729      0.027978     -0.001629
```

For each point the relaxation's driver returned the following. Its force is the largest on a free atom, after the crystal's are taken off.

| Point | Energy (eV) | Work added back (eV) | Largest force (eV/Å) | Surface energy (J/m²) | Expected further fall (J/m²) | Electronic cycles |
| --- | --- | --- | --- | --- | --- | --- |
| 1 | −1186.3403 | −0.0106 | 0.771 | 0.7081 | 0.0431 | 22 |
| 2 | −1186.5540 | −0.0160 | 0.209 | 0.6683 | 0.0041 | 21 |
| 3 | −1186.5697 | −0.0138 | 0.109 | 0.6659 | 0.0014 | 14 |

At the lowest point, γ = (E_slab + W − N e_crystal)/2A = (−1186.5697 + (−0.0138) − 24 × (−49.59389))/(2 × 44.15) = 0.04156 eV/Å², or 0.666 J/m². PET-MAD gave 0.569. The largest force on a held atom is 0.45 eV/Å. The relaxation ends here, since a further step is expected to gain under 0.004 J/m².

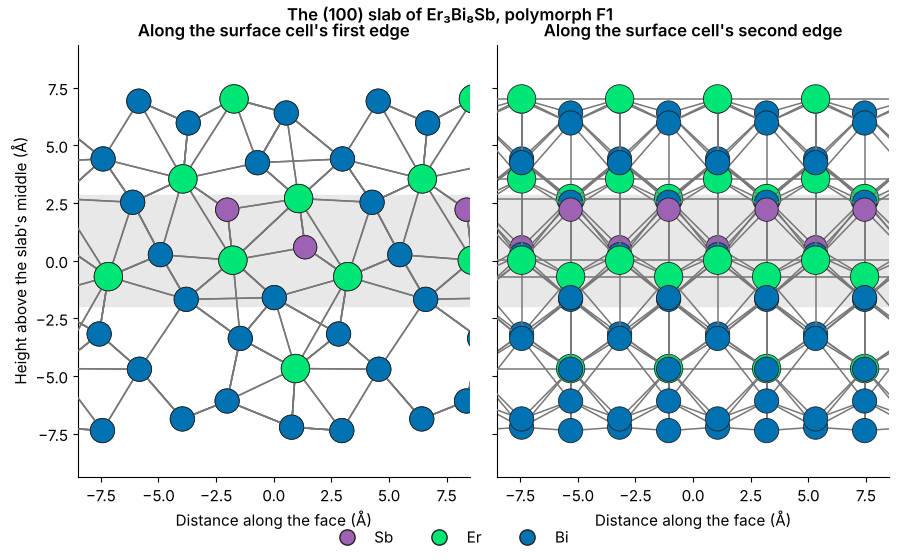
The (100) slab at its lowest point in DFT, seen edge on from two directions, with vacuum above and below. The grey band spans the atoms that were held where the crystal has them.

To test the thickness, the same cut is relaxed in PET-MAD with more repeats and a deeper skin of free atoms, in the cut's own symmetry. It returned:

| Atoms | Thickness (Å) | Energy (eV) | Crystal's energy per atom (eV) | γ (J/m²) |
| --- | --- | --- | --- | --- |
| 24 | 14.77 | −102.9935 | −4.421999 | 0.5687 |
| 48 | 31.49 | −209.1651 | −4.421999 | 0.5608 |
| 72 | 48.21 | −315.5196 | −4.421999 | 0.5197 |

The last repeat changes γ about as much as the one before, or more, so this test hasn't settled. The freed atoms may be relaxing as they would in the crystal, and not because of the face.

Once relaxed it has Er and Bi outermost on top and Bi below. The atom that moved most is Bi 24, by 0.65 Å. The atoms are numbered in the order of VASP's output. In the table x and y lie in the face and z is the height above the slab's middle, all in Å. The move is from the atom's place in the crystal, and a positive outward move is away from the middle. Neighbours are counted out to the bonds' cutoffs.

| Atom | x | y | z | Move | Outward | Neighbours in the crystal, as cut and relaxed |
| --- | --- | --- | --- | --- | --- | --- |
| Sb 1 | 0.000 | 0.704 | 0.580 | held |  | 5, 5, 5 |
| Sb 2 | 2.126 | 7.709 | 2.211 | held |  | 5, 5, 5 |
| Er 3 | 2.126 | 0.283 | −4.681 | 0.153 | +0.096 | 14, 13, 13 |
| Er 4 | 2.126 | 2.553 | −0.694 | held |  | 13, 13, 13 |
| Er 5 | 0.000 | 7.954 | 0.018 | held |  | 14, 14, 14 |
| Er 6 | 2.126 | 0.421 | 2.694 | 0.083 | −0.073 | 14, 14, 14 |
| Er 7 | 0.000 | 5.786 | 3.545 | 0.092 | +0.055 | 13, 13, 14 |
| Er 8 | 0.000 | 8.005 | 7.015 | 0.370 | −0.370 | 14, 9, 8 |
| Bi 9 | 2.126 | 2.295 | −7.372 | 0.321 | −0.013 | 9, 6, 4 |
| Bi 10 | 0.000 | 0.116 | −7.224 | 0.272 | +0.258 | 8, 6, 6 |
| Bi 11 | 0.000 | 5.763 | −6.867 | 0.267 | +0.054 | 8, 6, 4 |
| Bi 12 | 2.126 | 7.705 | −6.089 | 0.454 | −0.434 | 9, 7, 7 |
| Bi 13 | 2.126 | 3.900 | −4.711 | 0.220 | +0.168 | 7, 7, 7 |
| Bi 14 | 0.000 | 8.275 | −3.374 | 0.118 | −0.082 | 9, 9, 9 |
| Bi 15 | 0.000 | 2.154 | −3.183 | 0.097 | +0.075 | 8, 8, 8 |
| Bi 16 | 2.126 | 5.932 | −1.679 | held |  | 9, 9, 9 |
| Bi 17 | 2.126 | 9.751 | −1.604 | held |  | 9, 9, 9 |
| Bi 18 | 0.000 | 4.810 | 0.259 | held |  | 8, 8, 8 |
| Bi 19 | 2.126 | 3.608 | 2.531 | held |  | 8, 8, 8 |
| Bi 20 | 0.000 | 9.020 | 4.248 | 0.145 | −0.142 | 9, 9, 7 |
| Bi 21 | 0.000 | 2.324 | 4.411 | 0.166 | −0.056 | 9, 9, 9 |
| Bi 22 | 2.126 | 6.019 | 5.971 | 0.182 | +0.062 | 8, 8, 6 |
| Bi 23 | 2.126 | −0.114 | 6.405 | 0.241 | +0.172 | 9, 7, 7 |
| Bi 24 | 0.000 | 3.875 | 6.918 | 0.648 | −0.408 | 7, 4, 4 |

These are the cut slab's bonds that have an atom within 2 Å of the outermost ones, with the same pairs of atoms after relaxing.

| Bond | Count | Mean and range as cut (Å) | Relaxed (Å) |
| --- | --- | --- | --- |
| Bi–Bi | 22 | 3.443 (3.13 to 3.87) | 3.473 (2.95 to 4.10) |
| Bi–Er | 13 | 3.342 (3.16 to 3.65) | 3.315 (2.95 to 4.13) |
| Er–Er | 2 | 4.354 (4.25 to 4.46) | 4.185 (4.12 to 4.25) |

The surface stress f is the face's pull on the crystal along it. VASP printed these stresses for the slab's lowest point and then for the crystal, where a negative one is tension. x and y are those of the coordinates above, in which the surface cell's edges are (4.251, 0.000) and (0.000, 10.386) Å.

```
  Direction    XX          YY          ZZ          XY          YZ          ZX
  in kB      -1.19476     2.68747     0.39858     0.00000    -0.59673     0.00000

  Direction    XX          YY          ZZ          XY          YZ          ZX
  in kB      -1.00564    -1.40324    -0.55905    -0.00000     0.10601     0.00000
```

With the slab's cell of 1326.7 Å³, and the 738.2 Å³ that its atoms fill in the crystal, f = −0.01 (σ_slab V_slab − σ_crystal V_crystal)/2A in N/m. So f_xx = −0.01 × (−1.195 × 1326.7 − (−1.006) × 738.2)/(2 × 44.15) = 0.10 N/m, and likewise f_yy = −0.52 and f_xy = 0.00. Its principal values are −0.52 and 0.10 N/m. A positive value means that the face would shrink, and each is the mean of the slab's two sides.

At point 2, one step from the lowest, the slab's stress was:

```
  Direction    XX          YY          ZZ          XY          YZ          ZX
  in kB      -1.35957     2.28447     0.74805     0.00000    -0.68899     0.00000
```

That step changes a principal value by at most 0.06 N/m.

The error bar of this face's principal stresses, in N/m, is 0.061 for the last step. It leaves out the mesh, the thickness and the held atoms.

By Tersoff and Hamann's rule, an STM's current follows the density of the states between the Fermi level and the bias, at the tip. The tip is set to follow the density that those states have on average 2.5 Å above the outermost atom, or 8 times their largest near 5 Å if that is more. From VASP's partial densities the program returned:

| States | Window on the slab's zero (eV) | Levels in it | Density followed (e/Å³) | Lowest and highest tip (Å) | Corrugation (Å) |
| --- | --- | --- | --- | --- | --- |
| filled | −0.02 to 0.48 | 42 | 3.21e−04 | 1.23 and 2.89 | 1.66 |
| empty | 0.48 to 0.98 | 59 | 2.73e−03 | −1.80 and 3.29 | 5.09 |

The tip is kept between −2.0 and 5 Å. An image that rests on few levels depends on the k-mesh.

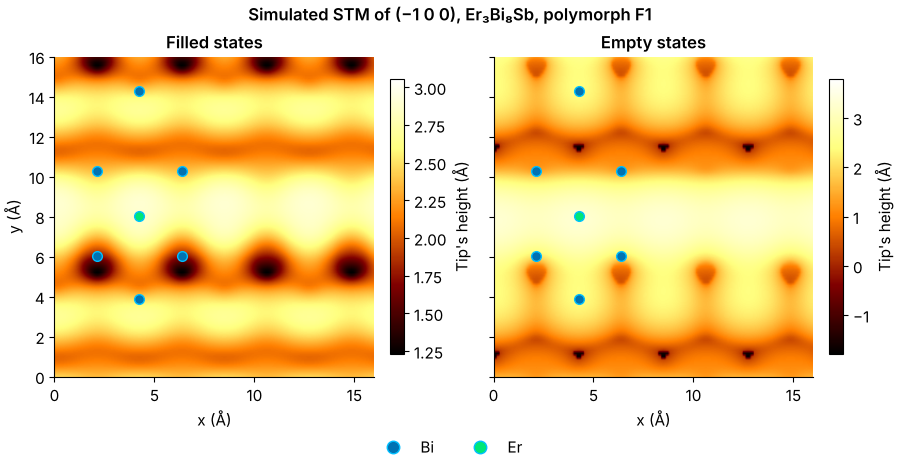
The (100) slab's upper side, which is (−1 0 0), in a simulated constant-current STM, from its filled and empty states within 0.5 eV of the Fermi level. Heights are from the outermost atom, and the atoms within 1.2 Å of that are marked in the left half.

#### The (2 0 −1) face

The slab has 48 atoms in 2 repeats of the crystal, and as cut is 17.8 Å thick between its outermost atoms, with 15.3 Å of vacuum. Its surface cell is 4.251 by 18.786 Å at 83.5°, with an area of 79.35 Å², and its k-mesh is 8×2×1. The cut breaks 10 Bi–Bi bonds, 6 Bi–Er bonds, 2 Er–Er bonds and 2 Er–Sb bonds in each surface cell. For speed the projectors are applied in real space, here and in the crystal's run. Its two sides differ, so a dipole correction is applied, and the energy is the mean of the two. The 16 atoms nearest the middle are held.

The crystal itself is calculated first, in a cell with the same surface vectors and a 8×2×4 mesh, so that errors of the mesh cancel. VASP printed:

```
  FREE ENERGIE OF THE ION-ELECTRON SYSTEM (eV)
  ---------------------------------------------------
  free  energy   TOTEN  =     -1190.27307482 eV

  energy  without entropy=    -1190.24343190  energy(sigma->0) =    -1190.25825336

 POSITION                                       TOTAL-FORCE (eV/Angst)
 -----------------------------------------------------------------------------------
      4.25106     -0.64481      4.53643         0.000000      0.009197      0.001808
      2.12553     -0.68600      8.29016        -0.000000     -0.013185     -0.007054
      4.25106     13.24504      2.52059         0.000000      0.007141     -0.004466
      2.12553     -0.96856      2.31163         0.000000     -0.000213      0.001291
      4.25106     -2.53712      7.10015         0.000000      0.001483      0.008830
      4.25106      4.24974      1.20880        -0.000000     -0.001930     -0.000921
      2.12553      1.21083      5.73084        -0.000000     -0.013978     -0.008478
      4.25106      8.69084      1.01160        -0.000000     -0.003434      0.000160
      4.25106      0.89129      0.72032         0.000000      0.010304      0.002668
      4.25106     15.47432      4.76595        -0.000000     -0.001576     -0.008078
      4.25106     10.30316      8.58298         0.000000      0.005336     -0.006733
      4.25106      7.12060      8.53568         0.000000     -0.000537      0.011880
      2.12553     13.20400      5.19608        -0.000000     -0.016158     -0.009753
      2.12553     15.38409      1.53201        -0.000000     -0.005301      0.007756
      4.25106     13.70752      8.15286        -0.000000     -0.001592      0.001436
      4.25106     10.21512      4.23950         0.000000     -0.003816      0.017176
      2.12553      8.41998      6.57036        -0.000000     -0.005320     -0.017951
      4.25106      7.03476      4.25445         0.000000     -0.000159      0.012946
      4.25106      3.62990      4.67390         0.000000      0.004844     -0.006223
      2.12553      6.56118      1.97976         0.000000      0.009686     -0.003882
      2.12553      4.14264      7.63847         0.000000      0.017811      0.003775
      2.12553     10.91197      1.89238        -0.000000      0.001836     -0.010212
      4.25106      1.86478      8.06122         0.000000      0.007949      0.015731
      2.12553      2.39222      2.80708        -0.000000     -0.008388     -0.001706
 -----------------------------------------------------------------------------------
    total drift:                                0.002299     -0.002418     -0.005934
```

Its 24 atoms have −1190.2583 eV, or −49.59409 eV each, and its largest force is 0.019 eV/Å. Those leftover forces are taken off the slab's, and the work that they do is added back to its energy, so that only the face moves the atoms.

The slab's point 1:

```
       N       E                     dE             d eps       ncg     rms          rms(c)
DAV:   1    -0.237333721630E+04   -0.23733E+04   -0.13865E+01 10875   0.192E+01    0.397E+00
DAV:   2    -0.237458941826E+04   -0.12522E+01   -0.21160E+01 12195   0.149E+01    0.586E+00
DAV:   3    -0.237287774146E+04    0.17117E+01   -0.10267E+01 13500   0.851E+00    0.294E+00
DAV:   4    -0.237298358795E+04   -0.10585E+00   -0.62157E-01 14085   0.357E+00    0.259E+00
DAV:   5    -0.237298620183E+04   -0.26139E-02   -0.15808E-01 14010   0.200E+00    0.201E+00
DAV:   6    -0.237299643302E+04   -0.10231E-01   -0.95676E-02 12840   0.156E+00    0.598E-01
DAV:   7    -0.237299749277E+04   -0.10598E-02   -0.46428E-02 13605   0.104E+00    0.267E-01
DAV:   8    -0.237299837478E+04   -0.88201E-03   -0.96449E-03 13890   0.598E-01    0.149E-01
DAV:   9    -0.237299989468E+04   -0.15199E-02   -0.38306E-03 12795   0.389E-01    0.810E-02
DAV:  10    -0.237300073349E+04   -0.83881E-03   -0.96487E-04 12810   0.231E-01    0.570E-02
DAV:  11    -0.237300261877E+04   -0.18853E-02   -0.96537E-04 12120   0.127E-01    0.315E-02
DAV:  12    -0.237300353977E+04   -0.92100E-03   -0.44675E-04  9825   0.995E-02    0.295E-02
DAV:  13    -0.237300434993E+04   -0.81015E-03   -0.20932E-04  7365   0.645E-02    0.180E-02
DAV:  14    -0.237300546390E+04   -0.11140E-02   -0.73159E-04  8415   0.596E-02    0.198E-02
DAV:  15    -0.237300570207E+04   -0.23818E-03   -0.13294E-04  7800   0.551E-02    0.132E-02
DAV:  16    -0.237300620306E+04   -0.50099E-03   -0.46064E-04  6690   0.439E-02    0.105E-02
DAV:  17    -0.237300631757E+04   -0.11451E-03   -0.18181E-04  7140   0.421E-02    0.779E-03
DAV:  18    -0.237300636479E+04   -0.47212E-04   -0.30439E-05  6225   0.312E-02    0.759E-03
DAV:  19    -0.237300641398E+04   -0.49191E-04   -0.27223E-05  6105   0.302E-02    0.517E-03
DAV:  20    -0.237300643070E+04   -0.16724E-04   -0.54415E-05  6795   0.308E-02    0.515E-03
DAV:  21    -0.237300648279E+04   -0.52085E-04   -0.10660E-05  5865   0.282E-02    0.377E-03
DAV:  22    -0.237300652265E+04   -0.39860E-04   -0.14371E-05  5850   0.253E-02    0.408E-03
DAV:  23    -0.237300655258E+04   -0.29936E-04   -0.70833E-06  5700   0.263E-02    0.258E-03
DAV:  24    -0.237300660329E+04   -0.50704E-04   -0.21807E-05  5820   0.234E-02    0.245E-03
DAV:  25    -0.237300663666E+04   -0.33370E-04   -0.10909E-05  5910   0.238E-02    0.184E-03
DAV:  26    -0.237300665086E+04   -0.14199E-04   -0.52476E-06  5640   0.205E-02
   1 F= -.23730067E+04 E0= -.23729559E+04  d E =-.101520E+00

  FREE ENERGIE OF THE ION-ELECTRON SYSTEM (eV)
  ---------------------------------------------------
  free  energy   TOTEN  =     -2373.00665086 eV

  energy  without entropy=    -2372.90513055  energy(sigma->0) =    -2372.95589070

 dipolmoment           0.000000      0.000000     -0.020148 electrons x Angstroem

 POSITION                                       TOTAL-FORCE (eV/Angst)
 -----------------------------------------------------------------------------------
      4.25106     17.77109      9.09709        -0.000000     -0.192333     -0.153345
      2.12553     13.40471     14.90938        -0.000000     -0.032882      0.029152
      4.25106     13.36351     18.66310        -0.000000     -0.031609      0.103407
      2.12553      9.00336     24.48944         0.000000      0.174975      0.221910
      2.12553     15.87939      8.15558         0.000000      0.214684      0.990783
      4.25106      3.94052     11.33927        -0.000000     -0.218696     -0.061568
      2.12553     18.23964     11.35874         0.000000      0.017140      0.036341
      4.25106     13.04354     12.69050        -0.000000     -0.114143      0.009959
      4.25106      8.57384     12.92778         0.000000      0.141077     -0.161641
      4.25106     15.26035     16.10378        -0.000000     -0.056867     -0.028744
      2.12553     11.51239     17.47310        -0.000000     -0.116521      0.162365
      2.12553     18.22782     20.59589         0.000000      0.085643      0.090685
      2.12553     13.66544     20.88354        -0.000000     -0.053677      0.037626
      4.25106      8.46741     22.26745         0.000000      0.005163     -0.022379
      4.25106      4.15431     22.28655         0.000000      0.237858      0.111170
      4.25106     10.88667     25.43038        -0.000000     -0.260507     -1.011848
      2.12553      8.25140      7.87060        -0.000000     -0.069421      0.055944
      2.12553      3.92984      8.82232         0.000000      0.161157     -0.062228
      4.25106      1.70550      8.70367         0.000000      0.284509      0.302849
      4.25106     13.56338      9.18475        -0.000000     -0.033326     -0.247808
      4.25106      7.02378      9.66707        -0.000000     -0.156131     -0.091850
      4.25106     10.17108      9.67989        -0.000000     -0.067106     -0.002194
      2.12553     14.87191     11.07350         0.000000      0.269936     -0.077992
      2.12553     10.71494     11.98851         0.000000      0.026428     -0.067615
      2.12553      6.15965     12.36468         0.000000      0.137230     -0.090527
      2.12553      1.85392     12.25340        -0.000000     -0.028089     -0.007286
      4.25106     16.44174     13.18002         0.000000      0.000620     -0.512115
      4.25106      5.59898     14.61244        -0.000000     -0.170735      0.198759
      4.25106      2.41863     14.62739        -0.000000     -0.212768     -0.213475
      2.12553     17.67942     15.04684         0.000000      0.103349      0.036432
      4.25106     10.85819     15.13889         0.000000      0.015965      0.115719
      2.12553      8.58786     15.56903        -0.000000     -0.025186      0.162856
      2.12553      3.80384     16.94330        -0.000000     -0.069489     -0.061265
      4.25106     18.19216     18.01141         0.000000      0.132489     -0.156826
      2.12553     15.91430     18.43416        -0.000000     -0.008576      0.030656
      4.25106      9.09139     18.52580        -0.000000     -0.120758     -0.148056
      4.25106      2.50446     18.90862         0.000000      0.085278      0.059870
      4.25106      5.68702     18.95592         0.000000      0.243114      0.205544
      2.12553     10.24708     20.45223         0.000000      0.206346      0.297925
      2.12553      6.21522     21.25514         0.000000      0.052622      0.099011
      2.12553      1.78460     21.57354        -0.000000     -0.060880     -0.182842
      4.25106     16.07468     21.62998        -0.000000     -0.016806     -0.052225
      4.25106     11.85033     22.49392        -0.000000     -0.218519      0.116416
      4.25106      1.09757     23.77645        -0.000000     -0.051723      0.181857
      2.12553     16.62507     23.79072         0.000000      0.113174     -0.097273
      2.12553     13.18514     24.37056         0.000000      0.049762      0.220580
      4.25106      6.36045     24.90696        -0.000000     -0.175065     -0.315820
      2.12553      4.17842     24.80880        -0.000000     -0.196705     -0.050892
 -----------------------------------------------------------------------------------
    total drift:                                0.003329      0.009296      0.007600
```

The slab's point 2:

```
       N       E                     dE             d eps       ncg     rms          rms(c)
DAV:   1    -0.222542405737E+04   -0.22254E+04   -0.18257E+04 12090   0.562E+02    0.425E+01
DAV:   2    -0.235741021905E+04   -0.13199E+03   -0.13261E+03 14820   0.159E+02    0.940E+00
DAV:   3    -0.237043139677E+04   -0.13021E+02   -0.13316E+02 14550   0.529E+01    0.787E+00
DAV:   4    -0.237282275422E+04   -0.23914E+01   -0.26177E+01 14550   0.218E+01    0.713E+00
DAV:   5    -0.237331635396E+04   -0.49360E+00   -0.66851E+00 13890   0.104E+01    0.655E+00
DAV:   6    -0.237338819292E+04   -0.71839E-01   -0.15972E+00 14460   0.573E+00    0.579E+00
DAV:   7    -0.237341525479E+04   -0.27062E-01   -0.74718E-01 14100   0.366E+00    0.361E+00
DAV:   8    -0.237346068264E+04   -0.45428E-01   -0.47301E-01 14280   0.320E+00    0.140E+00
DAV:   9    -0.237347093160E+04   -0.10249E-01   -0.12664E-01 13245   0.153E+00    0.919E-01
DAV:  10    -0.237346681214E+04    0.41195E-02   -0.81411E-02 13650   0.143E+00    0.717E-01
DAV:  11    -0.237347227442E+04   -0.54623E-02   -0.28252E-02 14505   0.609E-01    0.494E-01
DAV:  12    -0.237347204859E+04    0.22583E-03   -0.90349E-03 12345   0.590E-01    0.164E-01
DAV:  13    -0.237347372553E+04   -0.16769E-02   -0.59341E-03 13995   0.316E-01    0.164E-01
DAV:  14    -0.237347385429E+04   -0.12877E-03   -0.20005E-03 12435   0.290E-01    0.524E-02
DAV:  15    -0.237347462860E+04   -0.77431E-03   -0.69549E-04 11460   0.957E-02    0.441E-02
DAV:  16    -0.237347546521E+04   -0.83661E-03   -0.48225E-04  9420   0.803E-02    0.261E-02
DAV:  17    -0.237347596167E+04   -0.49646E-03   -0.20901E-04  9375   0.502E-02    0.193E-02
DAV:  18    -0.237347658968E+04   -0.62801E-03   -0.25090E-04  7530   0.425E-02    0.175E-02
DAV:  19    -0.237347694330E+04   -0.35362E-03   -0.17097E-04  7215   0.375E-02    0.130E-02
DAV:  20    -0.237347715219E+04   -0.20889E-03   -0.55198E-05  6810   0.287E-02    0.966E-03
DAV:  21    -0.237347754412E+04   -0.39194E-03   -0.29580E-04  7425   0.343E-02    0.130E-02
DAV:  22    -0.237347761185E+04   -0.67729E-04   -0.47055E-05  6645   0.287E-02    0.754E-03
DAV:  23    -0.237347770322E+04   -0.91371E-04   -0.53609E-05  6090   0.219E-02    0.473E-03
DAV:  24    -0.237347775243E+04   -0.49210E-04   -0.20486E-05  6075   0.220E-02    0.615E-03
DAV:  25    -0.237347780503E+04   -0.52593E-04   -0.99936E-06  5880   0.201E-02    0.476E-03
DAV:  26    -0.237347784439E+04   -0.39365E-04   -0.86001E-06  5760   0.195E-02    0.245E-03
DAV:  27    -0.237347788621E+04   -0.41814E-04   -0.86063E-06  5715   0.192E-02    0.257E-03
DAV:  28    -0.237347791223E+04   -0.26022E-04   -0.47123E-06  5505   0.180E-02    0.164E-03
DAV:  29    -0.237347793010E+04   -0.17874E-04   -0.50807E-06  5595   0.157E-02    0.118E-03
DAV:  30    -0.237347794108E+04   -0.10974E-04   -0.44064E-06  5595   0.151E-02
   1 F= -.23734779E+04 E0= -.23734392E+04  d E =-.774231E-01

  FREE ENERGIE OF THE ION-ELECTRON SYSTEM (eV)
  ---------------------------------------------------
  free  energy   TOTEN  =     -2373.47794108 eV

  energy  without entropy=    -2373.40051799  energy(sigma->0) =    -2373.43922953

 dipolmoment           0.000000      0.000000     -0.001522 electrons x Angstroem
```

The slab's point 3, which is its lowest:

```
       N       E                     dE             d eps       ncg     rms          rms(c)
DAV:   1    -0.234066994739E+04   -0.23407E+04   -0.87406E+03 12435   0.322E+02    0.114E+01
DAV:   2    -0.237062061920E+04   -0.29951E+02   -0.29588E+02 14790   0.667E+01    0.327E+00
DAV:   3    -0.237305779556E+04   -0.24372E+01   -0.23783E+01 15015   0.225E+01    0.248E+00
DAV:   4    -0.237341492672E+04   -0.35713E+00   -0.40058E+00 14850   0.844E+00    0.228E+00
DAV:   5    -0.237350486386E+04   -0.89937E-01   -0.12883E+00 14880   0.499E+00    0.205E+00
DAV:   6    -0.237351701838E+04   -0.12155E-01   -0.39486E-01 13995   0.315E+00    0.138E+00
DAV:   7    -0.237354405397E+04   -0.27036E-01   -0.31546E-01 14520   0.255E+00    0.388E-01
DAV:   8    -0.237355335081E+04   -0.92968E-02   -0.71746E-02 13500   0.116E+00    0.319E-01
DAV:   9    -0.237355481975E+04   -0.14689E-02   -0.27645E-02 14430   0.788E-01    0.201E-01
DAV:  10    -0.237355613353E+04   -0.13138E-02   -0.73235E-03 14490   0.447E-01    0.120E-01
DAV:  11    -0.237355655952E+04   -0.42600E-03   -0.30420E-03 12420   0.329E-01    0.656E-02
DAV:  12    -0.237355686034E+04   -0.30081E-03   -0.91013E-04 14355   0.144E-01    0.310E-02
DAV:  13    -0.237355695924E+04   -0.98902E-04   -0.29073E-04  9540   0.846E-02    0.207E-02
DAV:  14    -0.237355709901E+04   -0.13977E-03   -0.10409E-04  7815   0.562E-02    0.118E-02
DAV:  15    -0.237355721809E+04   -0.11908E-03   -0.74367E-05  7830   0.384E-02    0.682E-03
DAV:  16    -0.237355727171E+04   -0.53623E-04   -0.22299E-05  6345   0.336E-02    0.603E-03
DAV:  17    -0.237355735005E+04   -0.78341E-04   -0.36884E-05  6705   0.276E-02    0.445E-03
DAV:  18    -0.237355742135E+04   -0.71304E-04   -0.34859E-05  6780   0.262E-02    0.395E-03
DAV:  19    -0.237355746568E+04   -0.44331E-04   -0.13940E-05  6135   0.245E-02    0.301E-03
DAV:  20    -0.237355750825E+04   -0.42565E-04   -0.30697E-05  6375   0.233E-02    0.323E-03
DAV:  21    -0.237355752484E+04   -0.16593E-04   -0.13723E-05  6075   0.204E-02    0.261E-03
DAV:  22    -0.237355753317E+04   -0.83230E-05   -0.52477E-06  5700   0.201E-02
   1 F= -.23735575E+04 E0= -.23735214E+04  d E =-.723242E-01

  FREE ENERGIE OF THE ION-ELECTRON SYSTEM (eV)
  ---------------------------------------------------
  free  energy   TOTEN  =     -2373.55753317 eV

  energy  without entropy=    -2373.48520899  energy(sigma->0) =    -2373.52137108

 dipolmoment           0.000000      0.000000     -0.029068 electrons x Angstroem

 POSITION                                       TOTAL-FORCE (eV/Angst)
 -----------------------------------------------------------------------------------
      4.25106     18.01062      9.24673        -0.000000     -0.126628     -0.034222
      2.12553     13.40471     14.90938        -0.000000     -0.048320      0.084545
      4.25106     13.36351     18.66310        -0.000000     -0.030134      0.066176
      2.12553      8.73437     24.37962         0.000000      0.039687      0.062563
      2.12553     16.11143      8.50617         0.000000      0.006969     -0.066464
      4.25106      4.00968     11.44967        -0.000000     -0.039029      0.011203
      2.12553     18.33282     11.51169         0.000000      0.043291      0.064154
      4.25106     13.01247     12.69565        -0.000000     -0.026799      0.039174
      4.25106      8.65860     12.84258        -0.000000     -0.016030     -0.013194
      4.25106     15.26035     16.10378        -0.000000     -0.113186      0.015944
      2.12553     11.51239     17.47310        -0.000000     -0.097613      0.118906
      2.12553     18.19867     20.60861        -0.000000     -0.003013      0.020630
      2.12553     13.64509     20.88606         0.000000      0.016047     -0.035522
      4.25106      8.39302     22.12832        -0.000000     -0.032468     -0.043426
      4.25106      4.04780     22.12148        -0.000000     -0.039602     -0.029551
      4.25106     10.62546     25.14029        -0.000000     -0.066683     -0.012246
      2.12553      8.30216      7.81327        -0.000000     -0.004151     -0.023938
      2.12553      4.12305      8.89233         0.000000      0.163930     -0.145003
      4.25106      1.93393      8.89995         0.000000      0.029922      0.177886
      4.25106     13.66078      9.19010         0.000000      0.024194      0.037894
      4.25106      6.99457      9.56645         0.000000      0.014707      0.012632
      4.25106     10.14847      9.61243         0.000000      0.011952      0.004009
      2.12553     14.88015     11.18685         0.000000      0.064338     -0.056160
      2.12553     10.75112     11.95064         0.000000      0.011535     -0.115219
      2.12553      6.25417     12.33197         0.000000      0.034687      0.028439
      2.12553      1.91223     12.29992        -0.000000     -0.037673      0.014436
      4.25106     16.44174     13.18002         0.000000      0.092778     -0.286476
      4.25106      5.59898     14.61244        -0.000000     -0.080091      0.171394
      4.25106      2.41863     14.62739        -0.000000     -0.105100     -0.023027
      2.12553     17.67942     15.04684         0.000000      0.041106      0.082636
      4.25106     10.85819     15.13889        -0.000000     -0.055030      0.142912
      2.12553      8.58786     15.56903        -0.000000     -0.022410      0.093309
      2.12553      3.80384     16.94330         0.000000      0.020670     -0.158394
      4.25106     18.19216     18.01141         0.000000      0.135037     -0.188940
      2.12553     15.91430     18.43416        -0.000000     -0.036579     -0.021474
      4.25106      9.09139     18.52580        -0.000000     -0.048684     -0.116287
      4.25106      2.50446     18.90862         0.000000      0.022691      0.042888
      4.25106      5.68702     18.95592         0.000000      0.224262      0.022701
      2.12553     10.27356     20.46593         0.000000      0.026892      0.033760
      2.12553      6.17159     21.23887        -0.000000     -0.001877      0.031355
      2.12553      1.70629     21.49325         0.000000      0.015098     -0.011806
      4.25106     16.03994     21.60027        -0.000000     -0.019362     -0.014550
      4.25106     11.83073     22.44074        -0.000000     -0.044119     -0.013398
      4.25106      1.04549     23.80417        -0.000000     -0.043429      0.018567
      2.12553     16.61595     23.74857         0.000000      0.024003      0.020531
      2.12553     13.06483     24.41256        -0.000000     -0.001911      0.005644
      4.25106      6.05018     24.62651         0.000000      0.021723      0.059614
      2.12553      3.85782     24.72891         0.000000      0.054404     -0.074606
 -----------------------------------------------------------------------------------
    total drift:                                0.003418      0.014901      0.004933
```

The slab's point 4:

```
       N       E                     dE             d eps       ncg     rms          rms(c)
DAV:   1    -0.235693293442E+04   -0.23569E+04   -0.46239E+03 11925   0.176E+02    0.802E+00
DAV:   2    -0.237216994981E+04   -0.15237E+02   -0.15181E+02 14925   0.393E+01    0.221E+00
DAV:   3    -0.237333699426E+04   -0.11670E+01   -0.12231E+01 14790   0.137E+01    0.178E+00
DAV:   4    -0.237348444237E+04   -0.14745E+00   -0.26362E+00 14310   0.629E+00    0.163E+00
DAV:   5    -0.237351206918E+04   -0.27627E-01   -0.61885E-01 14235   0.328E+00    0.135E+00
DAV:   6    -0.237352257293E+04   -0.10504E-01   -0.21960E-01 14265   0.185E+00    0.809E-01
DAV:   7    -0.237353341074E+04   -0.10838E-01   -0.11084E-01 14715   0.107E+00    0.333E-01
DAV:   8    -0.237353666802E+04   -0.32573E-02   -0.22783E-02 13110   0.587E-01    0.150E-01
DAV:   9    -0.237353800108E+04   -0.13331E-02   -0.15600E-02 14430   0.331E-01    0.981E-02
DAV:  10    -0.237353819355E+04   -0.19247E-03   -0.24057E-03 12555   0.171E-01    0.927E-02
DAV:  11    -0.237353829116E+04   -0.97614E-04   -0.91619E-04  8835   0.792E-02    0.903E-02
DAV:  12    -0.237353852969E+04   -0.23853E-03   -0.51955E-04 11175   0.122E-01    0.668E-02
DAV:  13    -0.237353857232E+04   -0.42626E-04   -0.30293E-04 12840   0.686E-02    0.649E-02
DAV:  14    -0.237353855400E+04    0.18318E-04   -0.91993E-05  7890   0.521E-02    0.473E-02
DAV:  15    -0.237353855226E+04    0.17412E-05   -0.58867E-05  8670   0.347E-02
   1 F= -.23735386E+04 E0= -.23735011E+04  d E =-.749848E-01

  FREE ENERGIE OF THE ION-ELECTRON SYSTEM (eV)
  ---------------------------------------------------
  free  energy   TOTEN  =     -2373.53855226 eV

  energy  without entropy=    -2373.46356745  energy(sigma->0) =    -2373.50105986

 dipolmoment           0.000000      0.000000     -0.012125 electrons x Angstroem
```

The slab's point 5:

```
       N       E                     dE             d eps       ncg     rms          rms(c)
DAV:   1    -0.233408741881E+04   -0.23341E+04   -0.95699E+03 12210   0.327E+02    0.121E+01
DAV:   2    -0.236926730997E+04   -0.35180E+02   -0.34983E+02 14805   0.645E+01    0.354E+00
DAV:   3    -0.237281469459E+04   -0.35474E+01   -0.35081E+01 15000   0.252E+01    0.250E+00
DAV:   4    -0.237334952982E+04   -0.53484E+00   -0.58826E+00 14865   0.969E+00    0.231E+00
DAV:   5    -0.237343016002E+04   -0.80630E-01   -0.15949E+00 14550   0.520E+00    0.212E+00
DAV:   6    -0.237346192095E+04   -0.31761E-01   -0.43224E-01 14145   0.277E+00    0.176E+00
DAV:   7    -0.237347832893E+04   -0.16408E-01   -0.29193E-01 13770   0.232E+00    0.642E-01
DAV:   8    -0.237349190348E+04   -0.13575E-01   -0.10983E-01 13995   0.145E+00    0.444E-01
DAV:   9    -0.237349448449E+04   -0.25810E-02   -0.43121E-02 13095   0.745E-01    0.267E-01
DAV:  10    -0.237349428578E+04    0.19871E-03   -0.12183E-02 13725   0.551E-01    0.176E-01
DAV:  11    -0.237349489198E+04   -0.60620E-03   -0.47395E-03 12930   0.303E-01    0.113E-01
DAV:  12    -0.237349522795E+04   -0.33596E-03   -0.12952E-03 12960   0.172E-01    0.672E-02
DAV:  13    -0.237349541398E+04   -0.18603E-03   -0.49382E-04 13395   0.889E-02    0.354E-02
DAV:  14    -0.237349544796E+04   -0.33986E-04   -0.13461E-04  8595   0.635E-02    0.234E-02
DAV:  15    -0.237349556650E+04   -0.11854E-03   -0.11646E-04  9225   0.422E-02    0.105E-02
DAV:  16    -0.237349562389E+04   -0.57393E-04   -0.35165E-05  7215   0.327E-02    0.667E-03
DAV:  17    -0.237349565367E+04   -0.29772E-04   -0.13095E-05  5865   0.223E-02    0.504E-03
DAV:  18    -0.237349569504E+04   -0.41379E-04   -0.15846E-05  6180   0.213E-02    0.346E-03
DAV:  19    -0.237349574201E+04   -0.46961E-04   -0.18698E-05  6240   0.221E-02    0.345E-03
DAV:  20    -0.237349576992E+04   -0.27912E-04   -0.13661E-05  6120   0.209E-02    0.244E-03
DAV:  21    -0.237349580006E+04   -0.30141E-04   -0.11864E-05  5730   0.190E-02    0.234E-03
DAV:  22    -0.237349581876E+04   -0.18697E-04   -0.10646E-05  6045   0.187E-02    0.208E-03
DAV:  23    -0.237349583336E+04   -0.14602E-04   -0.98700E-06  5850   0.175E-02    0.104E-03
DAV:  24    -0.237349584324E+04   -0.98855E-05   -0.88420E-06  5955   0.168E-02
   1 F= -.23734958E+04 E0= -.23734608E+04  d E =-.701560E-01

  FREE ENERGIE OF THE ION-ELECTRON SYSTEM (eV)
  ---------------------------------------------------
  free  energy   TOTEN  =     -2373.49584324 eV

  energy  without entropy=    -2373.42568728  energy(sigma->0) =    -2373.46076526

 dipolmoment           0.000000      0.000000     -0.042594 electrons x Angstroem
```

The slab's point 6:

```
       N       E                     dE             d eps       ncg     rms          rms(c)
DAV:   1    -0.223789630764E+04   -0.22379E+04   -0.14758E+04 11970   0.496E+02    0.305E+01
DAV:   2    -0.235604069868E+04   -0.11814E+03   -0.11866E+03 14835   0.136E+02    0.796E+00
DAV:   3    -0.236999322644E+04   -0.13953E+02   -0.14285E+02 14550   0.450E+01    0.605E+00
DAV:   4    -0.237295320968E+04   -0.29600E+01   -0.31469E+01 14670   0.192E+01    0.515E+00
DAV:   5    -0.237334509703E+04   -0.39189E+00   -0.53853E+00 14535   0.883E+00    0.464E+00
DAV:   6    -0.237340766734E+04   -0.62570E-01   -0.11679E+00 13725   0.496E+00    0.422E+00
DAV:   7    -0.237341915423E+04   -0.11487E-01   -0.50365E-01 14865   0.241E+00    0.340E+00
DAV:   8    -0.237340406074E+04    0.15093E-01   -0.29144E-01 13815   0.246E+00    0.139E+00
DAV:   9    -0.237341642815E+04   -0.12367E-01   -0.13300E-01 14115   0.143E+00    0.919E-01
DAV:  10    -0.237341299803E+04    0.34301E-02   -0.34187E-02 12255   0.108E+00    0.432E-01
DAV:  11    -0.237341500020E+04   -0.20022E-02   -0.43820E-02 14805   0.690E-01    0.573E-01
DAV:  12    -0.237341354258E+04    0.14576E-02   -0.10968E-02 12345   0.620E-01    0.182E-01
DAV:  13    -0.237341400234E+04   -0.45976E-03   -0.59310E-03 13785   0.363E-01    0.141E-01
DAV:  14    -0.237341416936E+04   -0.16702E-03   -0.14799E-03 12855   0.207E-01    0.490E-02
DAV:  15    -0.237341433367E+04   -0.16431E-03   -0.35497E-04 11625   0.724E-02    0.331E-02
DAV:  16    -0.237341450721E+04   -0.17354E-03   -0.12254E-04 10920   0.443E-02    0.172E-02
DAV:  17    -0.237341463462E+04   -0.12742E-03   -0.39780E-05  7185   0.350E-02    0.104E-02
DAV:  18    -0.237341477882E+04   -0.14419E-03   -0.32217E-05  6510   0.261E-02    0.662E-03
DAV:  19    -0.237341491392E+04   -0.13510E-03   -0.42001E-05  6540   0.258E-02    0.629E-03
DAV:  20    -0.237341502799E+04   -0.11407E-03   -0.23256E-05  6270   0.236E-02    0.438E-03
DAV:  21    -0.237341514622E+04   -0.11823E-03   -0.31963E-05  6465   0.222E-02    0.457E-03
DAV:  22    -0.237341522382E+04   -0.77598E-04   -0.24940E-05  6495   0.222E-02    0.391E-03
DAV:  23    -0.237341528360E+04   -0.59784E-04   -0.21395E-05  6015   0.202E-02    0.236E-03
DAV:  24    -0.237341530718E+04   -0.23572E-04   -0.94346E-06  5925   0.211E-02    0.333E-03
DAV:  25    -0.237341532670E+04   -0.19523E-04   -0.52819E-06  5730   0.180E-02    0.150E-03
DAV:  26    -0.237341534441E+04   -0.17710E-04   -0.57119E-06  5775   0.186E-02    0.143E-03
DAV:  27    -0.237341535096E+04   -0.65474E-05   -0.34176E-06  5580   0.167E-02
   1 F= -.23734154E+04 E0= -.23733715E+04  d E =-.877108E-01

  FREE ENERGIE OF THE ION-ELECTRON SYSTEM (eV)
  ---------------------------------------------------
  free  energy   TOTEN  =     -2373.41535096 eV

  energy  without entropy=    -2373.32764018  energy(sigma->0) =    -2373.37149557

 dipolmoment           0.000000      0.000000      0.002832 electrons x Angstroem
```

The slab's point 7:

```
       N       E                     dE             d eps       ncg     rms          rms(c)
DAV:   1    -0.222465693393E+04   -0.22247E+04   -0.15164E+04 11880   0.503E+02    0.401E+01
DAV:   2    -0.235859658106E+04   -0.13394E+03   -0.13546E+03 14955   0.147E+02    0.959E+00
DAV:   3    -0.236975285425E+04   -0.11156E+02   -0.11716E+02 14430   0.466E+01    0.772E+00
DAV:   4    -0.237291100720E+04   -0.31582E+01   -0.34421E+01 14460   0.212E+01    0.645E+00
DAV:   5    -0.237338232365E+04   -0.47132E+00   -0.73031E+00 14145   0.104E+01    0.578E+00
DAV:   6    -0.237346071092E+04   -0.78387E-01   -0.14282E+00 14250   0.536E+00    0.532E+00
DAV:   7    -0.237347355716E+04   -0.12846E-01   -0.46433E-01 14250   0.258E+00    0.445E+00
DAV:   8    -0.237345699260E+04    0.16565E-01   -0.32040E-01 14325   0.250E+00    0.212E+00
DAV:   9    -0.237346618336E+04   -0.91908E-02   -0.17702E-01 14415   0.171E+00    0.113E+00
DAV:  10    -0.237345793000E+04    0.82534E-02   -0.66359E-02 12210   0.143E+00    0.483E-01
DAV:  11    -0.237346161126E+04   -0.36813E-02   -0.48565E-02 14580   0.755E-01    0.640E-01
DAV:  12    -0.237345861861E+04    0.29926E-02   -0.16960E-02 11625   0.941E-01    0.202E-01
DAV:  13    -0.237345956335E+04   -0.94474E-03   -0.77172E-03 14520   0.337E-01    0.849E-02
DAV:  14    -0.237345964661E+04   -0.83252E-04   -0.92526E-04 11700   0.185E-01    0.708E-02
DAV:  15    -0.237345983995E+04   -0.19334E-03   -0.32878E-04 10710   0.754E-02    0.453E-02
DAV:  16    -0.237346006139E+04   -0.22144E-03   -0.24100E-04  9555   0.644E-02    0.215E-02
DAV:  17    -0.237346015409E+04   -0.92698E-04   -0.63238E-05  8535   0.461E-02    0.121E-02
DAV:  18    -0.237346030922E+04   -0.15513E-03   -0.46033E-05  6990   0.296E-02    0.109E-02
DAV:  19    -0.237346042947E+04   -0.12025E-03   -0.32831E-05  6810   0.279E-02    0.700E-03
DAV:  20    -0.237346055223E+04   -0.12275E-03   -0.28259E-05  6360   0.252E-02    0.522E-03
DAV:  21    -0.237346068047E+04   -0.12824E-03   -0.42800E-05  6855   0.253E-02    0.520E-03
DAV:  22    -0.237346077183E+04   -0.91368E-04   -0.29252E-05  6525   0.227E-02    0.367E-03
DAV:  23    -0.237346082780E+04   -0.55966E-04   -0.19543E-05  6225   0.216E-02    0.244E-03
DAV:  24    -0.237346085384E+04   -0.26037E-04   -0.83945E-06  5955   0.201E-02    0.199E-03
DAV:  25    -0.237346086955E+04   -0.15710E-04   -0.62467E-06  5730   0.195E-02    0.165E-03
DAV:  26    -0.237346088409E+04   -0.14549E-04   -0.52530E-06  5685   0.186E-02    0.144E-03
DAV:  27    -0.237346089232E+04   -0.82295E-05   -0.34499E-06  5595   0.179E-02
   1 F= -.23734609E+04 E0= -.23734253E+04  d E =-.711616E-01

  FREE ENERGIE OF THE ION-ELECTRON SYSTEM (eV)
  ---------------------------------------------------
  free  energy   TOTEN  =     -2373.46089232 eV

  energy  without entropy=    -2373.38973068  energy(sigma->0) =    -2373.42531150

 dipolmoment           0.000000      0.000000     -0.053030 electrons x Angstroem
```

The slab's point 8:

```
       N       E                     dE             d eps       ncg     rms          rms(c)
DAV:   1    -0.221767347898E+04   -0.22177E+04   -0.15670E+04 12210   0.516E+02    0.315E+01
DAV:   2    -0.235305503482E+04   -0.13538E+03   -0.13630E+03 14850   0.139E+02    0.817E+00
DAV:   3    -0.236866784174E+04   -0.15613E+02   -0.16019E+02 14430   0.493E+01    0.668E+00
DAV:   4    -0.237282707420E+04   -0.41592E+01   -0.44713E+01 14505   0.227E+01    0.551E+00
DAV:   5    -0.237332362262E+04   -0.49655E+00   -0.72331E+00 14130   0.102E+01    0.493E+00
DAV:   6    -0.237340989404E+04   -0.86271E-01   -0.14660E+00 14040   0.542E+00    0.454E+00
DAV:   7    -0.237341472626E+04   -0.48322E-02   -0.54829E-01 14340   0.261E+00    0.370E+00
DAV:   8    -0.237339308208E+04    0.21644E-01   -0.35179E-01 13980   0.262E+00    0.160E+00
DAV:   9    -0.237340135880E+04   -0.82767E-02   -0.15784E-01 14040   0.168E+00    0.107E+00
DAV:  10    -0.237339739114E+04    0.39677E-02   -0.52197E-02 12690   0.123E+00    0.505E-01
DAV:  11    -0.237339996792E+04   -0.25768E-02   -0.57016E-02 14625   0.789E-01    0.657E-01
DAV:  12    -0.237339675863E+04    0.32093E-02   -0.15874E-02 11910   0.735E-01    0.229E-01
DAV:  13    -0.237339709835E+04   -0.33971E-03   -0.90592E-03 14355   0.407E-01    0.123E-01
DAV:  14    -0.237339728539E+04   -0.18705E-03   -0.17124E-03 12465   0.217E-01    0.670E-02
DAV:  15    -0.237339746845E+04   -0.18306E-03   -0.49349E-04 10680   0.904E-02    0.356E-02
DAV:  16    -0.237339768335E+04   -0.21490E-03   -0.27932E-04 11445   0.586E-02    0.189E-02
DAV:  17    -0.237339775449E+04   -0.71139E-04   -0.54630E-05  7890   0.404E-02    0.127E-02
DAV:  18    -0.237339793225E+04   -0.17776E-03   -0.47832E-05  6690   0.307E-02    0.807E-03
DAV:  19    -0.237339807985E+04   -0.14760E-03   -0.37488E-05  6675   0.273E-02    0.706E-03
DAV:  20    -0.237339820906E+04   -0.12921E-03   -0.22022E-05  6150   0.249E-02    0.591E-03
DAV:  21    -0.237339841499E+04   -0.20593E-03   -0.70953E-05  6840   0.255E-02    0.652E-03
DAV:  22    -0.237339849073E+04   -0.75739E-04   -0.18337E-05  6240   0.229E-02    0.437E-03
DAV:  23    -0.237339855339E+04   -0.62663E-04   -0.16923E-05  5910   0.218E-02    0.265E-03
DAV:  24    -0.237339860894E+04   -0.55551E-04   -0.28463E-05  6735   0.222E-02    0.236E-03
DAV:  25    -0.237339863273E+04   -0.23781E-04   -0.62228E-06  5850   0.186E-02    0.141E-03
DAV:  26    -0.237339865281E+04   -0.20089E-04   -0.47856E-06  5640   0.181E-02    0.101E-03
DAV:  27    -0.237339866224E+04   -0.94307E-05   -0.31563E-06  5580   0.170E-02
   1 F= -.23733987E+04 E0= -.23733547E+04  d E =-.879045E-01

  FREE ENERGIE OF THE ION-ELECTRON SYSTEM (eV)
  ---------------------------------------------------
  free  energy   TOTEN  =     -2373.39866224 eV

  energy  without entropy=    -2373.31075775  energy(sigma->0) =    -2373.35471000

 dipolmoment           0.000000      0.000000      0.010317 electrons x Angstroem
```

For each point the relaxation's driver returned the following. Its force is the largest on a free atom, after the crystal's are taken off.

| Point | Energy (eV) | Work added back (eV) | Largest force (eV/Å) | Surface energy (J/m²) | Expected further fall (J/m²) | Electronic cycles |
| --- | --- | --- | --- | --- | --- | --- |
| 1 | −2372.9559 | −0.0184 | 1.036 | 0.7614 | 0.0618 | 26 |
| 2 | −2373.4392 | −0.0036 | 0.288 | 0.7141 | 0.0128 | 30 |
| 3 | −2373.5214 | −0.0017 | 0.209 | 0.7060 | 0.0068 | 22 |
| 4 | −2373.5011 | 0.0029 | 0.306 | 0.7086 | 0.0133 | 15 |
| 5 | −2373.4608 | −0.0007 | 0.354 | 0.7123 | 0.0254 | 24 |
| 6 | −2373.3715 | 0.0036 | 0.429 | 0.7217 | 0.0386 | 27 |
| 7 | −2373.4253 | −0.0007 | 0.433 | 0.7158 | 0.0326 | 27 |
| 8 | −2373.3547 | 0.0038 | 0.453 | 0.7234 | 0.0418 | 27 |

At the lowest point, γ = (E_slab + W − N e_crystal)/2A = (−2373.5214 + (−0.0017) − 48 × (−49.59409))/(2 × 79.35) = 0.04407 eV/Å², or 0.706 J/m². The later steps didn't lower it. PET-MAD gave 0.608. The largest force on a held atom is 0.30 eV/Å. The relaxation was stopped before it finished, and a further step is expected to gain 0.007 J/m², so this is an upper bound.

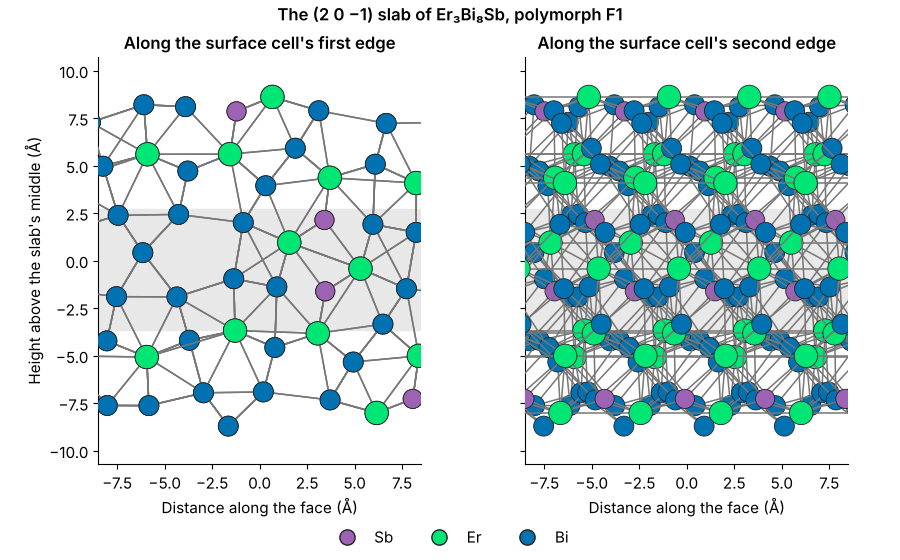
The (2 0 −1) slab at its lowest point in DFT, seen edge on from two directions, with vacuum above and below. The grey band spans the atoms that were held where the crystal has them.

To test the thickness, the same cut is relaxed in PET-MAD with more repeats and a deeper skin of free atoms, in the cut's own symmetry. It returned:

| Atoms | Thickness (Å) | Energy (eV) | Crystal's energy per atom (eV) | γ (J/m²) |
| --- | --- | --- | --- | --- |
| 48 | 17.77 | −206.2426 | −4.422251 | 0.6083 |
| 72 | 27.07 | −312.4616 | −4.422251 | 0.5997 |
| 96 | 36.37 | −419.1630 | −4.422251 | 0.5425 |

The last repeat changes γ about as much as the one before, or more, so this test hasn't settled. The freed atoms may be relaxing as they would in the crystal, and not because of the face.

Once relaxed it has Er and Bi outermost on top and Bi below. The atom that moved most is Er 5, by 0.34 Å. The atoms are numbered in the order of VASP's output. In the table x and y lie in the face and z is the height above the slab's middle, all in Å. The move is from the atom's place in the crystal, and a positive outward move is away from the middle. Neighbours are counted out to the bonds' cutoffs.

| Atom | x | y | z | Move | Outward | Neighbours in the crystal, as cut and relaxed |
| --- | --- | --- | --- | --- | --- | --- |
| Sb 1 | 4.251 | 18.011 | −7.277 | 0.117 | +0.113 | 5, 4, 4 |
| Sb 2 | 2.126 | 13.405 | −1.614 | held |  | 5, 5, 5 |
| Sb 3 | 4.251 | 13.364 | 2.140 | held |  | 5, 5, 5 |
| Sb 4 | 2.126 | 8.734 | 7.856 | 0.176 | +0.167 | 5, 4, 4 |
| Er 5 | 2.126 | 16.111 | −8.017 | 0.337 | −0.336 | 14, 8, 8 |
| Er 6 | 4.251 | 4.010 | −5.074 | 0.092 | −0.065 | 14, 14, 14 |
| Er 7 | 2.126 | 18.333 | −5.012 | 0.078 | +0.070 | 13, 13, 13 |
| Er 8 | 4.251 | 13.012 | −3.828 | 0.069 | −0.011 | 13, 13, 13 |
| Er 9 | 4.251 | 8.659 | −3.681 | 0.059 | +0.051 | 14, 14, 14 |
| Er 10 | 4.251 | 15.260 | −0.420 | held |  | 14, 14, 14 |
| Er 11 | 2.126 | 11.512 | 0.950 | held |  | 14, 14, 14 |
| Er 12 | 2.126 | 18.199 | 4.085 | 0.109 | −0.079 | 14, 14, 14 |
| Er 13 | 2.126 | 13.645 | 4.363 | 0.038 | +0.001 | 13, 13, 13 |
| Er 14 | 4.251 | 8.393 | 5.605 | 0.158 | +0.140 | 13, 13, 13 |
| Er 15 | 4.251 | 4.048 | 5.598 | 0.083 | −0.075 | 14, 14, 14 |
| Er 16 | 4.251 | 10.625 | 8.617 | 0.267 | −0.267 | 14, 8, 8 |
| Bi 17 | 2.126 | 8.302 | −8.710 | 0.210 | −0.173 | 8, 4, 4 |
| Bi 18 | 2.126 | 4.123 | −7.631 | 0.185 | −0.184 | 9, 6, 6 |
| Bi 19 | 4.251 | 1.934 | −7.624 | 0.241 | +0.231 | 9, 6, 4 |
| Bi 20 | 4.251 | 13.661 | −7.333 | 0.057 | +0.032 | 9, 6, 6 |
| Bi 21 | 4.251 | 6.995 | −6.957 | 0.132 | +0.039 | 9, 9, 9 |
| Bi 22 | 4.251 | 10.148 | −6.911 | 0.160 | +0.040 | 7, 7, 7 |
| Bi 23 | 2.126 | 14.880 | −5.337 | 0.112 | −0.094 | 8, 8, 8 |
| Bi 24 | 2.126 | 10.751 | −4.573 | 0.049 | −0.046 | 8, 8, 8 |
| Bi 25 | 2.126 | 6.254 | −4.192 | 0.079 | −0.067 | 8, 8, 8 |
| Bi 26 | 2.126 | 1.912 | −4.224 | 0.062 | +0.053 | 8, 8, 6 |
| Bi 27 | 4.251 | 16.442 | −3.344 | held |  | 8, 8, 8 |
| Bi 28 | 4.251 | 5.599 | −1.911 | held |  | 9, 9, 9 |
| Bi 29 | 4.251 | 2.419 | −1.896 | held |  | 7, 7, 7 |
| Bi 30 | 2.126 | 17.679 | −1.477 | held |  | 9, 9, 9 |
| Bi 31 | 4.251 | 10.858 | −1.385 | held |  | 9, 9, 9 |
| Bi 32 | 2.126 | 8.588 | −0.955 | held |  | 9, 9, 9 |
| Bi 33 | 2.126 | 3.804 | 0.420 | held |  | 8, 8, 8 |
| Bi 34 | 4.251 | 18.192 | 1.488 | held |  | 9, 9, 9 |
| Bi 35 | 2.126 | 15.914 | 1.911 | held |  | 9, 9, 9 |
| Bi 36 | 4.251 | 9.091 | 2.002 | held |  | 9, 9, 9 |
| Bi 37 | 4.251 | 2.504 | 2.385 | held |  | 9, 9, 9 |
| Bi 38 | 4.251 | 5.687 | 2.432 | held |  | 7, 7, 7 |
| Bi 39 | 2.126 | 10.274 | 3.942 | 0.086 | +0.069 | 8, 8, 8 |
| Bi 40 | 2.126 | 6.172 | 4.715 | 0.036 | +0.031 | 8, 8, 6 |
| Bi 41 | 2.126 | 1.706 | 4.970 | 0.080 | −0.075 | 8, 8, 9 |
| Bi 42 | 4.251 | 16.040 | 5.077 | 0.072 | −0.056 | 8, 8, 8 |
| Bi 43 | 4.251 | 11.831 | 5.917 | 0.043 | −0.043 | 8, 8, 8 |
| Bi 44 | 4.251 | 1.045 | 7.281 | 0.128 | −0.112 | 9, 7, 7 |
| Bi 45 | 2.126 | 16.616 | 7.225 | 0.235 | −0.182 | 7, 5, 5 |
| Bi 46 | 2.126 | 13.065 | 7.889 | 0.062 | +0.062 | 9, 6, 6 |
| Bi 47 | 4.251 | 6.050 | 8.103 | 0.266 | +0.184 | 9, 6, 4 |
| Bi 48 | 2.126 | 3.858 | 8.205 | 0.183 | −0.143 | 9, 6, 7 |

These are the cut slab's bonds that have an atom within 2 Å of the outermost ones, with the same pairs of atoms after relaxing.

| Bond | Count | Mean and range as cut (Å) | Relaxed (Å) |
| --- | --- | --- | --- |
| Bi–Bi | 32 | 3.378 (3.09 to 3.87) | 3.367 (3.05 to 4.01) |
| Bi–Er | 22 | 3.410 (3.15 to 3.65) | 3.379 (2.95 to 3.67) |
| Er–Er | 4 | 4.150 (4.04 to 4.25) | 3.997 (3.74 to 4.25) |
| Er–Sb | 8 | 3.077 (3.06 to 3.09) | 3.032 (2.94 to 3.12) |

The surface stress f is the face's pull on the crystal along it. VASP printed these stresses for the slab's lowest point and then for the crystal, where a negative one is tension. x and y are those of the coordinates above, in which the surface cell's edges are (4.251, 0.000) and (2.126, 18.666) Å.

```
  Direction    XX          YY          ZZ          XY          YZ          ZX
  in kB      -2.93236    -0.15125    -0.40469    -0.00000    -0.53668    -0.00000

  Direction    XX          YY          ZZ          XY          YZ          ZX
  in kB      -1.26252    -1.13218    -0.98119    -0.00000     0.03300    -0.00000
```

With the slab's cell of 2622.2 Å³, and the 1476.4 Å³ that its atoms fill in the crystal, f = −0.01 (σ_slab V_slab − σ_crystal V_crystal)/2A in N/m. So f_xx = −0.01 × (−2.932 × 2622.2 − (−1.263) × 1476.4)/(2 × 79.35) = 0.37 N/m, and likewise f_yy = −0.08 and f_xy = 0.00. Its principal values are −0.08 and 0.37 N/m. A positive value means that the face would shrink, and each is the mean of the slab's two sides.

At point 2, one step from the lowest, the slab's stress was:

```
  Direction    XX          YY          ZZ          XY          YZ          ZX
  in kB      -5.07384    -2.08005    -4.33040    -0.00000    -1.44882    -0.00000
```

That step changes a principal value by at most 0.35 N/m.

The error bar of this face's principal stresses, in N/m, is 0.354 for the last step. It leaves out the mesh, the thickness and the held atoms.

### What the slabs give

| Face | DFT (J/m²) | PET-MAD (J/m²) | Ratio | 2γ in DFT (meV/Å²) |
| --- | --- | --- | --- | --- |
| (001) | 0.607 | 0.546 | 1.11 | 75.7 |
| (100) | 0.666 | 0.569 | 1.17 | 83.1 |
| (2 0 −1) | 0.706 | 0.608 | 1.16 | 88.1 |

The errors of (001) in J/m² are 0.008 for further relaxation and 0.030 for the thickness, which combine as √(0.008² + 0.030²) = 0.031. The errors of (100) in J/m² are 0.001 for further relaxation and 0.049 for the thickness, which combine as √(0.001² + 0.049²) = 0.049. The errors of (2 0 −1) in J/m² are 0.007 for further relaxation and 0.066 for the thickness, which combine as √(0.007² + 0.066²) = 0.066. The error bars cover further relaxation and the thickness. They don't cover the mesh or the functional's own error.

The least work that parts the crystal along (001) is that of making two faces, 2γ = 1.214 J/m², or less once the slab is fully relaxed.

### Result

Of the 3 faces calculated in r²SCAN+rVV10, the lowest is (001) at 0.61 ± 0.03 J/m², with Bi outermost. Its cut breaks 8 Bi–Bi bonds and 6 Bi–Er bonds in each surface cell. Making two such faces takes at most 2γ = 1.21 J/m², or 76 meV/Å². Next come (100) at 0.67 ± 0.05 and (2 0 −1) at 0.71 ± 0.07 J/m². PET-MAD gives 0.55, 0.57 and 0.61 for these. The error bars cover further relaxation and the thickness. They don't cover the mesh or the functional's own error. In PET-MAD the 11 faces run from 0.55 to 0.71 J/m².

By PET-MAD's energies the equilibrium crystal has the most area on (010) (29% of its area), (100) (22%) and (001) (17%), with a mean of 0.61 J/m².

### Limits

The faces are clean, in vacuum and at 0 K, and have the crystal's own composition. A rearrangement that one shake missed, a reconstruction in a larger cell, another termination or adsorbed molecules could lower them. The relaxation of (001) ended with forces of up to 0.16 eV/Å. Its next step was expected to gain 0.008 J/m², and later ones could gain more. The relaxation of (2 0 −1) ended with forces of up to 0.21 eV/Å. Its next step was expected to gain 0.007 J/m², and later ones could gain more. The two sides of (001) differ, so its energy is their mean. The two sides of (100) differ, so its energy is their mean. The two sides of (2 0 −1) differ, so its energy is their mean. F1-9, which stands for 19% of the weight at 300 K, has no slab in DFT. The 4f shell of Er is frozen in the core, without spin. In PET-MAD an atom moves over 2 Å on (010), which may be a reaction. DFT didn't check that, and the ranking depends on it. On the crystal as DFT relaxed it, the largest force was 0.39 eV/Å in PET-MAD and 0.31 in PET-OMat. Spin–orbit coupling is left out, though it is strong in Bi. PET-MAD's test of the thickness didn't settle on (001), so that part of its error bar is unsure. PET-MAD's test of the thickness didn't settle on (100), so that part of its error bar is unsure. PET-MAD's test of the thickness didn't settle on (2 0 −1), so that part of its error bar is unsure.
